# Simulated properties of LiAgH2O2, polymorph S1

The nominal charges in LiAgH2O2 are Li +1, Ag +1, H +1 and O -2. A structure search gave the polymorphs and their orderings their names. “The learned potential” is the interatomic potential of that search. Our DFT code, like VASP, is a plane-wave DFT code. These logs supplement a report on the compound, whose other calculations supply the inputs that aren't derived here.

F1-2, an ordering of polymorph S1, as relaxed in r²SCAN+rVV10 with no U, in fractional coordinates:
P-1; a 3.117, b 5.488, c 20.214, α 88.9, β 88.5, γ 82.9
Li 2i 0.586 0.652 0.128
Li 2i 0.419 0.020 0.204
Li 2i 0.911 0.184 0.538
Ag 2i 0.960 0.160 0.337
Ag 1d 0.500 0.000 0.000
Ag 1c 0.000 0.500 0.000
Ag 2i 0.455 0.322 0.671
H 2i 0.253 0.320 0.107
H 2i 0.191 0.616 0.222
H 2i 0.824 0.056 0.109
H 2i 0.764 0.347 0.227
H 2i 0.313 0.222 0.444
H 2i 0.745 0.490 0.439
O 2i 0.543 0.001 0.105
O 2i 0.472 0.673 0.226
O 2i 0.121 0.489 0.101
O 2i 0.885 0.177 0.234
O 2i 0.623 0.660 0.431
O 2i 0.031 0.166 0.441
Li has 4 O at 1.87–2.04 Å; Ag has 2 O at 2.08–2.13 Å; H has 1 O at 0.97–0.98 Å.
By those neighbours, the Li polyhedra share corners and edges with one another and form chains; no two Ag share an anion; no two H share an anion. All the bonds between cations and anions together form a three-dimensional network.

F1-81, an ordering of polymorph S1, as partly relaxed in r²SCAN+rVV10 with no U, in fractional coordinates:
P1; a 3.105, b 5.572, c 20.232, α 89.5, β 89.6, γ 81.6
Li 0.106 0.483 0.295
Li 0.975 0.868 0.371
Li 0.580 0.312 0.962
Li 0.413 0.683 0.037
Li 0.545 0.636 0.630
Li 0.389 0.010 0.706
Ag 0.090 0.510 0.497
Ag 0.561 0.347 0.163
Ag 0.962 0.827 0.169
Ag 0.985 0.164 0.833
Ag 0.477 0.662 0.833
Ag 0.466 0.987 0.504
H 0.350 0.862 0.274
H 0.353 0.187 0.394
H 0.769 0.161 0.272
H 0.474 0.524 0.390
H 0.813 0.707 0.943
H 0.759 0.011 0.059
H 0.239 0.981 0.941
H 0.193 0.286 0.056
H 0.201 0.309 0.607
H 0.144 0.617 0.724
H 0.785 0.033 0.614
H 0.720 0.343 0.726
O 0.646 0.329 0.265
O 0.434 0.014 0.402
O 0.050 0.831 0.272
O 0.162 0.526 0.393
O 0.119 0.150 0.934
O 0.874 0.841 0.067
O 0.529 0.657 0.938
O 0.474 0.340 0.059
O 0.503 0.981 0.608
O 0.428 0.666 0.729
O 0.081 0.479 0.600
O 0.850 0.175 0.733
Li has 4 O at 1.86–2.04 Å; Ag has 2 O at 2.08–2.13 Å; H has 1 O at 0.97 Å.
By those neighbours, the Li polyhedra share corners and edges with one another and form chains; no two Ag share an anion; no two H share an anion. All the bonds between cations and anions together form a three-dimensional network.

S1, an ordered state, as relaxed in r²SCAN+rVV10 with no U, in fractional coordinates:
P-1; a 3.124, b 5.524, c 6.944, α 96.6, β 100.8, γ 97.7
Li 2i 0.967 0.334 0.615
Ag 2i 0.289 0.738 0.988
H 2i 0.228 0.255 0.332
H 2i 0.654 0.981 0.316
O 2i 0.942 0.308 0.322
O 2i 0.523 0.807 0.295
Li has 4 O at 1.87–2.01 Å; Ag has 2 O at 2.09–2.11 Å; H has 1 O at 0.97 Å.
By those neighbours, the Li polyhedra share corners and edges with one another and form chains; no two Ag share an anion; no two H share an anion. All the bonds between cations and anions together form sheets.

A calculation below may use another cell or other axes, or relax the structure again.

## Charges and bonding of LiAgH2O2 in polymorph S1

Values are weighted means over 2 orderings of this polymorph, ordering F1-4 (P-1) (54%) and ordering F1-81 (P1) (46%), which together stand for 100% of its weight at 300 K. Each one's share includes the orderings that it stands for, which have no DFT of their own or relax to nearly the same structure.

Bader's analysis divides space at the surfaces across which the electron density has no gradient, so that each nucleus has a basin. The basins were found in the density of all electrons, rebuilt from the projector-augmented waves, with the weights of Yu and Trinkle in critic2. The smooth valence density was then added up in them, since a grid can't resolve the cusps at the nuclei.

### Ordering F1-4 (P-1)

The cell has 36 atoms, and these vectors in Å, which fix the axes x, y and z and all fractional coordinates: a₁ = (3.1219, -0.0016, 0.0007); a₂ = (0.6925, 5.4532, 0.0003); a₃ = (0.5242, 0.2887, 20.2163). The density is that of r²SCAN+rVV10 in VASP at 600 eV, on an 8×4×1 mesh of k-points, and is tabulated on a grid of 54×96×360 points.

```
       N       E                     dE             d eps       ncg     rms          rms(c)
DAV:   1    -0.288750906516E+03   -0.28875E+03   -0.45373E+00  6736   0.145E+01    0.303E+00
DAV:   2    -0.288716389245E+03    0.34517E-01   -0.29703E-01  8096   0.414E+00    0.177E+00
DAV:   3    -0.288711204378E+03    0.51849E-02   -0.53376E-02  7752   0.127E+00    0.542E-01
DAV:   4    -0.288709736569E+03    0.14678E-02   -0.96067E-03  7712   0.766E-01    0.166E-01
DAV:   5    -0.288709870963E+03   -0.13439E-03   -0.77578E-04  8184   0.181E-01    0.615E-02
DAV:   6    -0.288709913740E+03   -0.42777E-04   -0.91509E-05  7136   0.652E-02    0.283E-02
DAV:   7    -0.288709944119E+03   -0.30379E-04   -0.11990E-05  4136   0.467E-02    0.711E-03
DAV:   8    -0.288709939432E+03    0.46877E-05   -0.91479E-06  3408   0.224E-02
   1 F= -.28870994E+03 E0= -.28870994E+03  d E =-.347824E-19
```

This is critic2's table, with the atoms in order of atomic number. Volumes are in bohr³, each of 0.14818 Å³. The last column has the valence electrons in each basin, and the columns cp, ncp and mult, which label the sites, aren't used. Nor are Pop and Lap, the sums of the whole density and its Laplacian, which the cusps spoil.

```
* Integrated atomic properties
# Integrable properties 1 to 4
# Id   cp   ncp   Name  Z   mult     Volume            Pop             Lap          electrons
  1    1    1      H    1   --   1.38887280E+01  3.95825558E-01 -7.35625531E-02  3.93434814E-01
  2    2    2      H    1   --   1.10036575E+01  3.72271578E-01 -1.17194941E-01  3.69882802E-01
  3    3    3      H    1   --   1.07263252E+01  3.68687767E-01 -3.35482176E-02  3.66288787E-01
  4    4    4      H    1   --   1.39419912E+01  3.99285977E-01 -1.38635425E+00  3.96900936E-01
  5    5    2      H    1   --   1.10036575E+01  3.72271578E-01 -1.17194919E-01  3.69882802E-01
  6    6    1      H    1   --   1.38887280E+01  3.95825558E-01 -7.35625531E-02  3.93434814E-01
  7    7    4      H    1   --   1.39419912E+01  3.99285977E-01 -1.38635434E+00  3.96900936E-01
  8    8    3      H    1   --   1.07263252E+01  3.68687767E-01 -3.35482176E-02  3.66288787E-01
  9    9    5      H    1   --   1.09845767E+01  3.71915939E-01 -1.03726771E-02  3.69512027E-01
  10   10   6      H    1   --   1.40011597E+01  3.96847764E-01  2.47652802E-02  3.94445815E-01
  11   11   6      H    1   --   1.40011597E+01  3.96847764E-01  2.47652802E-02  3.94445815E-01
  12   12   5      H    1   --   1.09845767E+01  3.71915939E-01 -1.03726787E-02  3.69512027E-01
  13   13   7      Li   3   --   1.96958927E+01  2.11005892E+00  2.05225603E-02  2.11034752E+00
  14   14   8      Li   3   --   1.98714373E+01  2.10995403E+00  4.89979510E+00  2.11015729E+00
  15   15   8      Li   3   --   1.98714373E+01  2.10995403E+00  4.89979511E+00  2.11015729E+00
  16   16   7      Li   3   --   1.96958927E+01  2.11005892E+00  2.05225602E-02  2.11034752E+00
  17   17   9      Li   3   --   1.97980678E+01  2.11025822E+00 -6.58872270E-02  2.11015758E+00
  18   18   9      Li   3   --   1.97980678E+01  2.11025822E+00 -6.58872270E-02  2.11015758E+00
  19   19   10     O    8   --   1.06765912E+02  9.32608090E+00 -1.65954937E+01  7.33092857E+00
  20   20   11     O    8   --   1.07784287E+02  9.32821784E+00 -7.81838909E-01  7.32596554E+00
  21   21   12     O    8   --   1.04559555E+02  9.29732759E+00 -2.09801595E+01  7.29679779E+00
  22   22   13     O    8   --   1.03406210E+02  9.26870001E+00 -2.98502933E-01  7.29545950E+00
  23   23   13     O    8   --   1.03406210E+02  9.26870001E+00 -2.98502890E-01  7.29545950E+00
  24   24   12     O    8   --   1.04559555E+02  9.29732759E+00 -2.09801595E+01  7.29679779E+00
  25   25   11     O    8   --   1.07784287E+02  9.32821784E+00 -7.81838895E-01  7.32596554E+00
  26   26   10     O    8   --   1.06765912E+02  9.32608090E+00 -1.65954936E+01  7.33092857E+00
  27   27   14     O    8   --   1.03992999E+02  9.28099507E+00  5.67330351E-02  7.29803074E+00
  28   28   14     O    8   --   1.03992999E+02  9.28099507E+00  5.67330312E-02  7.29803074E+00
  29   29   15     O    8   --   1.08261763E+02  9.30544274E+00  2.12005983E-01  7.32588312E+00
  30   30   15     O    8   --   1.08261763E+02  9.30544274E+00  2.12005974E-01  7.32588312E+00
  31   31   16     Ag   47  --   1.30855525E+02  4.48862246E+01 -1.30455619E+00  1.85016070E+01
  32   32   17     Ag   47  --   1.30116026E+02  2.20088348E+02  3.86864700E+01  1.85069896E+01
  33   33   18     Ag   47  --   1.31625412E+02  2.20077272E+02  3.28968937E+01  1.84981773E+01
  34   34   16     Ag   47  --   1.30855525E+02  4.48862246E+01 -1.30455621E+00  1.85016070E+01
  35   35   19     Ag   47  --   1.30929507E+02  4.63036196E+01  6.41967253E-01  1.85016175E+01
  36   36   19     Ag   47  --   1.30929507E+02  4.63036196E+01  6.41967250E-01  1.85016175E+01
------------------------------------------------------------------------------------------------
  Sum                            2.32267663E+03  7.51429049E+02 -2.00913131E-09  2.16000002E+02
```

critic2 took 4.4 s, reading the grids included, with 16 threads (Intel(R) Xeon(R) Processor).

The basins hold 216.000 of the cell's 216 valence electrons, and fill 344.19 of its 344.19 Å³. An atom's charge is the valence count that the calculation gives it, less the electrons N in its basin. Its radius is that of a sphere of the basin's volume.

| Site | Atoms | Fractional position | Valence | N | Charge (e) | Volume (Å³) | Radius (Å) |
| --- | --- | --- | --- | --- | --- | --- | --- |
| Li1 | 2 | 0.087 0.152 0.128 | 3 | 2.110 | +0.890 | 2.92 | 0.89 |
| Li2 | 2 | 0.920 0.521 0.204 | 3 | 2.110 | +0.890 | 2.94 | 0.89 |
| Li3 | 2 | 0.588 0.315 0.462 | 3 | 2.110 | +0.890 | 2.93 | 0.89 |
| Ag1 | 2 | 0.047 0.177 0.329 | 19 | 18.502 | +0.498 | 19.39 | 1.67 |
| Ag2 | 1 | 0.500 0.000 0.000 | 19 | 18.507 | +0.493 | 19.28 | 1.66 |
| Ag3 | 1 | 0.000 0.500 0.000 | 19 | 18.498 | +0.502 | 19.50 | 1.67 |
| Ag4 | 2 | 0.539 0.341 0.663 | 19 | 18.502 | +0.498 | 19.40 | 1.67 |
| H1 | 2 | 0.325 0.554 0.110 | 1 | 0.393 | +0.607 | 2.06 | 0.79 |
| H2 | 2 | 0.266 0.847 0.227 | 1 | 0.370 | +0.630 | 1.63 | 0.73 |
| H3 | 2 | 0.753 0.820 0.107 | 1 | 0.366 | +0.634 | 1.59 | 0.72 |
| H4 | 2 | 0.693 0.117 0.222 | 1 | 0.397 | +0.603 | 2.07 | 0.79 |
| H5 | 2 | 0.245 0.989 0.439 | 1 | 0.369 | +0.631 | 1.63 | 0.73 |
| H6 | 2 | 0.186 0.281 0.556 | 1 | 0.394 | +0.606 | 2.07 | 0.79 |
| O1 | 2 | 0.623 0.989 0.101 | 6 | 7.331 | -1.331 | 15.82 | 1.56 |
| O2 | 2 | 0.385 0.677 0.234 | 6 | 7.326 | -1.326 | 15.97 | 1.56 |
| O3 | 2 | 0.044 0.500 0.105 | 6 | 7.297 | -1.297 | 15.49 | 1.55 |
| O4 | 2 | 0.974 0.173 0.226 | 6 | 7.295 | -1.295 | 15.32 | 1.54 |
| O5 | 2 | 0.532 0.665 0.440 | 6 | 7.298 | -1.298 | 15.41 | 1.54 |
| O6 | 2 | 0.123 0.159 0.431 | 6 | 7.326 | -1.326 | 16.04 | 1.56 |

For an error bar the charges were found again in r²SCAN with lighter settings: 500 eV, a 4×2×1 mesh, a grid of 48×80×288 points and no rVV10.

```
* Integrated atomic properties
# Integrable properties 1 to 4
# Id   cp   ncp   Name  Z   mult     Volume            Pop             Lap          electrons
  1    1    1      H    1   --   1.42049822E+01  3.92418322E-01  1.50732423E-01  3.90034870E-01
  2    2    2      H    1   --   1.03907461E+01  3.50360183E-01 -3.39197163E-01  3.47933262E-01
  3    3    3      H    1   --   1.03151054E+01  3.53469873E-01 -3.12744180E-02  3.51022715E-01
  4    4    4      H    1   --   1.42541757E+01  3.96281972E-01  2.20770123E+00  3.93906771E-01
  5    5    2      H    1   --   1.03907461E+01  3.50360183E-01 -3.39197152E-01  3.47933262E-01
  6    6    1      H    1   --   1.42049822E+01  3.92418322E-01  1.50732423E-01  3.90034870E-01
  7    7    4      H    1   --   1.42541757E+01  3.96281972E-01  2.20770114E+00  3.93906771E-01
  8    8    3      H    1   --   1.03151054E+01  3.53469873E-01 -3.12744180E-02  3.51022715E-01
  9    9    5      H    1   --   1.05406000E+01  3.57344985E-01 -1.32325573E-01  3.54904892E-01
  10   10   6      H    1   --   1.44003354E+01  3.96598341E-01  2.21649189E-02  3.94201018E-01
  11   11   6      H    1   --   1.44003354E+01  3.96598341E-01  2.21649189E-02  3.94201018E-01
  12   12   5      H    1   --   1.05406000E+01  3.57344985E-01 -1.32325574E-01  3.54904892E-01
  13   13   7      Li   3   --   1.97895893E+01  2.11256792E+00 -1.03380128E-01  2.11082746E+00
  14   14   8      Li   3   --   1.99539621E+01  2.11062604E+00  5.55156061E+00  2.11043283E+00
  15   15   8      Li   3   --   1.99539621E+01  2.11062604E+00  5.55156060E+00  2.11043283E+00
  16   16   7      Li   3   --   1.97895893E+01  2.11256792E+00 -1.03380128E-01  2.11082746E+00
  17   17   9      Li   3   --   1.98757892E+01  2.11108206E+00 -1.80041182E-01  2.11028623E+00
  18   18   9      Li   3   --   1.98757892E+01  2.11108206E+00 -1.80041182E-01  2.11028623E+00
  19   19   10     O    8   --   1.07021710E+02  9.49933855E+00 -2.69122939E+01  7.34641149E+00
  20   20   11     O    8   --   1.08306008E+02  9.30531644E+00 -2.44951028E+00  7.34904431E+00
  21   21   12     O    8   --   1.04226952E+02  9.37910624E+00 -2.58731394E+01  7.30155091E+00
  22   22   13     O    8   --   1.03049578E+02  9.34934390E+00 -2.24174492E+00  7.29968096E+00
  23   23   13     O    8   --   1.03049578E+02  9.34934390E+00 -2.24174485E+00  7.29968096E+00
  24   24   12     O    8   --   1.04226952E+02  9.37910624E+00 -2.58731394E+01  7.30155091E+00
  25   25   11     O    8   --   1.08306008E+02  9.30531644E+00 -2.44951032E+00  7.34904431E+00
  26   26   10     O    8   --   1.07021710E+02  9.49933855E+00 -2.69122940E+01  7.34641149E+00
  27   27   14     O    8   --   1.03559858E+02  9.29745238E+00 -6.40700913E-01  7.29943007E+00
  28   28   14     O    8   --   1.03559858E+02  9.29745238E+00 -6.40700926E-01  7.29943007E+00
  29   29   15     O    8   --   1.08596823E+02  9.34610727E+00 -1.09186348E+00  7.34093862E+00
  30   30   15     O    8   --   1.08596823E+02  9.34610727E+00 -1.09186348E+00  7.34093862E+00
  31   31   16     Ag   47  --   1.30903938E+02  4.60018598E+01  4.43569838E+00  1.84994202E+01
  32   32   17     Ag   47  --   1.30229968E+02  3.40843036E+02  6.15931903E+01  1.85052970E+01
  33   33   18     Ag   47  --   1.31679968E+02  3.40829649E+02  2.82694922E+01  1.84956902E+01
  34   34   16     Ag   47  --   1.30903938E+02  4.60018598E+01  4.43569839E+00  1.84994202E+01
  35   35   19     Ag   47  --   1.30993192E+02  4.89296945E+01  2.69627261E+00  1.84994815E+01
  36   36   19     Ag   47  --   1.30993192E+02  4.89296945E+01  2.69627258E+00  1.84994815E+01
------------------------------------------------------------------------------------------------
  Sum                            2.32267663E+03  1.00105062E+03 -1.39618006E-09  2.16000004E+02
```

critic2 took 6.4 s, reading the grids included, with 16 threads (Intel(R) Xeon(R) Processor).

Then they were found with those settings in the hybrid HSE06.

```
       N       E                     dE             d eps       ncg     rms          rms(c)
DAV:   1    -0.187141933866E+03   -0.18714E+03   -0.19374E+00  1970   0.981E+00    0.139E+00
DAV:   2    -0.187169109701E+03   -0.27176E-01   -0.18288E-01  2250   0.380E+00    0.108E+00
DAV:   3    -0.187161947670E+03    0.71620E-02   -0.19004E-02  2040   0.130E+00    0.737E-01
DAV:   4    -0.187159843829E+03    0.21038E-02   -0.51036E-03  1800   0.620E-01    0.514E-01
DAV:   5    -0.187159121305E+03    0.72252E-03   -0.10573E-03  1030   0.228E-01    0.379E-01
DAV:   6    -0.187158735275E+03    0.38603E-03   -0.72565E-04  1020   0.200E-01    0.281E-01
DAV:   7    -0.187158557859E+03    0.17742E-03   -0.51332E-04   900   0.141E-01    0.208E-01
DAV:   8    -0.187158468920E+03    0.88939E-04   -0.25332E-04   920   0.159E-01    0.155E-01
DAV:   9    -0.187158438792E+03    0.30128E-04   -0.28707E-04   870   0.105E-01    0.113E-01
DAV:  10    -0.187158430533E+03    0.82593E-05   -0.14725E-04   870   0.111E-01    0.841E-02
DAV:  11    -0.187158433018E+03   -0.24856E-05   -0.13296E-04   870   0.777E-02    0.614E-02
DAV:  12    -0.187158438673E+03   -0.56551E-05   -0.80838E-05   840   0.734E-02    0.454E-02
DAV:  13    -0.187158444152E+03   -0.54780E-05   -0.55773E-05   810   0.539E-02    0.334E-02
DAV:  14    -0.187158448861E+03   -0.47097E-05   -0.36956E-05   810   0.469E-02
   1 F= -.18715845E+03 E0= -.18715845E+03  d E =-.536174E-72
```

```
* Integrated atomic properties
# Integrable properties 1 to 4
# Id   cp   ncp   Name  Z   mult     Volume            Pop             Lap          electrons
  1    1    1      H    1   --   1.40746477E+01  3.89439646E-01  1.63497786E-01  3.87089934E-01
  2    2    2      H    1   --   1.02349041E+01  3.46652152E-01 -3.54615752E-01  3.44228470E-01
  3    3    3      H    1   --   1.01552279E+01  3.49624002E-01 -3.61320309E-02  3.47199105E-01
  4    4    4      H    1   --   1.41279961E+01  3.93354675E-01  2.38159958E+00  3.90983845E-01
  5    5    2      H    1   --   1.02349043E+01  3.46652156E-01 -3.54615752E-01  3.44228479E-01
  6    6    1      H    1   --   1.40746477E+01  3.89439646E-01  1.63497847E-01  3.87089931E-01
  7    7    4      H    1   --   1.41279962E+01  3.93354676E-01  2.38159978E+00  3.90983847E-01
  8    8    3      H    1   --   1.01552280E+01  3.49624002E-01 -3.61320266E-02  3.47199104E-01
  9    9    5      H    1   --   1.03842823E+01  3.53697362E-01 -1.29715789E-01  3.51272648E-01
  10   10   6      H    1   --   1.42753148E+01  3.93720851E-01  4.18384005E-02  3.91344036E-01
  11   11   6      H    1   --   1.42753146E+01  3.93720843E-01  4.18384324E-02  3.91344029E-01
  12   12   5      H    1   --   1.03842825E+01  3.53697369E-01 -1.29715834E-01  3.51272653E-01
  13   13   7      Li   3   --   1.99764606E+01  2.11637683E+00 -1.16429046E-01  2.11455295E+00
  14   14   8      Li   3   --   2.01469233E+01  2.11451689E+00  5.10657420E+00  2.11420894E+00
  15   15   8      Li   3   --   2.01469234E+01  2.11451689E+00  5.10657326E+00  2.11420894E+00
  16   16   7      Li   3   --   1.99764606E+01  2.11637683E+00 -1.16429064E-01  2.11455295E+00
  17   17   9      Li   3   --   2.00640725E+01  2.11489831E+00 -1.86342658E-01  2.11400874E+00
  18   18   9      Li   3   --   2.00640725E+01  2.11489831E+00 -1.86342658E-01  2.11400874E+00
  19   19   10     O    8   --   1.07303897E+02  9.50642736E+00 -2.48377023E+01  7.35354656E+00
  20   20   11     O    8   --   1.08581460E+02  9.31240067E+00 -2.26083835E+00  7.35589840E+00
  21   21   12     O    8   --   1.04553752E+02  9.38801861E+00 -2.20414170E+01  7.31043505E+00
  22   22   13     O    8   --   1.03343949E+02  9.35763654E+00 -2.25654322E+00  7.30772298E+00
  23   23   13     O    8   --   1.03343949E+02  9.35763652E+00 -2.25654267E+00  7.30772298E+00
  24   24   12     O    8   --   1.04553753E+02  9.38801861E+00 -2.20414431E+01  7.31043507E+00
  25   25   11     O    8   --   1.08581460E+02  9.31240066E+00 -2.26083883E+00  7.35589840E+00
  26   26   10     O    8   --   1.07303897E+02  9.50642734E+00 -2.48377007E+01  7.35354655E+00
  27   27   14     O    8   --   1.03858308E+02  9.30583293E+00 -5.18261145E-01  7.30763907E+00
  28   28   14     O    8   --   1.03858308E+02  9.30583293E+00 -5.18261076E-01  7.30763907E+00
  29   29   15     O    8   --   1.08880795E+02  9.35322458E+00 -8.08126705E-01  7.34795577E+00
  30   30   15     O    8   --   1.08880795E+02  9.35322458E+00 -8.08127626E-01  7.34795578E+00
  31   31   16     Ag   47  --   1.30420805E+02  4.59892389E+01  4.36704474E+00  1.84871052E+01
  32   32   17     Ag   47  --   1.29829441E+02  3.40836105E+02  5.75157581E+01  1.84955184E+01
  33   33   18     Ag   47  --   1.31085903E+02  3.40816668E+02  2.01470780E+01  1.84802192E+01
  34   34   16     Ag   47  --   1.30420805E+02  4.59892390E+01  4.36704419E+00  1.84871053E+01
  35   35   19     Ag   47  --   1.30497846E+02  4.89167976E+01  2.65416476E+00  1.84869412E+01
  36   36   19     Ag   47  --   1.30497846E+02  4.89167975E+01  2.65416432E+00  1.84869412E+01
------------------------------------------------------------------------------------------------
  Sum                            2.32267663E+03  1.00105649E+03 -1.65145542E-09  2.16000004E+02
```

The error bar is the root of the sum of the squares of the two changes in each element's mean. It covers the settings and the choice between these two functionals, and not the choice of how to divide space.

| Element | First run (e) | Lighter settings (e) | HSE06 (e) | ± |
| --- | --- | --- | --- | --- |
| Li | +0.890 | +0.889 | +0.886 | 0.004 |
| Ag | +0.498 | +0.500 | +0.513 | 0.013 |
| H | +0.618 | +0.628 | +0.631 | 0.010 |
| O | -1.312 | -1.323 | -1.331 | 0.013 |

Hirshfeld's rule divides space otherwise. It shares the density at each point among the atoms in proportion to their free, neutral densities, and usually gives smaller charges. Here it was applied to the smooth valence density of the first run.

```
* Integrated atomic properties
# Integrable properties 1 to 4
# Id   cp   ncp   Name  Z   mult     Volume            Pop             Lap          electrons
  1    1    1      H    1   --   3.10858903E+01  8.87780443E-01  1.58653403E+00  8.84714429E-01
  2    2    2      H    1   --   2.99866028E+01  9.11216928E-01  1.67487024E+00  9.08109012E-01
  3    3    3      H    1   --   2.94903382E+01  9.12628310E-01  1.68859938E+00  9.09495629E-01
  4    4    4      H    1   --   3.10387287E+01  8.88098806E-01  1.58831101E+00  8.85077640E-01
  5    5    2      H    1   --   2.99866028E+01  9.11216928E-01  1.67487024E+00  9.08109012E-01
  6    6    1      H    1   --   3.10858903E+01  8.87780443E-01  1.58653403E+00  8.84714429E-01
  7    7    4      H    1   --   3.10387287E+01  8.88098806E-01  1.58831101E+00  8.85077640E-01
  8    8    3      H    1   --   2.94903382E+01  9.12628310E-01  1.68859938E+00  9.09495629E-01
  9    9    5      H    1   --   3.00840295E+01  9.12239668E-01  1.67666150E+00  9.09095873E-01
  10   10   6      H    1   --   3.12259589E+01  8.87601571E-01  1.58359271E+00  8.84537459E-01
  11   11   6      H    1   --   3.12259589E+01  8.87601571E-01  1.58359271E+00  8.84537459E-01
  12   12   5      H    1   --   3.00840295E+01  9.12239668E-01  1.67666150E+00  9.09095873E-01
  13   13   7      Li   3   --   6.72320684E+01  2.85965324E+00  2.09070726E+00  2.84577930E+00
  14   14   8      Li   3   --   6.74673750E+01  2.85779574E+00  2.05536918E+00  2.84407131E+00
  15   15   8      Li   3   --   6.74673750E+01  2.85779574E+00  2.05536918E+00  2.84407131E+00
  16   16   7      Li   3   --   6.72320684E+01  2.85965324E+00  2.09070726E+00  2.84577930E+00
  17   17   9      Li   3   --   6.77618377E+01  2.85820323E+00  2.05333275E+00  2.84410019E+00
  18   18   9      Li   3   --   6.77618377E+01  2.85820323E+00  2.05333275E+00  2.84410019E+00
  19   19   10     O    8   --   6.19638043E+01  8.34788826E+00 -2.68014428E+00  6.35988793E+00
  20   20   11     O    8   --   6.24026836E+01  8.35555362E+00 -2.68398677E+00  6.36044903E+00
  21   21   12     O    8   --   6.02332428E+01  8.30011060E+00 -2.90490591E+00  6.30509067E+00
  22   22   13     O    8   --   5.98756556E+01  8.27681514E+00 -2.89437336E+00  6.30936917E+00
  23   23   13     O    8   --   5.98756556E+01  8.27681514E+00 -2.89437336E+00  6.30936917E+00
  24   24   12     O    8   --   6.02332428E+01  8.30011060E+00 -2.90490591E+00  6.30509067E+00
  25   25   11     O    8   --   6.24026836E+01  8.35555362E+00 -2.68398677E+00  6.36044903E+00
  26   26   10     O    8   --   6.19638043E+01  8.34788826E+00 -2.68014428E+00  6.35988793E+00
  27   27   14     O    8   --   5.99810702E+01  8.28482991E+00 -2.90354429E+00  6.30756702E+00
  28   28   14     O    8   --   5.99810702E+01  8.28482991E+00 -2.90354429E+00  6.30756702E+00
  29   29   15     O    8   --   6.25148856E+01  8.33280365E+00 -2.68073590E+00  6.36037232E+00
  30   30   15     O    8   --   6.25148856E+01  8.33280365E+00 -2.68073590E+00  6.36037232E+00
  31   31   16     Ag   47  --   1.36327148E+02  4.50763213E+01  2.71365370E-01  1.86942878E+01
  32   32   17     Ag   47  --   1.35561516E+02  2.20277478E+02  1.88309931E-01  1.86994125E+01
  33   33   18     Ag   47  --   1.36954688E+02  2.20265732E+02  2.26196904E-01  1.86886776E+01
  34   34   16     Ag   47  --   1.36327148E+02  4.50763213E+01  2.71365370E-01  1.86942878E+01
  35   35   19     Ag   47  --   1.36408892E+02  4.64933793E+01  2.71093679E-01  1.86939510E+01
  36   36   19     Ag   47  --   1.36408892E+02  4.64933793E+01  2.71093679E-01  1.86939510E+01
------------------------------------------------------------------------------------------------
  Sum                            2.32267663E+03  7.51429049E+02 -7.38600076E-09  2.16000002E+02
```

critic2 took 23.2 s, reading the grids included, with 16 threads (Intel(R) Xeon(R) Processor).

| Element | Valence | Mean N | Hirshfeld charge (e) | Bader charge (e) |
| --- | --- | --- | --- | --- |
| Li | 3 | 2.845 | +0.155 | +0.890 |
| Ag | 19 | 18.694 | +0.306 | +0.498 |
| H | 1 | 0.897 | +0.103 | +0.618 |
| O | 6 | 6.334 | -0.334 | -1.312 |

The nominal charges are oxidation states that were assumed with the composition, and not calculated, so they need not be this structure's. Against them the mean Bader charges are Li +0.89 for +1 (89%), Ag +0.50 for +1 (50%), H +0.62 for +1 (62%) and O -1.31 for -2 (66%).

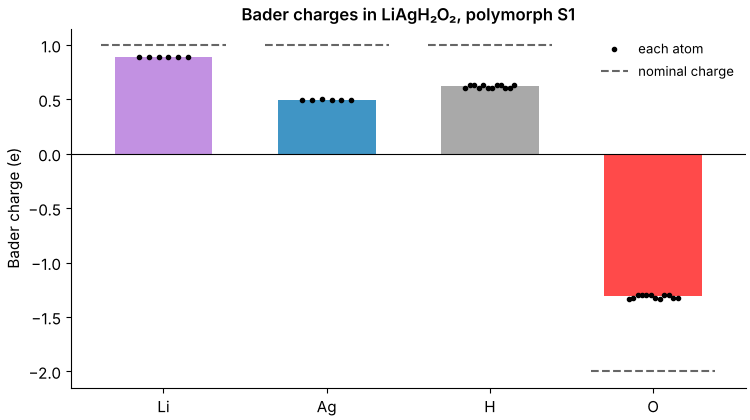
Ordering F1-4 (P-1). The Bader charge of each atom (dots) and each element's mean (bars), with the assumed nominal charges (dashed).

Neighbours are pairs with no third atom in the sphere that they span, and within 1.2 times either atom's nearest distance, with each distance scaled by the two covalent radii. A contact with under a fifth of the density of the densest one between the same elements is left out, as is one whose line dips twice. Along each pair's straight line the density of all electrons was interpolated, and its least value found. That lies close to the bond critical point of an unbent bond. It is low where closed shells touch, and higher where electrons are shared. Its place divides the distance into two radii.

| Pair | Distance (Å) | In the cell | Least density (e/Å³) | First radius (Å) | Second radius (Å) |
| --- | --- | --- | --- | --- | --- |
| H4–O4 | 0.968 | 2 | 2.443 | 0.19 | 0.77 |
| H6–O5 | 0.968 | 2 | 2.443 | 0.19 | 0.77 |
| H1–O3 | 0.969 | 2 | 2.441 | 0.19 | 0.78 |
| H2–O2 | 0.975 | 2 | 2.386 | 0.19 | 0.79 |
| H3–O1 | 0.975 | 2 | 2.382 | 0.19 | 0.79 |
| H5–O6 | 0.975 | 2 | 2.383 | 0.19 | 0.79 |
| Ag2–O1 | 2.079 | 2 | 0.633 | 1.08 | 1.00 |
| Ag1–O6 | 2.087 | 2 | 0.624 | 1.09 | 1.00 |
| Ag4–O2 | 2.089 | 2 | 0.620 | 1.09 | 1.00 |
| Ag1–O4 | 2.114 | 2 | 0.579 | 1.10 | 1.01 |
| Ag4–O5 | 2.117 | 2 | 0.575 | 1.10 | 1.02 |
| Ag3–O3 | 2.131 | 2 | 0.559 | 1.11 | 1.02 |
| Li1–O1 | 1.871 | 2 | 0.240 | 0.71 | 1.16 |
| Li2–O2 | 1.871 | 2 | 0.242 | 0.71 | 1.16 |
| Li3–O6 | 1.872 | 2 | 0.241 | 0.71 | 1.16 |
| Li2–O2 | 1.893 | 2 | 0.236 | 0.72 | 1.17 |
| Li1–O1 | 1.896 | 2 | 0.234 | 0.72 | 1.18 |
| Li3–O6 | 1.896 | 2 | 0.234 | 0.72 | 1.18 |
| Li2–O4 | 1.940 | 2 | 0.206 | 0.72 | 1.22 |
| Li3–O5 | 1.947 | 2 | 0.202 | 0.72 | 1.23 |
| Li1–O3 | 1.951 | 2 | 0.200 | 0.72 | 1.23 |
| Li1–O4 | 1.999 | 2 | 0.168 | 0.76 | 1.24 |
| Li3–O5 | 2.008 | 2 | 0.164 | 0.76 | 1.24 |
| Li2–O3 | 2.039 | 2 | 0.151 | 0.75 | 1.28 |
| Ag1–Ag4 | 2.980 | 2 | 0.168 | 1.49 | 1.49 |
| Ag2–Ag3 | 2.986 | 2 | 0.166 | 1.49 | 1.49 |
| Ag1–Ag4 | 3.027 | 2 | 0.155 | 1.51 | 1.51 |
| Ag1–Ag4 | 3.098 | 2 | 0.135 | 1.55 | 1.55 |
| Ag1–Ag1 | 3.122 | 2 | 0.130 | 1.56 | 1.56 |
| Ag2–Ag2 | 3.122 | 1 | 0.129 | 1.56 | 1.56 |
| Ag3–Ag3 | 3.122 | 1 | 0.129 | 1.56 | 1.56 |
| Ag4–Ag4 | 3.122 | 2 | 0.129 | 1.56 | 1.56 |
| Ag2–Ag3 | 3.327 | 2 | 0.092 | 1.66 | 1.66 |
| Li1–Li2 | 2.562 | 2 | 0.079 | 1.56 | 1.00 |

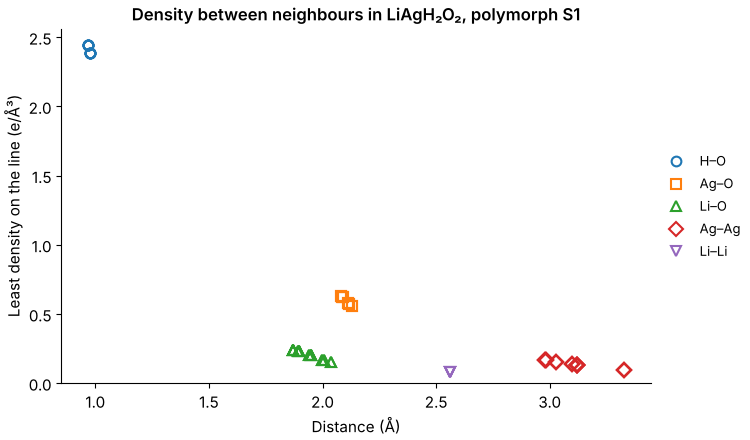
Ordering F1-4 (P-1). The least electron density on the straight line between each pair of neighbours, against their distance.

This is the density in e/Å³ along the densest contact of each pair of elements, against the share of the way from the first atom to the second.

| Share | H–O, 0.97 Å | Ag–O, 2.08 Å | Li–O, 1.87 Å | Ag–Ag, 2.98 Å | Li–Li, 2.56 Å |
| --- | --- | --- | --- | --- | --- |
| 0.15 | 2.48 | 27.3 | 4.61 | 13.9 | 1.67 |
| 0.20 | 2.44 | 15.9 | 1.84 | 6.44 | 0.518 |
| 0.25 | 2.48 | 9.78 | 0.788 | 2.59 | 0.189 |
| 0.30 | 2.6 | 5.16 | 0.389 | 1.09 | 0.1 |
| 0.35 | 2.77 | 2.6 | 0.256 | 0.519 | 0.0809 |
| 0.40 | 3.02 | 1.37 | 0.25 | 0.288 | 0.0791 |
| 0.45 | 3.34 | 0.836 | 0.317 | 0.194 | 0.0806 |
| 0.50 | 3.74 | 0.648 | 0.448 | 0.168 | 0.0813 |
| 0.55 | 4.23 | 0.659 | 0.664 | 0.194 | 0.0804 |
| 0.60 | 4.8 | 0.827 | 1.01 | 0.288 | 0.0788 |
| 0.65 | 5.44 | 1.18 | 1.56 | 0.519 | 0.0805 |
| 0.70 | 6.23 | 1.78 | 2.4 | 1.09 | 0.1 |
| 0.75 | 7.75 | 2.75 | 3.65 | 2.59 | 0.189 |
| 0.80 | 13 | 4.2 | 5.35 | 6.44 | 0.518 |
| 0.85 | 33.5 | 6.09 | 7.46 | 13.9 | 1.67 |

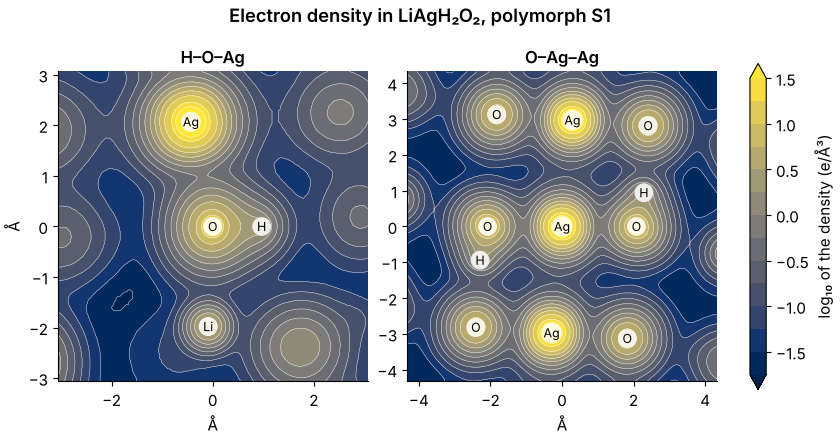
Ordering F1-4 (P-1). The density of all electrons in planes through H–O–Ag and O–Ag–Ag, with contours a quarter of a decade apart. Atoms within 0.35 Å of a plane are labelled.

The electron localisation function, ELF, is near 1 where electrons pair, 0.5 in a uniform gas, and near 0 between closed shells. It was found from the smooth valence orbitals on a grid of 20×36×126 points, so it is only qualitative near a nucleus, and means nothing inside the cores. These are its values along the same lines.

| Share | H–O | Ag–O | Li–O | Ag–Ag | Li–Li |
| --- | --- | --- | --- | --- | --- |
| 0.25 | 0.96 | 0.59 | 0.64 | 0.52 | 0.08 |
| 0.30 | 0.95 | 0.54 | 0.14 | 0.39 | 0.02 |
| 0.35 | 0.93 | 0.41 | 0.00 | 0.29 | 0.02 |
| 0.40 | 0.91 | 0.26 | 0.06 | 0.21 | 0.03 |
| 0.45 | 0.87 | 0.15 | 0.30 | 0.14 | 0.04 |
| 0.50 | 0.83 | 0.14 | 0.64 | 0.11 | 0.04 |
| 0.55 | 0.77 | 0.27 | 0.82 | 0.14 | 0.04 |
| 0.60 | 0.70 | 0.54 | 0.87 | 0.21 | 0.03 |
| 0.65 | 0.61 | 0.77 | 0.89 | 0.29 | 0.02 |
| 0.70 | 0.51 | 0.83 | 0.89 | 0.39 | 0.02 |
| 0.75 | 0.40 | 0.82 | 0.86 | 0.52 | 0.08 |

| Pair | Mean ELF where the density is least |
| --- | --- |
| H–O | 0.97 |
| Ag–O | 0.17 |
| Li–O | 0.02 |
| Ag–Ag | 0.10 |
| Li–Li | 0.03 |

Its maxima above 0.6 that lie over 0.45 Å from every nucleus mark bonding pairs, lone pairs, or the closed outer shell of an anion or a cation. One this close to a heavy atom can lie inside its core. In a void with almost no density the function is unreliable. Those over 0.5 Å beyond the nearest atom's covalent radius aren't listed. This is the highest beside each site.

| Nearest site | ELF | Fractional position | Distance (Å) | Next nearest | Its distance (Å) |
| --- | --- | --- | --- | --- | --- |
| O3 | 0.89 | 0.950 0.611 0.889 | 0.62 | H1 | 1.33 |
| O6 | 0.89 | 0.050 0.806 0.556 | 0.61 | Li3 | 1.28 |
| O2 | 0.89 | 0.750 0.389 0.770 | 0.60 | H2 | 1.30 |
| O5 | 0.89 | 0.450 0.444 0.548 | 0.64 | H6 | 1.30 |
| O4 | 0.89 | 0.950 0.278 0.214 | 0.61 | H4 | 1.27 |
| O1 | 0.89 | 0.550 0.000 0.889 | 0.57 | H3 | 1.28 |
| Ag4 | 0.63 | 0.550 0.694 0.317 | 0.52 | O2 | 1.78 |
| Ag1 | 0.63 | 0.150 0.139 0.310 | 0.54 | O4 | 1.80 |
| Ag2 | 0.63 | 0.600 0.944 0.016 | 0.52 | O1 | 1.74 |
| Ag3 | 0.63 | 0.900 0.556 0.984 | 0.52 | O3 | 1.83 |

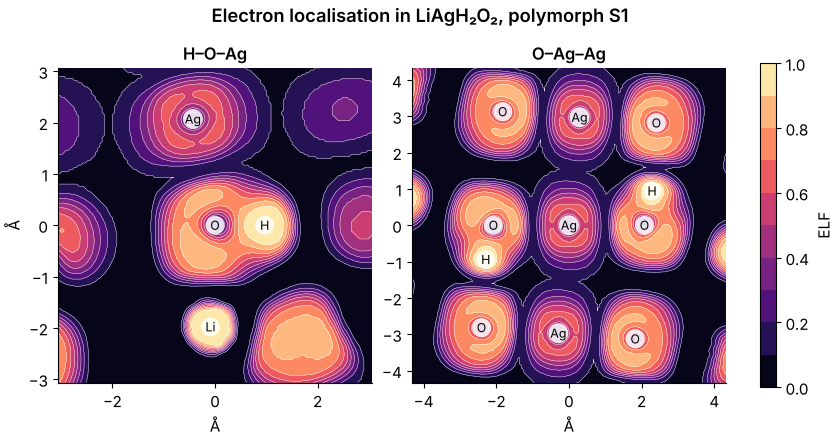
Ordering F1-4 (P-1). The electron localisation function of the valence electrons in planes through H–O–Ag and O–Ag–Ag. Atoms within 0.35 Å of a plane are labelled, and values inside their cores mean nothing. Any specks or ragged edges where the density is low are numerical noise.

VASP averages an electron's electrostatic energy in the smooth density over a small sphere round each nucleus. Between atoms of one element, a lower energy tends to bind the core electrons more tightly. It isn't a core level, which also feels exchange and correlation, and the true shape of the atom's own shells inside its sphere. So calculated core levels can split by more or less. These are VASP's values in eV, with the atoms in order of atomic number.

```
 average (electrostatic) potential at core
       1 -36.8238       2 -36.3307       3 -36.3130       4 -36.7979       5 -36.3308
       6 -36.8238       7 -36.7979       8 -36.3130       9 -36.3246      10 -36.8101
      11 -36.8101      12 -36.3246      13 -40.7175      14 -40.7530      15 -40.7530
      16 -40.7175      17 -40.7090      18 -40.7090      19-121.2098      20-121.2476
      21-121.6638      22-121.6332      23-121.6332      24-121.6638      25-121.2476
      26-121.2098      27-121.6410      28-121.6410      29-121.2376      30-121.2376
      31 -96.5569      32 -96.5064      33 -96.6217      34 -96.5569      35 -96.5572
      36 -96.5572
```

| Site | Energy at the core (eV) | Below the element's mean (eV) | Madelung potential of the Bader charges (V) | Of the nominal charges (V) |
| --- | --- | --- | --- | --- |
| Li1 | -40.718 | -0.01 | -12.16 | -16.84 |
| Li2 | -40.753 | +0.03 | -12.05 | -16.72 |
| Li3 | -40.709 | -0.02 | -12.15 | -16.90 |
| Ag1 | -96.557 | 0.00 | -4.65 | -7.51 |
| Ag2 | -96.506 | -0.05 | -4.85 | -7.94 |
| Ag3 | -96.622 | +0.06 | -4.43 | -7.04 |
| Ag4 | -96.557 | 0.00 | -4.63 | -7.48 |
| H1 | -36.824 | +0.26 | -13.81 | -22.73 |
| H2 | -36.331 | -0.24 | -14.44 | -22.68 |
| H3 | -36.313 | -0.25 | -14.61 | -22.87 |
| H4 | -36.798 | +0.23 | -13.81 | -22.79 |
| H5 | -36.325 | -0.24 | -14.45 | -22.70 |
| H6 | -36.810 | +0.24 | -13.83 | -22.79 |
| O1 | -121.210 | -0.23 | +17.72 | +25.95 |
| O2 | -121.248 | -0.19 | +17.72 | +26.06 |
| O3 | -121.664 | +0.22 | +17.52 | +26.38 |
| O4 | -121.633 | +0.19 | +17.47 | +26.31 |
| O5 | -121.641 | +0.20 | +17.51 | +26.29 |
| O6 | -121.238 | -0.20 | +17.69 | +25.99 |

The Madelung potentials are Ewald sums over point charges at the other nuclei. A higher one binds electrons more tightly, but it leaves out the atom's own charge and the shapes of its neighbours, so it need not follow small shifts. Their energy, E = ½ Σ qV, is -6.40 eV per atom with the Bader charges and -14.54 with the nominal ones.

### Ordering F1-81 (P1)

The cell has 36 atoms, and these vectors in Å, which fix the axes x, y and z and all fractional coordinates: a₁ = (3.0945, -0.2376, -0.0934); a₂ = (-0.3926, 5.5585, -0.0345); a₃ = (0.7593, -0.0035, 20.2177). The density is that of r²SCAN+rVV10 in VASP at 600 eV, on an 8×4×1 mesh of k-points, and is tabulated on a grid of 54×96×360 points.

```
       N       E                     dE             d eps       ncg     rms          rms(c)
DAV:   1    -0.288643738923E+03   -0.28864E+03   -0.46333E+00  6768   0.146E+01    0.306E+00
DAV:   2    -0.288607640324E+03    0.36099E-01   -0.30691E-01  8056   0.425E+00    0.178E+00
DAV:   3    -0.288601704220E+03    0.59361E-02   -0.47084E-02  7768   0.132E+00    0.555E-01
DAV:   4    -0.288600533716E+03    0.11705E-02   -0.85907E-03  7664   0.730E-01    0.168E-01
DAV:   5    -0.288600622176E+03   -0.88460E-04   -0.73743E-04  8040   0.221E-01    0.650E-02
DAV:   6    -0.288600658299E+03   -0.36123E-04   -0.13797E-04  7120   0.841E-02    0.304E-02
DAV:   7    -0.288600677566E+03   -0.19267E-04   -0.13839E-05  4232   0.571E-02    0.683E-03
DAV:   8    -0.288600676259E+03    0.13068E-05   -0.20402E-05  3912   0.342E-02
   1 F= -.28860068E+03 E0= -.28860068E+03  d E =-.130771E-18
```

This is critic2's table, with the atoms in order of atomic number. Volumes are in bohr³, each of 0.14818 Å³. The last column has the valence electrons in each basin, and the columns cp, ncp and mult, which label the sites, aren't used. Nor are Pop and Lap, the sums of the whole density and its Laplacian, which the cusps spoil.

```
* Integrated atomic properties
# Integrable properties 1 to 4
# Id   cp   ncp   Name  Z   mult     Volume            Pop             Lap          electrons
  1    1    1      H    1   --   1.40165136E+01  3.94752995E-01 -1.49081868E-02  3.92360940E-01
  2    2    2      H    1   --   1.12281835E+01  3.65623507E-01 -3.40227552E-02  3.63165320E-01
  3    3    3      H    1   --   1.10444096E+01  3.63555796E-01 -4.37570854E-02  3.61118711E-01
  4    4    4      H    1   --   1.39824206E+01  3.90685335E-01 -8.06372040E-02  3.88254920E-01
  5    5    5      H    1   --   1.41721716E+01  3.99039624E-01  2.05680125E-02  3.96663737E-01
  6    6    6      H    1   --   1.10097421E+01  3.69195648E-01 -4.23947791E-02  3.66778132E-01
  7    7    7      H    1   --   1.08753701E+01  3.69898573E-01 -4.14829652E-02  3.67469737E-01
  8    8    8      H    1   --   1.40468301E+01  3.96660578E-01 -4.67686857E-03  3.94259302E-01
  9    9    9      H    1   --   1.10128096E+01  3.69468538E-01 -4.56927640E-02  3.67073105E-01
  10   10   10     H    1   --   1.40890444E+01  3.98696683E-01  4.22875587E-02  3.96300908E-01
  11   11   11     H    1   --   1.40246036E+01  3.97280288E-01 -2.52095754E-02  3.94908873E-01
  12   12   12     H    1   --   1.08031834E+01  3.68933995E-01 -4.03768887E-02  3.66505657E-01
  13   13   13     Li   3   --   1.99476029E+01  2.10997129E+00 -6.21448514E-01  2.11031099E+00
  14   14   14     Li   3   --   1.96605763E+01  2.11148418E+00 -2.29861014E-02  2.11199226E+00
  15   15   15     Li   3   --   1.96988663E+01  2.11097473E+00  2.57011611E-02  2.11066419E+00
  16   16   16     Li   3   --   1.98265756E+01  2.10975262E+00  4.21013970E-02  2.11028762E+00
  17   17   17     Li   3   --   1.99155054E+01  2.10948203E+00  3.96898552E-02  2.10978897E+00
  18   18   18     Li   3   --   1.97091744E+01  2.11270368E+00  2.95997350E-02  2.11027757E+00
  19   19   19     O    8   --   1.10400234E+02  9.32182368E+00  3.51285216E-02  7.33297093E+00
  20   20   20     O    8   --   1.10102606E+02  9.29900555E+00  4.08513032E-02  7.33117248E+00
  21   21   21     O    8   --   1.04345932E+02  9.31111902E+00 -4.65833303E-01  7.30066288E+00
  22   22   22     O    8   --   1.04418365E+02  9.27621429E+00 -2.83848379E+00  7.30598575E+00
  23   23   23     O    8   --   1.07405556E+02  9.30250343E+00 -4.33138779E-01  7.33007881E+00
  24   24   24     O    8   --   1.08374940E+02  9.35360729E+00 -1.99893899E-01  7.32851553E+00
  25   25   25     O    8   --   1.04446535E+02  9.28431079E+00 -3.16221304E-01  7.29347495E+00
  26   26   26     O    8   --   1.03570373E+02  9.27221560E+00 -6.44748292E-02  7.29912081E+00
  27   27   27     O    8   --   1.03743667E+02  9.32466109E+00 -3.18802688E-02  7.29692557E+00
  28   28   28     O    8   --   1.04459277E+02  9.31289097E+00 -4.96253634E-01  7.29383006E+00
  29   29   29     O    8   --   1.08702989E+02  9.33651907E+00 -5.30801227E+00  7.32732396E+00
  30   30   30     O    8   --   1.06978233E+02  9.34351247E+00 -4.58753473E-01  7.33086945E+00
  31   31   31     Ag   47  --   1.32433755E+02  6.71308397E+01  9.75947769E+00  1.85025556E+01
  32   32   32     Ag   47  --   1.31518721E+02  4.48864985E+01 -7.37306192E-02  1.85006779E+01
  33   33   33     Ag   47  --   1.31432212E+02  4.52036293E+01  7.79637351E-01  1.85021283E+01
  34   34   34     Ag   47  --   1.30870390E+02  4.69995450E+01  1.01510332E+00  1.85062592E+01
  35   35   35     Ag   47  --   1.32233042E+02  4.50361750E+01  6.79105226E-01  1.84978092E+01
  36   36   36     Ag   47  --   1.32289381E+02  4.49988371E+01 -8.04981274E-01  1.85014585E+01
------------------------------------------------------------------------------------------------
  Sum                            2.33678979E+03  4.23242068E+02 -3.79141163E-13  2.16000001E+02
```

critic2 took 8.7 s, reading the grids included, with 16 threads (AMD EPYC).

The basins hold 216.000 of the cell's 216 valence electrons, and fill 346.28 of its 346.28 Å³. An atom's charge is the valence count that the calculation gives it, less the electrons N in its basin. Its radius is that of a sphere of the basin's volume.

| Site | Atoms | Fractional position | Valence | N | Charge (e) | Volume (Å³) | Radius (Å) |
| --- | --- | --- | --- | --- | --- | --- | --- |
| Li1 | 1 | 0.894 0.483 0.705 | 3 | 2.110 | +0.890 | 2.96 | 0.89 |
| Li2 | 1 | 0.025 0.868 0.629 | 3 | 2.112 | +0.888 | 2.91 | 0.89 |
| Li3 | 1 | 0.420 0.312 0.038 | 3 | 2.111 | +0.889 | 2.92 | 0.89 |
| Li4 | 1 | 0.587 0.683 0.963 | 3 | 2.110 | +0.890 | 2.94 | 0.89 |
| Li5 | 1 | 0.456 0.636 0.370 | 3 | 2.110 | +0.890 | 2.95 | 0.89 |
| Li6 | 1 | 0.611 0.010 0.294 | 3 | 2.110 | +0.890 | 2.92 | 0.89 |
| Ag1 | 1 | 0.910 0.510 0.503 | 19 | 18.503 | +0.497 | 19.62 | 1.67 |
| Ag2 | 1 | 0.439 0.347 0.837 | 19 | 18.501 | +0.499 | 19.49 | 1.67 |
| Ag3 | 1 | 0.038 0.827 0.831 | 19 | 18.502 | +0.498 | 19.48 | 1.67 |
| Ag4 | 1 | 0.015 0.164 0.167 | 19 | 18.506 | +0.494 | 19.39 | 1.67 |
| Ag5 | 1 | 0.523 0.662 0.167 | 19 | 18.498 | +0.502 | 19.59 | 1.67 |
| Ag6 | 1 | 0.534 0.987 0.496 | 19 | 18.502 | +0.498 | 19.60 | 1.67 |
| H1 | 1 | 0.650 0.862 0.726 | 1 | 0.392 | +0.608 | 2.08 | 0.79 |
| H2 | 1 | 0.647 0.187 0.606 | 1 | 0.363 | +0.637 | 1.66 | 0.74 |
| H3 | 1 | 0.231 0.161 0.728 | 1 | 0.361 | +0.639 | 1.64 | 0.73 |
| H4 | 1 | 0.526 0.524 0.610 | 1 | 0.388 | +0.612 | 2.07 | 0.79 |
| H5 | 1 | 0.187 0.707 0.057 | 1 | 0.397 | +0.603 | 2.10 | 0.79 |
| H6 | 1 | 0.241 0.011 0.941 | 1 | 0.367 | +0.633 | 1.63 | 0.73 |
| H7 | 1 | 0.761 0.981 0.059 | 1 | 0.367 | +0.633 | 1.61 | 0.73 |
| H8 | 1 | 0.807 0.286 0.944 | 1 | 0.394 | +0.606 | 2.08 | 0.79 |
| H9 | 1 | 0.799 0.309 0.393 | 1 | 0.367 | +0.633 | 1.63 | 0.73 |
| H10 | 1 | 0.856 0.617 0.276 | 1 | 0.396 | +0.604 | 2.09 | 0.79 |
| H11 | 1 | 0.215 0.033 0.386 | 1 | 0.395 | +0.605 | 2.08 | 0.79 |
| H12 | 1 | 0.280 0.343 0.274 | 1 | 0.366 | +0.633 | 1.60 | 0.73 |
| O1 | 1 | 0.354 0.329 0.735 | 6 | 7.333 | -1.333 | 16.36 | 1.57 |
| O2 | 1 | 0.566 0.014 0.598 | 6 | 7.331 | -1.331 | 16.32 | 1.57 |
| O3 | 1 | 0.950 0.831 0.728 | 6 | 7.301 | -1.301 | 15.46 | 1.55 |
| O4 | 1 | 0.838 0.526 0.607 | 6 | 7.306 | -1.306 | 15.47 | 1.55 |
| O5 | 1 | 0.881 0.150 0.066 | 6 | 7.330 | -1.330 | 15.92 | 1.56 |
| O6 | 1 | 0.126 0.841 0.933 | 6 | 7.329 | -1.329 | 16.06 | 1.57 |
| O7 | 1 | 0.471 0.657 0.062 | 6 | 7.293 | -1.293 | 15.48 | 1.55 |
| O8 | 1 | 0.526 0.340 0.941 | 6 | 7.299 | -1.299 | 15.35 | 1.54 |
| O9 | 1 | 0.497 0.981 0.392 | 6 | 7.297 | -1.297 | 15.37 | 1.54 |
| O10 | 1 | 0.572 0.666 0.271 | 6 | 7.294 | -1.294 | 15.48 | 1.55 |
| O11 | 1 | 0.919 0.479 0.400 | 6 | 7.327 | -1.327 | 16.11 | 1.57 |
| O12 | 1 | 0.150 0.175 0.267 | 6 | 7.331 | -1.331 | 15.85 | 1.56 |

For an error bar the charges were found again in r²SCAN with lighter settings: 500 eV, a 4×2×1 mesh, a grid of 48×80×288 points and no rVV10.

```
* Integrated atomic properties
# Integrable properties 1 to 4
# Id   cp   ncp   Name  Z   mult     Volume            Pop             Lap          electrons
  1    1    1      H    1   --   1.44110181E+01  3.91818505E-01  4.62143934E-02  3.89403650E-01
  2    2    2      H    1   --   1.06457661E+01  3.45510633E-01 -1.74739093E-02  3.43006448E-01
  3    3    3      H    1   --   1.06677752E+01  3.53390488E-01 -5.08880255E-02  3.50901041E-01
  4    4    4      H    1   --   1.44225541E+01  3.87512723E-01  6.06279516E-02  3.85086034E-01
  5    5    5      H    1   --   1.45624370E+01  3.97601868E-01  5.71369284E-02  3.95220325E-01
  6    6    6      H    1   --   1.05043000E+01  3.52058205E-01 -4.75661701E-02  3.49591227E-01
  7    7    7      H    1   --   1.03119069E+01  3.48935510E-01 -5.31909400E-02  3.46463198E-01
  8    8    8      H    1   --   1.42586924E+01  3.89122745E-01  2.40494600E-02  3.86703541E-01
  9    9    9      H    1   --   1.05045934E+01  3.51592175E-01 -4.44415407E-02  3.49135897E-01
  10   10   10     H    1   --   1.44128194E+01  3.95499262E-01  4.89232315E-02  3.93108973E-01
  11   11   11     H    1   --   1.43804144E+01  3.95425178E-01 -2.43100185E-02  3.93058651E-01
  12   12   12     H    1   --   1.02040651E+01  3.46882305E-01 -4.35656568E-02  3.44421057E-01
  13   13   13     Li   3   --   2.00279949E+01  2.11097074E+00 -7.91935840E-02  2.11064756E+00
  14   14   14     Li   3   --   1.97615084E+01  2.11153018E+00 -6.99706750E-02  2.11227506E+00
  15   15   15     Li   3   --   1.97723187E+01  2.11353300E+00 -7.54363771E-02  2.11076965E+00
  16   16   16     Li   3   --   1.98998196E+01  2.10976863E+00  4.46670967E-01  2.11038801E+00
  17   17   17     Li   3   --   2.00004164E+01  2.11038990E+00  5.56239768E-01  2.10982455E+00
  18   18   18     Li   3   --   1.97730580E+01  2.11033961E+00  3.66639354E-02  2.11035099E+00
  19   19   19     O    8   --   1.10665346E+02  9.33907211E+00 -1.11855290E+00  7.34401706E+00
  20   20   20     O    8   --   1.10794953E+02  9.37103714E+00 -5.82169951E-01  7.35329299E+00
  21   21   21     O    8   --   1.03912260E+02  9.24057382E+00 -4.79983486E-01  7.30481747E+00
  22   22   22     O    8   --   1.03645288E+02  9.34697725E+00 -9.11204160E-01  7.30891397E+00
  23   23   23     O    8   --   1.07834130E+02  9.43763079E+00 -5.91577228E-01  7.35163000E+00
  24   24   24     O    8   --   1.08730190E+02  9.36963684E+00  1.58622694E-01  7.34627063E+00
  25   25   25     O    8   --   1.03984877E+02  9.25726909E+00 -4.06695617E+00  7.29608979E+00
  26   26   26     O    8   --   1.03320066E+02  9.37484898E+00  2.57303930E-02  7.30762497E+00
  27   27   27     O    8   --   1.03341183E+02  9.27480351E+00 -2.68467863E-01  7.30012820E+00
  28   28   28     O    8   --   1.04101158E+02  9.28112328E+00 -5.11152082E+00  7.29824571E+00
  29   29   29     O    8   --   1.09054539E+02  9.36782461E+00 -3.49590060E-01  7.34553881E+00
  30   30   30     O    8   --   1.07404846E+02  9.47055574E+00 -6.58135971E-01  7.35354757E+00
  31   31   31     Ag   47  --   1.32551613E+02  4.53502644E+01  1.69369470E+00  1.85004766E+01
  32   32   32     Ag   47  --   1.31586708E+02  4.63441395E+01  9.06648520E-01  1.84986860E+01
  33   33   33     Ag   47  --   1.31531108E+02  4.49831454E+01  6.76235659E-01  1.85003728E+01
  34   34   34     Ag   47  --   1.30961584E+02  4.72661873E+01  3.34613188E+00  1.85041722E+01
  35   35   35     Ag   47  --   1.32372216E+02  8.41491930E+01  6.04488043E+00  1.84959597E+01
  36   36   36     Ag   47  --   1.32476271E+02  4.53935506E+01  5.15724601E-01  1.84998607E+01
------------------------------------------------------------------------------------------------
  Sum                            2.33678979E+03  4.42739715E+02 -8.86768436E-12  2.16000001E+02
```

critic2 took 2.9 s, reading the grids included, with 16 threads (AMD EPYC).

Then they were found with those settings in the hybrid HSE06.

```
       N       E                     dE             d eps       ncg     rms          rms(c)
DAV:   1    -0.187090352723E+03   -0.18709E+03   -0.19419E+00  1960   0.984E+00    0.139E+00
DAV:   2    -0.187117822786E+03   -0.27470E-01   -0.18540E-01  2240   0.384E+00    0.108E+00
DAV:   3    -0.187110493310E+03    0.73295E-02   -0.19394E-02  2050   0.132E+00    0.740E-01
DAV:   4    -0.187108329726E+03    0.21636E-02   -0.51962E-03  1810   0.627E-01    0.515E-01
DAV:   5    -0.187107588541E+03    0.74119E-03   -0.10874E-03  1040   0.230E-01    0.380E-01
DAV:   6    -0.187107188688E+03    0.39985E-03   -0.68053E-04   990   0.203E-01    0.281E-01
DAV:   7    -0.187107005057E+03    0.18363E-03   -0.55462E-04   900   0.145E-01    0.209E-01
DAV:   8    -0.187106915126E+03    0.89931E-04   -0.28638E-04   940   0.166E-01    0.155E-01
DAV:   9    -0.187106887178E+03    0.27948E-04   -0.31137E-04   900   0.105E-01    0.113E-01
DAV:  10    -0.187106879728E+03    0.74499E-05   -0.15004E-04   870   0.116E-01    0.841E-02
DAV:  11    -0.187106883232E+03   -0.35044E-05   -0.14043E-04   860   0.771E-02    0.614E-02
DAV:  12    -0.187106889280E+03   -0.60481E-05   -0.79879E-05   840   0.761E-02    0.453E-02
DAV:  13    -0.187106895240E+03   -0.59594E-05   -0.57471E-05   840   0.532E-02    0.334E-02
DAV:  14    -0.187106900166E+03   -0.49262E-05   -0.36503E-05   810   0.488E-02
   1 F= -.18710690E+03 E0= -.18710690E+03  d E =-.337025E-55
```

```
* Integrated atomic properties
# Integrable properties 1 to 4
# Id   cp   ncp   Name  Z   mult     Volume            Pop             Lap          electrons
  1    1    1      H    1   --   1.42861119E+01  3.88933661E-01  4.26564798E-02  3.86538228E-01
  2    2    2      H    1   --   1.04913099E+01  3.42304606E-01 -2.06072624E-02  3.39817007E-01
  3    3    3      H    1   --   1.05127877E+01  3.50094494E-01 -5.11069907E-02  3.47616743E-01
  4    4    4      H    1   --   1.42854634E+01  3.84579932E-01  5.42641537E-02  3.82185614E-01
  5    5    5      H    1   --   1.44304623E+01  3.94600527E-01  5.39102251E-02  3.92254690E-01
  6    6    6      H    1   --   1.03505603E+01  3.48574807E-01 -4.76202825E-02  3.46107922E-01
  7    7    7      H    1   --   1.01556279E+01  3.45320378E-01 -5.38453847E-02  3.42868800E-01
  8    8    8      H    1   --   1.41371959E+01  3.86308407E-01  2.29197844E-02  3.83891017E-01
  9    9    9      H    1   --   1.03532349E+01  3.48122982E-01 -4.50035292E-02  3.45671134E-01
  10   10   10     H    1   --   1.42810705E+01  3.92537369E-01  4.43550505E-02  3.90181624E-01
  11   11   11     H    1   --   1.42474656E+01  3.92432386E-01 -2.13584007E-02  3.90075998E-01
  12   12   12     H    1   --   1.00442862E+01  3.43151587E-01 -4.45509030E-02  3.40710508E-01
  13   13   13     Li   3   --   2.02195162E+01  2.11481157E+00 -7.87670315E-02  2.11438974E+00
  14   14   14     Li   3   --   1.99493583E+01  2.11533270E+00 -6.94207730E-02  2.11598839E+00
  15   15   15     Li   3   --   1.99602555E+01  2.11736608E+00 -8.37424469E-02  2.11451612E+00
  16   16   16     Li   3   --   2.00906067E+01  2.11367868E+00  4.04747010E-01  2.11417320E+00
  17   17   17     Li   3   --   2.01914563E+01  2.11420047E+00  5.11658650E-01  2.11352275E+00
  18   18   18     Li   3   --   1.99623992E+01  2.11422835E+00  3.24844447E-02  2.11414570E+00
  19   19   19     O    8   --   1.10939903E+02  9.34577389E+00 -1.11676694E+00  7.35060034E+00
  20   20   20     O    8   --   1.11054912E+02  9.37720716E+00 -6.24222485E-01  7.35944151E+00
  21   21   21     O    8   --   1.04219089E+02  9.24908924E+00 -4.73847270E-01  7.31311224E+00
  22   22   22     O    8   --   1.03969160E+02  9.35560048E+00 -8.87649681E-01  7.31741066E+00
  23   23   23     O    8   --   1.08105573E+02  9.44439949E+00 -5.25106899E-01  7.35838947E+00
  24   24   24     O    8   --   1.09004324E+02  9.37656254E+00  2.06368284E-01  7.35296649E+00
  25   25   25     O    8   --   1.04317186E+02  9.26632945E+00 -3.48248806E+00  7.30502997E+00
  26   26   26     O    8   --   1.03619361E+02  9.38313033E+00  1.07239080E-01  7.31562895E+00
  27   27   27     O    8   --   1.03646499E+02  9.28335509E+00 -2.00552334E-01  7.30839658E+00
  28   28   28     O    8   --   1.04430197E+02  9.29010520E+00 -4.53935389E+00  7.30711951E+00
  29   29   29     O    8   --   1.09327939E+02  9.37466174E+00 -3.15046833E-01  7.35220323E+00
  30   30   30     O    8   --   1.07680025E+02  9.47747202E+00 -5.97446705E-01  7.36045881E+00
  31   31   31     Ag   47  --   1.32056975E+02  4.53372606E+01  1.64330558E+00  1.84878578E+01
  32   32   32     Ag   47  --   1.31095865E+02  4.63314573E+01  8.37272556E-01  1.84862989E+01
  33   33   33     Ag   47  --   1.31037272E+02  4.49702840E+01  6.37002336E-01  1.84877780E+01
  34   34   34     Ag   47  --   1.30560552E+02  4.72559494E+01  3.22480965E+00  1.84943533E+01
  35   35   35     Ag   47  --   1.31781927E+02  8.41335912E+01  4.95692423E+00  1.84806106E+01
  36   36   36     Ag   47  --   1.31993864E+02  4.53810437E+01  4.98586583E-01  1.84876896E+01
------------------------------------------------------------------------------------------------
  Sum                            2.33678979E+03  4.42739852E+02 -8.13338286E-12  2.16000001E+02
```

The error bar is the root of the sum of the squares of the two changes in each element's mean. It covers the settings and the choice between these two functionals, and not the choice of how to divide space.

| Element | First run (e) | Lighter settings (e) | HSE06 (e) | ± |
| --- | --- | --- | --- | --- |
| Li | +0.889 | +0.889 | +0.886 | 0.004 |
| Ag | +0.498 | +0.500 | +0.513 | 0.013 |
| H | +0.620 | +0.631 | +0.634 | 0.011 |
| O | -1.314 | -1.326 | -1.333 | 0.014 |

Hirshfeld's rule divides space otherwise. It shares the density at each point among the atoms in proportion to their free, neutral densities, and usually gives smaller charges. Here it was applied to the smooth valence density of the first run.

```
* Integrated atomic properties
# Integrable properties 1 to 4
# Id   cp   ncp   Name  Z   mult     Volume            Pop             Lap          electrons
  1    1    1      H    1   --   3.13307996E+01  8.88564616E-01  1.59075982E+00  8.85573324E-01
  2    2    2      H    1   --   3.18981403E+01  9.08418737E-01  1.68229336E+00  9.05240874E-01
  3    3    3      H    1   --   3.11964480E+01  9.09556699E-01  1.68031992E+00  9.06411329E-01
  4    4    4      H    1   --   3.09404431E+01  8.88281413E-01  1.59849828E+00  8.85405943E-01
  5    5    5      H    1   --   3.12526894E+01  8.87375180E-01  1.58258488E+00  8.84340771E-01
  6    6    6      H    1   --   3.04266129E+01  9.09675598E-01  1.67243019E+00  9.06540315E-01
  7    7    7      H    1   --   3.00150501E+01  9.11110684E-01  1.67633418E+00  9.07935701E-01
  8    8    8      H    1   --   3.11871311E+01  8.88314983E-01  1.59434129E+00  8.85275090E-01
  9    9    9      H    1   --   3.05279990E+01  9.09545713E-01  1.66964271E+00  9.06443086E-01
  10   10   10     H    1   --   3.12011461E+01  8.87537161E-01  1.58705622E+00  8.84469560E-01
  11   11   11     H    1   --   3.11633687E+01  8.87700138E-01  1.59499495E+00  8.84761815E-01
  12   12   12     H    1   --   2.98913086E+01  9.11168084E-01  1.68147277E+00  9.07989351E-01
  13   13   13     Li   3   --   6.88975717E+01  2.85450563E+00  2.03661338E+00  2.84091787E+00
  14   14   14     Li   3   --   6.80476020E+01  2.85581360E+00  2.01877364E+00  2.84193598E+00
  15   15   15     Li   3   --   6.73936033E+01  2.86019084E+00  2.05469114E+00  2.84572822E+00
  16   16   16     Li   3   --   6.74942910E+01  2.85774858E+00  2.05200870E+00  2.84433535E+00
  17   17   17     Li   3   --   6.77831428E+01  2.85785440E+00  2.05577049E+00  2.84432921E+00
  18   18   18     Li   3   --   6.71370824E+01  2.86242119E+00  2.05125462E+00  2.84578385E+00
  19   19   19     O    8   --   6.29811437E+01  8.34453956E+00 -2.67437867E+00  6.36299165E+00
  20   20   20     O    8   --   6.27287502E+01  8.32689302E+00 -2.66354852E+00  6.36663868E+00
  21   21   21     O    8   --   5.99393450E+01  8.31132451E+00 -2.90891250E+00  6.30632649E+00
  22   22   22     O    8   --   6.00260149E+01  8.27320225E+00 -2.90498693E+00  6.30847469E+00
  23   23   23     O    8   --   6.21463349E+01  8.32704932E+00 -2.68338744E+00  6.36187668E+00
  24   24   24     O    8   --   6.25172268E+01  8.37921574E+00 -2.68450077E+00  6.36127076E+00
  25   25   25     O    8   --   6.02103293E+01  8.29043045E+00 -2.90861431E+00  6.30507333E+00
  26   26   26     O    8   --   5.98952969E+01  8.27713082E+00 -2.90191446E+00  6.30977544E+00
  27   27   27     O    8   --   6.00231279E+01  8.33155730E+00 -2.89598205E+00  6.30944026E+00
  28   28   28     O    8   --   6.02197299E+01  8.31860220E+00 -2.91445485E+00  6.30503350E+00
  29   29   29     O    8   --   6.26962363E+01  8.36349708E+00 -2.67570674E+00  6.36146014E+00
  30   30   30     O    8   --   6.19870810E+01  8.36614635E+00 -2.69204754E+00  6.36075501E+00
  31   31   31     Ag   47  --   1.37947502E+02  6.73200705E+01  2.58723587E-01  1.86942668E+01
  32   32   32     Ag   47  --   1.37063954E+02  4.50777130E+01  2.73697807E-01  1.86944517E+01
  33   33   33     Ag   47  --   1.36915000E+02  4.53940425E+01  2.71295657E-01  1.86950722E+01
  34   34   34     Ag   47  --   1.36350908E+02  4.71889490E+01  2.63643871E-01  1.86989951E+01
  35   35   35     Ag   47  --   1.37524117E+02  4.52257585E+01  2.82061649E-01  1.86893896E+01
  36   36   36     Ag   47  --   1.37833263E+02  4.51901628E+01  2.79171686E-01  1.86952912E+01
------------------------------------------------------------------------------------------------
  Sum                            2.33678979E+03  4.23242068E+02  2.01403838E-10  2.16000001E+02
```

critic2 took 24.3 s, reading the grids included, with 16 threads (AMD EPYC).

| Element | Valence | Mean N | Hirshfeld charge (e) | Bader charge (e) |
| --- | --- | --- | --- | --- |
| Li | 3 | 2.844 | +0.156 | +0.889 |
| Ag | 19 | 18.695 | +0.305 | +0.498 |
| H | 1 | 0.896 | +0.104 | +0.620 |
| O | 6 | 6.335 | -0.335 | -1.314 |

The nominal charges are oxidation states that were assumed with the composition, and not calculated, so they need not be this structure's. Against them the mean Bader charges are Li +0.89 for +1 (89%), Ag +0.50 for +1 (50%), H +0.62 for +1 (62%) and O -1.31 for -2 (66%).

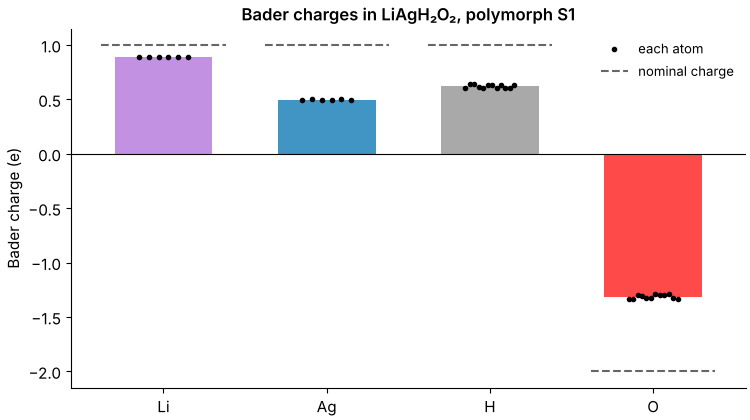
Ordering F1-81 (P1). The Bader charge of each atom (dots) and each element's mean (bars), with the assumed nominal charges (dashed).

Neighbours are pairs with no third atom in the sphere that they span, and within 1.2 times either atom's nearest distance, with each distance scaled by the two covalent radii. A contact with under a fifth of the density of the densest one between the same elements is left out, as is one whose line dips twice. Along each pair's straight line the density of all electrons was interpolated, and its least value found. That lies close to the bond critical point of an unbent bond. It is low where closed shells touch, and higher where electrons are shared. Its place divides the distance into two radii.

| Pair | Distance (Å) | In the cell | Least density (e/Å³) | First radius (Å) | Second radius (Å) |
| --- | --- | --- | --- | --- | --- |
| H8–O8 | 0.966 | 1 | 2.460 | 0.19 | 0.77 |
| H10–O10 | 0.969 | 1 | 2.437 | 0.19 | 0.78 |
| H11–O9 | 0.969 | 1 | 2.440 | 0.19 | 0.78 |
| H4–O4 | 0.970 | 1 | 2.432 | 0.19 | 0.78 |
| H5–O7 | 0.970 | 1 | 2.431 | 0.19 | 0.78 |
| H2–O2 | 0.972 | 1 | 2.399 | 0.18 | 0.79 |
| H1–O3 | 0.973 | 1 | 2.409 | 0.19 | 0.78 |
| H3–O1 | 0.973 | 1 | 2.396 | 0.18 | 0.79 |
| H6–O6 | 0.974 | 1 | 2.389 | 0.19 | 0.79 |
| H7–O5 | 0.974 | 1 | 2.388 | 0.19 | 0.79 |
| H9–O11 | 0.974 | 1 | 2.390 | 0.19 | 0.79 |
| H12–O12 | 0.974 | 1 | 2.386 | 0.19 | 0.79 |
| Ag4–O5 | 2.080 | 1 | 0.632 | 1.08 | 1.00 |
| Ag4–O12 | 2.080 | 1 | 0.632 | 1.08 | 1.00 |
| Ag6–O2 | 2.081 | 1 | 0.631 | 1.08 | 1.00 |
| Ag2–O1 | 2.083 | 1 | 0.628 | 1.08 | 1.00 |
| Ag1–O11 | 2.087 | 1 | 0.624 | 1.09 | 1.00 |
| Ag3–O6 | 2.088 | 1 | 0.621 | 1.09 | 1.00 |
| Ag6–O9 | 2.111 | 1 | 0.584 | 1.10 | 1.01 |
| Ag3–O3 | 2.114 | 1 | 0.579 | 1.10 | 1.01 |
| Ag2–O8 | 2.115 | 1 | 0.577 | 1.10 | 1.02 |
| Ag1–O4 | 2.118 | 1 | 0.574 | 1.10 | 1.02 |
| Ag5–O7 | 2.125 | 1 | 0.566 | 1.10 | 1.02 |
| Ag5–O10 | 2.127 | 1 | 0.564 | 1.11 | 1.02 |
| Li2–O2 | 1.860 | 1 | 0.257 | 0.71 | 1.15 |
| Li2–O2 | 1.862 | 1 | 0.253 | 0.71 | 1.15 |
| Li5–O11 | 1.863 | 1 | 0.246 | 0.71 | 1.16 |
| Li3–O5 | 1.867 | 1 | 0.244 | 0.71 | 1.16 |
| Li6–O12 | 1.867 | 1 | 0.243 | 0.71 | 1.16 |
| Li4–O6 | 1.870 | 1 | 0.243 | 0.71 | 1.16 |
| Li1–O1 | 1.871 | 1 | 0.242 | 0.71 | 1.16 |
| Li1–O1 | 1.882 | 1 | 0.243 | 0.72 | 1.17 |
| Li3–O5 | 1.889 | 1 | 0.237 | 0.72 | 1.17 |
| Li4–O6 | 1.890 | 1 | 0.237 | 0.72 | 1.17 |
| Li6–O12 | 1.893 | 1 | 0.235 | 0.72 | 1.17 |
| Li5–O11 | 1.894 | 1 | 0.236 | 0.72 | 1.17 |
| Li4–O8 | 1.942 | 1 | 0.205 | 0.72 | 1.22 |
| Li5–O9 | 1.952 | 1 | 0.200 | 0.72 | 1.23 |
| Li3–O7 | 1.958 | 1 | 0.197 | 0.72 | 1.23 |
| Li6–O10 | 1.958 | 1 | 0.197 | 0.72 | 1.23 |
| Li2–O4 | 1.964 | 1 | 0.194 | 0.73 | 1.24 |
| Li1–O3 | 1.977 | 1 | 0.187 | 0.73 | 1.25 |
| Li3–O8 | 2.001 | 1 | 0.167 | 0.76 | 1.24 |
| Li6–O9 | 2.002 | 1 | 0.167 | 0.76 | 1.24 |
| Li1–O4 | 2.005 | 1 | 0.166 | 0.76 | 1.24 |
| Li2–O3 | 2.007 | 1 | 0.164 | 0.76 | 1.24 |
| Li4–O7 | 2.034 | 1 | 0.153 | 0.75 | 1.28 |
| Li5–O10 | 2.039 | 1 | 0.151 | 0.75 | 1.28 |
| Ag2–Ag3 | 2.980 | 1 | 0.167 | 1.49 | 1.49 |
| Ag1–Ag6 | 2.981 | 1 | 0.167 | 1.49 | 1.49 |
| Ag4–Ag5 | 2.982 | 1 | 0.167 | 1.49 | 1.49 |
| Ag4–Ag5 | 2.987 | 1 | 0.166 | 1.49 | 1.49 |
| Ag2–Ag3 | 3.033 | 1 | 0.153 | 1.52 | 1.52 |
| Ag1–Ag6 | 3.055 | 1 | 0.148 | 1.53 | 1.53 |
| Ag1–Ag6 | 3.058 | 1 | 0.146 | 1.53 | 1.53 |
| Ag1–Ag1 | 3.105 | 1 | 0.134 | 1.55 | 1.55 |
| Ag2–Ag2 | 3.105 | 1 | 0.133 | 1.55 | 1.55 |
| Ag3–Ag3 | 3.105 | 1 | 0.133 | 1.55 | 1.55 |
| Ag4–Ag4 | 3.105 | 1 | 0.132 | 1.55 | 1.55 |
| Ag5–Ag5 | 3.105 | 1 | 0.133 | 1.55 | 1.55 |
| Ag6–Ag6 | 3.105 | 1 | 0.134 | 1.55 | 1.55 |
| Ag2–Ag3 | 3.118 | 1 | 0.130 | 1.56 | 1.56 |
| Ag4–Ag5 | 3.360 | 1 | 0.088 | 1.68 | 1.68 |
| Ag4–Ag5 | 3.405 | 1 | 0.082 | 1.70 | 1.70 |

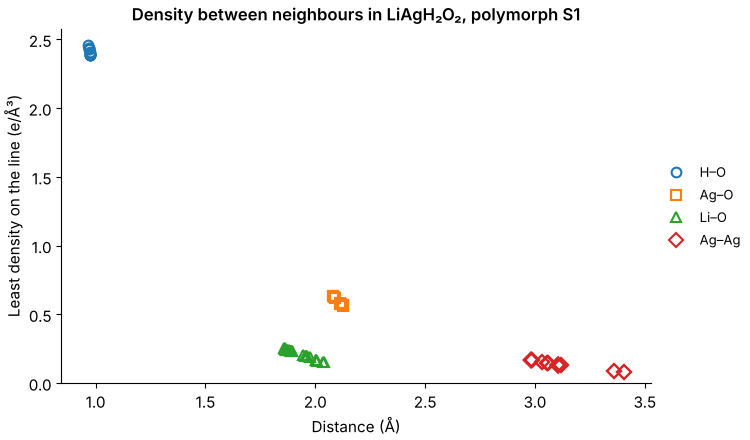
Ordering F1-81 (P1). The least electron density on the straight line between each pair of neighbours, against their distance.

This is the density in e/Å³ along the densest contact of each pair of elements, against the share of the way from the first atom to the second.

| Share | H–O, 0.97 Å | Ag–O, 2.08 Å | Li–O, 1.86 Å | Ag–Ag, 2.98 Å |
| --- | --- | --- | --- | --- |
| 0.15 | 2.49 | 27.3 | 4.68 | 13.9 |
| 0.20 | 2.46 | 15.9 | 1.88 | 6.43 |
| 0.25 | 2.5 | 9.78 | 0.81 | 2.58 |
| 0.30 | 2.62 | 5.16 | 0.405 | 1.09 |
| 0.35 | 2.79 | 2.6 | 0.271 | 0.519 |
| 0.40 | 3.04 | 1.37 | 0.266 | 0.288 |
| 0.45 | 3.36 | 0.836 | 0.337 | 0.194 |
| 0.50 | 3.77 | 0.648 | 0.474 | 0.167 |
| 0.55 | 4.25 | 0.659 | 0.698 | 0.194 |
| 0.60 | 4.82 | 0.826 | 1.06 | 0.287 |
| 0.65 | 5.46 | 1.18 | 1.62 | 0.519 |
| 0.70 | 6.25 | 1.78 | 2.48 | 1.09 |
| 0.75 | 7.79 | 2.75 | 3.76 | 2.59 |
| 0.80 | 13.1 | 4.21 | 5.48 | 6.43 |
| 0.85 | 33.8 | 6.09 | 7.65 | 13.9 |

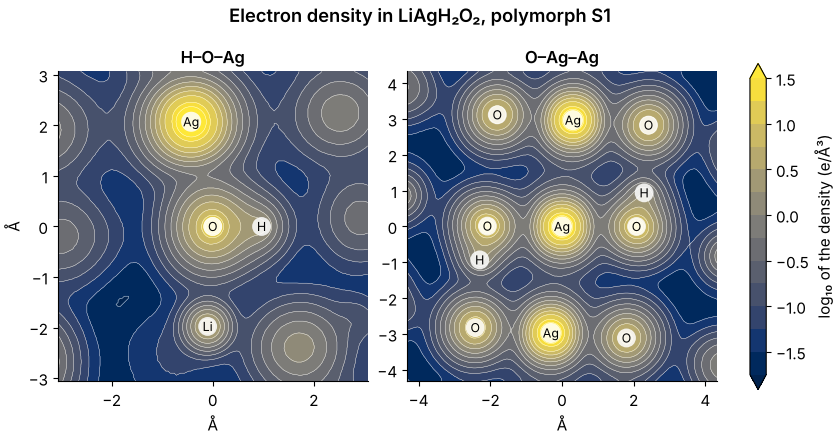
Ordering F1-81 (P1). The density of all electrons in planes through H–O–Ag and O–Ag–Ag, with contours a quarter of a decade apart. Atoms within 0.35 Å of a plane are labelled.

The electron localisation function, ELF, is near 1 where electrons pair, 0.5 in a uniform gas, and near 0 between closed shells. It was found from the smooth valence orbitals on a grid of 20×36×126 points, so it is only qualitative near a nucleus, and means nothing inside the cores. These are its values along the same lines.

| Share | H–O | Ag–O | Li–O | Ag–Ag |
| --- | --- | --- | --- | --- |
| 0.25 | 0.96 | 0.59 | 0.53 | 0.52 |
| 0.30 | 0.95 | 0.54 | 0.09 | 0.39 |
| 0.35 | 0.93 | 0.41 | 0.00 | 0.29 |
| 0.40 | 0.91 | 0.26 | 0.09 | 0.21 |
| 0.45 | 0.87 | 0.15 | 0.34 | 0.14 |
| 0.50 | 0.83 | 0.14 | 0.67 | 0.11 |
| 0.55 | 0.77 | 0.27 | 0.84 | 0.14 |
| 0.60 | 0.70 | 0.54 | 0.88 | 0.21 |
| 0.65 | 0.61 | 0.77 | 0.89 | 0.29 |
| 0.70 | 0.50 | 0.83 | 0.89 | 0.39 |
| 0.75 | 0.40 | 0.83 | 0.87 | 0.52 |

| Pair | Mean ELF where the density is least |
| --- | --- |
| H–O | 0.97 |
| Ag–O | 0.17 |
| Li–O | 0.02 |
| Ag–Ag | 0.10 |

Its maxima above 0.6 that lie over 0.45 Å from every nucleus mark bonding pairs, lone pairs, or the closed outer shell of an anion or a cation. One this close to a heavy atom can lie inside its core. In a void with almost no density the function is unreliable. Those over 0.5 Å beyond the nearest atom's covalent radius aren't listed. This is the highest beside each site.

| Nearest site | ELF | Fractional position | Distance (Å) | Next nearest | Its distance (Å) |
| --- | --- | --- | --- | --- | --- |
| O11 | 0.90 | 0.100 0.500 0.389 | 0.60 | Li5 | 1.30 |
| O6 | 0.89 | 0.950 0.806 0.944 | 0.60 | Li4 | 1.28 |
| O1 | 0.89 | 0.550 0.361 0.722 | 0.66 | Li1 | 1.23 |
| O12 | 0.89 | 0.300 0.111 0.270 | 0.63 | Li6 | 1.29 |
| O10 | 0.89 | 0.600 0.778 0.278 | 0.63 | H10 | 1.28 |
| O2 | 0.89 | 0.400 0.972 0.611 | 0.59 | Li2 | 1.28 |
| O3 | 0.89 | 0.950 0.722 0.722 | 0.62 | H1 | 1.30 |
| O5 | 0.89 | 0.750 0.222 0.063 | 0.61 | Li3 | 1.31 |
| O8 | 0.89 | 0.550 0.444 0.952 | 0.62 | H8 | 1.28 |
| O7 | 0.89 | 0.450 0.556 0.056 | 0.57 | H5 | 1.26 |
| O9 | 0.89 | 0.500 0.889 0.381 | 0.56 | H11 | 1.28 |
| O4 | 0.89 | 0.950 0.611 0.619 | 0.60 | H4 | 1.35 |
| Ag4 | 0.63 | 0.950 0.222 0.151 | 0.52 | O5 | 1.77 |
| Ag1 | 0.63 | 0.800 0.528 0.484 | 0.53 | O11 | 1.77 |
| Ag2 | 0.63 | 0.550 0.361 0.817 | 0.53 | O1 | 1.77 |
| Ag3 | 0.63 | 0.000 0.889 0.849 | 0.52 | O6 | 1.78 |
| Ag5 | 0.63 | 0.650 0.694 0.183 | 0.52 | O10 | 1.82 |
| Ag6 | 0.63 | 0.650 0.000 0.476 | 0.53 | O9 | 1.78 |

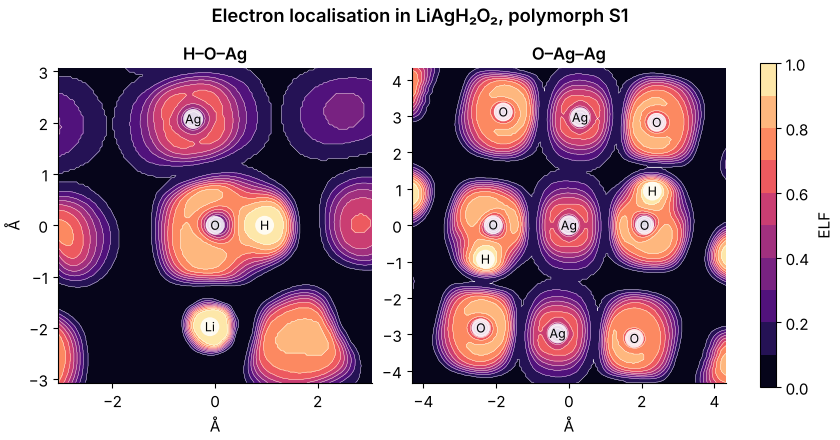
Ordering F1-81 (P1). The electron localisation function of the valence electrons in planes through H–O–Ag and O–Ag–Ag. Atoms within 0.35 Å of a plane are labelled, and values inside their cores mean nothing. Any specks or ragged edges where the density is low are numerical noise.

VASP averages an electron's electrostatic energy in the smooth density over a small sphere round each nucleus. Between atoms of one element, a lower energy tends to bind the core electrons more tightly. It isn't a core level, which also feels exchange and correlation, and the true shape of the atom's own shells inside its sphere. So calculated core levels can split by more or less. These are VASP's values in eV, with the atoms in order of atomic number.

```
 average (electrostatic) potential at core
       1 -36.8578       2 -36.3101       3 -36.3577       4 -36.9664       5 -36.8736
       6 -36.3709       7 -36.3462       8 -36.8976       9 -36.3444      10 -36.8808
      11 -36.8236      12 -36.3532      13 -40.7710      14 -40.6619      15 -40.7408
      16 -40.7936      17 -40.7803      18 -40.7824      19-121.2703      20-121.2113
      21-121.7203      22-121.6988      23-121.2405      24-121.2927      25-121.7265
      26-121.6948      27-121.6580      28-121.7240      29-121.2686      30-121.2537
      31 -96.6000      32 -96.6022      33 -96.6174      34 -96.5335      35 -96.6734
      36 -96.5776
```

| Site | Energy at the core (eV) | Below the element's mean (eV) | Madelung potential of the Bader charges (V) | Of the nominal charges (V) |
| --- | --- | --- | --- | --- |
| Li1 | -40.771 | +0.02 | -12.09 | -16.76 |
| Li2 | -40.662 | -0.09 | -12.12 | -16.80 |
| Li3 | -40.741 | -0.01 | -12.14 | -16.82 |
| Li4 | -40.794 | +0.04 | -12.03 | -16.66 |
| Li5 | -40.780 | +0.03 | -12.05 | -16.73 |
| Li6 | -40.782 | +0.03 | -12.07 | -16.72 |
| Ag1 | -96.600 | 0.00 | -4.69 | -7.55 |
| Ag2 | -96.602 | 0.00 | -4.66 | -7.49 |
| Ag3 | -96.617 | +0.02 | -4.59 | -7.39 |
| Ag4 | -96.534 | -0.07 | -4.86 | -8.00 |
| Ag5 | -96.673 | +0.07 | -4.41 | -7.05 |
| Ag6 | -96.578 | -0.02 | -4.79 | -7.70 |
| H1 | -36.858 | +0.24 | -13.86 | -22.78 |
| H2 | -36.310 | -0.31 | -14.88 | -23.30 |
| H3 | -36.358 | -0.26 | -14.78 | -23.11 |
| H4 | -36.966 | +0.35 | -14.06 | -23.13 |
| H5 | -36.874 | +0.26 | -13.74 | -22.73 |
| H6 | -36.371 | -0.24 | -14.48 | -22.65 |
| H7 | -36.346 | -0.27 | -14.58 | -22.86 |
| H8 | -36.898 | +0.28 | -13.87 | -22.78 |
| H9 | -36.344 | -0.27 | -14.55 | -22.82 |
| H10 | -36.881 | +0.27 | -13.76 | -22.80 |
| H11 | -36.824 | +0.21 | -13.91 | -23.04 |
| H12 | -36.353 | -0.26 | -14.60 | -22.90 |
| O1 | -121.270 | -0.21 | +17.77 | +25.89 |
| O2 | -121.211 | -0.27 | +17.73 | +25.86 |
| O3 | -121.720 | +0.24 | +17.57 | +26.38 |
| O4 | -121.699 | +0.22 | +17.59 | +26.27 |
| O5 | -121.240 | -0.24 | +17.73 | +25.97 |
| O6 | -121.293 | -0.19 | +17.80 | +26.12 |
| O7 | -121.727 | +0.25 | +17.48 | +26.40 |
| O8 | -121.695 | +0.21 | +17.59 | +26.45 |
| O9 | -121.658 | +0.18 | +17.44 | +26.19 |
| O10 | -121.724 | +0.24 | +17.51 | +26.41 |
| O11 | -121.269 | -0.21 | +17.71 | +25.97 |
| O12 | -121.254 | -0.23 | +17.78 | +26.00 |

The Madelung potentials are Ewald sums over point charges at the other nuclei. A higher one binds electrons more tightly, but it leaves out the atom's own charge and the shapes of its neighbours, so it need not follow small shifts. Their energy, E = ½ Σ qV, is -6.43 eV per atom with the Bader charges and -14.56 with the nominal ones.

### Means over the orderings

The weights are scaled to add to one: 0.543 and 0.457. The spread is the weighted standard deviation.

| Element | Bader charge (e) | Spread between orderings (e) | Volume (Å³) |
| --- | --- | --- | --- |
| Li | +0.890 | 0.000 | 2.93 |
| Ag | +0.498 | 0.000 | 19.46 |
| H | +0.619 | 0.001 | 1.85 |
| O | -1.313 | 0.001 | 15.72 |

| Pair | Distance (Å) | Least density (e/Å³) | Orderings that have it |
| --- | --- | --- | --- |
| H–O | 0.972 | 2.413 | F1-4 (P-1) and F1-81 (P1) |
| Ag–O | 2.102 | 0.600 | F1-4 (P-1) and F1-81 (P1) |
| Li–O | 1.931 | 0.210 | F1-4 (P-1) and F1-81 (P1) |
| Ag–Ag | 3.098 | 0.138 | F1-4 (P-1) and F1-81 (P1) |
| Li–Li | 2.562 | 0.079 | F1-4 (P-1) |

## Thermal expansion and heat capacity of polymorph S1

The phonons here are calculated in the learned interatomic potential that was used for the structure search.

A harmonic crystal doesn't expand. A real one does because its frequencies change with strain, so that straining it can lower the phonons' free energy at the cost of some elastic energy. Two routes are taken. The first expands to first order about the static structure, which gives every direction. The second finds the least of the free energy over several volumes, which also gives the bulk modulus against temperature, but it keeps the static shape of the cell at each volume. Neither includes the change of frequency that the phonons' own amplitudes bring.

Polymorph S1 is an ensemble of orderings. The values are for ordering F1-2 (P-1, 36 atoms) and ordering F1-81 (P1, 36 atoms), which stand for 54% and 46% of its weight at 300 K, each for itself and for any uncalculated orderings that are assigned to it. Its values are their averages with those weights, scaled to add up to one, at every temperature, and a spread is their weighted standard deviation. Each is a periodic ordering, so disorder within a crystal isn't included. In DFT F1-4 relaxes to the same structure as F1-2, so their shares are added. In DFT F1-1 relaxes to the same structure as F1-2, so their shares are added.

### Ordering F1-2

The ordering (P-1, 36 atoms) was taken from DFT and relaxed again in the learned potential, since phonons need a structure at rest in the forces that are used. Its volume went from 9.528 to 9.804 Å³ per atom, a change of 2.9%, and the furthest that an atom moved within the cell was 0.085 Å. The conventional cell is then a = 3.151, b = 5.639 and c = 20.097 Å, with α = 89.5°, β = 89.0° and γ = 81.3°.

The force constants come from moving each of the 36 atoms of the primitive cell by ±0.02 Å along three axes, in a supercell of 648 atoms. On a mesh of 18×10×2 wave vectors, which avoids Γ, the frequencies reach 112.49 THz and average 23.56 THz. The lowest is 0.28 THz, so none is imaginary.

The mesh's modes are spread as follows, per atom of the crystal. Each mode is divided among the elements by their shares of its kinetic energy.

| Frequency (THz) | All | H | Li | O | Ag |
| --- | --- | --- | --- | --- | --- |
| 0.00 to 3.75 | 0.5528 | 0.0067 | 0.0129 | 0.0892 | 0.4439 |
| 3.75 to 7.50 | 0.4154 | 0.0306 | 0.0527 | 0.3134 | 0.0188 |
| 7.50 to 11.25 | 0.3005 | 0.0143 | 0.0856 | 0.1967 | 0.0038 |
| 11.25 to 15.00 | 0.4173 | 0.0285 | 0.1407 | 0.2285 | 0.0196 |
| 15.00 to 18.75 | 0.4236 | 0.1031 | 0.1827 | 0.1247 | 0.0131 |
| 18.75 to 22.50 | 0.0664 | 0.0433 | 0.0162 | 0.0066 | 0.0002 |
| 22.50 to 26.25 | 0.1486 | 0.1378 | 0.0040 | 0.0067 | 0.0001 |
| 26.25 to 30.00 | 0.2563 | 0.2412 | 0.0042 | 0.0107 | 0.0003 |
| 30.00 to 33.75 | 0.0858 | 0.0806 | 0.0011 | 0.0040 | 0.0001 |
| 108.75 to 112.50 | 0.3333 | 0.3138 | 0.0000 | 0.0195 | 0.0000 |

#### Heat capacity and entropy

With x = hν/kT, a mode adds k·x²eˣ/(eˣ − 1)² to the heat capacity, k[x/(eˣ − 1) − ln(1 − e⁻ˣ)] to the entropy, and hν/2 + kT ln(1 − e⁻ˣ) to the free energy. These are averaged over the mesh, and given per atom. The mean square frequency is 1574.12 THz², which corresponds to a Debye temperature of (h/k)·√(5⟨ν²⟩/3) = 2458 K.

| T (K) | Free energy (meV) | Energy (meV) | Entropy (k) | Cv (k) | Cv (J/(g K)) |
| --- | --- | --- | --- | --- | --- |
| 0 | 146.15 | 146.15 | 0.0000 | 0.0000 | 0.0000 |
| 30 | 146.08 | 146.35 | 0.1039 | 0.2327 | 0.0780 |
| 40 | 145.96 | 146.60 | 0.1870 | 0.3473 | 0.1164 |
| 50 | 145.76 | 146.94 | 0.2754 | 0.4473 | 0.1499 |
| 75 | 144.92 | 148.14 | 0.4981 | 0.6586 | 0.2208 |
| 100 | 143.62 | 149.76 | 0.7133 | 0.8435 | 0.2827 |
| 125 | 141.85 | 151.77 | 0.9202 | 1.0161 | 0.3406 |
| 150 | 139.66 | 154.13 | 1.1199 | 1.1774 | 0.3947 |
| 200 | 134.00 | 159.83 | 1.4987 | 1.4603 | 0.4895 |
| 250 | 126.78 | 166.64 | 1.8501 | 1.6889 | 0.5661 |
| 300 | 118.10 | 174.32 | 2.1746 | 1.8695 | 0.6267 |
| 350 | 108.08 | 182.69 | 2.4739 | 2.0111 | 0.6742 |
| 400 | 96.82 | 191.61 | 2.7500 | 2.1222 | 0.7114 |
| 450 | 84.41 | 200.95 | 3.0052 | 2.2100 | 0.7408 |
| 500 | 70.94 | 210.62 | 3.2418 | 2.2800 | 0.7643 |
| 600 | 41.13 | 230.75 | 3.6673 | 2.3837 | 0.7990 |
| 700 | 7.89 | 251.62 | 4.0405 | 2.4571 | 0.8236 |
| 800 | −28.39 | 273.05 | 4.3725 | 2.5134 | 0.8425 |
| 900 | −67.37 | 294.91 | 4.6712 | 2.5596 | 0.8580 |
| 1000 | −108.82 | 317.14 | 4.9430 | 2.5993 | 0.8713 |

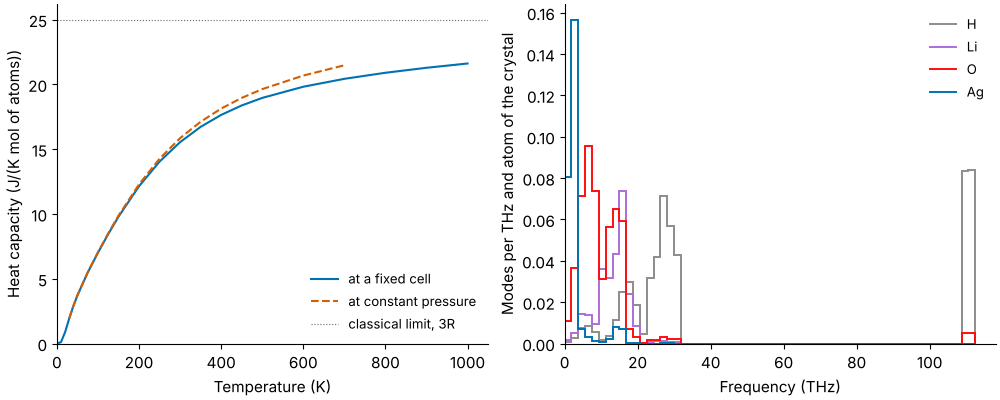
The lattice's heat capacity in ordering F1-2 (left), and the density of the phonons from which it comes, divided among the elements by their shares of each mode's kinetic energy (right). The curve at constant pressure ends before the strain from warming passes 1.7% in the mean or 3% in one direction.

#### Stiffness

The cell was strained by ±0.6% in each of the six Voigt directions, with shears as engineering strains, and its atoms were relaxed each time. x, y and z are the Cartesian axes in which the conventional cell's unit vectors are a = (1.000, 0.000, 0.000), b = (0.152, 0.988, 0.000), c = (0.018, 0.006, 1.000). Stresses are in GPa, and positive in tension.

| Strain | xx | yy | zz | yz | xz | xy | Energy (meV/atom) | Largest shift (Å) |
| --- | --- | --- | --- | --- | --- | --- | --- | --- |
| +xx | 0.341 | 0.111 | 0.150 | 0.030 | 0.011 | −0.009 | 0.064 | 0.009 |
| −xx | −0.360 | −0.114 | −0.149 | −0.032 | −0.012 | 0.009 | 0.066 | 0.008 |
| +yy | 0.108 | 0.351 | 0.134 | −0.001 | 0.000 | −0.060 | 0.065 | 0.011 |
| −yy | −0.117 | −0.376 | −0.135 | 0.000 | −0.001 | 0.066 | 0.069 | 0.010 |
| +zz | 0.147 | 0.132 | 0.771 | 0.008 | 0.040 | −0.006 | 0.144 | 0.018 |
| −zz | −0.154 | −0.139 | −0.807 | −0.007 | −0.044 | 0.004 | 0.146 | 0.018 |
| +yz | 0.031 | 0.000 | 0.011 | 0.081 | −0.017 | 0.002 | 0.016 | 0.006 |
| −yz | −0.031 | 0.001 | −0.006 | −0.083 | 0.016 | −0.002 | 0.016 | 0.006 |
| +xz | 0.011 | 0.001 | 0.042 | −0.016 | 0.069 | 0.012 | 0.013 | 0.008 |
| −xz | −0.012 | 0.000 | −0.039 | 0.016 | −0.068 | −0.013 | 0.013 | 0.007 |
| +xy | −0.009 | −0.064 | −0.002 | 0.002 | 0.012 | 0.074 | 0.014 | 0.008 |
| −xy | 0.009 | 0.062 | 0.006 | −0.002 | −0.013 | −0.076 | 0.015 | 0.008 |

Each column of the stiffness is the difference between two such stresses over 0.012. So C₁₁ = (0.341 − (−0.360))/0.012 = 58.4 GPa. Making the matrix symmetric and giving it the relaxed structure's symmetry changes no entry by more than 0.2 GPa.

| C (GPa) | xx | yy | zz | yz | xz | xy |
| --- | --- | --- | --- | --- | --- | --- |
| xx | 58.4 | 18.8 | 25.0 | 5.1 | 1.9 | −1.5 |
| yy | 18.8 | 60.6 | 22.5 | −0.1 | 0.1 | −10.5 |
| zz | 25.0 | 22.5 | 131.5 | 1.3 | 6.8 | −0.7 |
| yz | 5.1 | −0.1 | 1.3 | 13.7 | −2.7 | 0.3 |
| xz | 1.9 | 0.1 | 6.8 | −2.7 | 11.4 | 2.1 |
| xy | −1.5 | −10.5 | −0.7 | 0.3 | 2.1 | 12.4 |

Its least eigenvalue is 7.8 GPa, so it resists every strain. Its inverse is the compliance S, and one over the sum of S's upper left nine entries is the static bulk modulus under even pressure, 33.4 GPa.

#### Grüneisen parameters

The force constants were calculated again in each of the twelve strained cells. A mode with eigenvector e and angular frequency ω then has γᵢ = −⟨e|∂D/∂εᵢ|e⟩/(2ω²) = −∂ln ω/∂εᵢ, where D is the dynamical matrix, and its volume parameter is the mean of γ along x, y and z. The optical modes at Γ are these. Modes within 0.005 THz share their mean. No separate long-range electric term is added to the phonons, so the splitting of longitudinal from transverse optical modes is missing at Γ and rough near it.

| Mode | THz | Mostly | γ xx | γ yy | γ zz | γ volume |
| --- | --- | --- | --- | --- | --- | --- |
| 4 | 0.84 | Ag 62% | −0.16 | −0.96 | −2.98 | −1.36 |
| 5 | 0.84 | Ag 64% | −0.16 | −0.96 | −2.98 | −1.36 |
| 6 | 1.02 | Ag 70% | −0.34 | −0.30 | −1.28 | −0.64 |
| 7 | 1.02 | Ag 70% | 0.13 | 0.41 | −0.91 | −0.12 |
| 8 | 1.40 | Ag 95% | 0.52 | 0.44 | −0.25 | 0.24 |
| 9 | 1.66 | Ag 94% | −0.24 | 1.95 | −0.48 | 0.41 |
| 10 | 1.79 | Ag 97% | −0.16 | 1.16 | −0.07 | 0.31 |
| 11 | 2.01 | Ag 55% | −0.46 | 0.05 | 0.60 | 0.06 |
| 12 | 2.14 | O 48% | −0.18 | −0.04 | 0.40 | 0.06 |
| 13 | 2.21 | O 45% | −0.13 | −0.30 | 1.27 | 0.28 |
| 14 | 2.23 | Ag 55% | 0.63 | 0.72 | 1.58 | 0.98 |
| 15 | 2.53 | O 51% | −0.14 | −0.13 | −0.71 | −0.33 |
| 16 | 2.55 | O 48% | −0.06 | 0.05 | −0.02 | −0.01 |
| 17 | 2.60 | Ag 73% | 0.47 | 0.36 | 3.12 | 1.31 |
| 18 | 2.79 | Ag 79% | 0.33 | 1.02 | 2.71 | 1.35 |
| 19 | 2.97 | Ag 98% | 0.76 | 3.33 | 1.38 | 1.82 |
| 20 | 2.97 | Ag 81% | 0.76 | 3.33 | 1.38 | 1.82 |
| 21 | 2.99 | Ag 98% | 1.04 | 4.73 | 1.04 | 2.27 |
| 22 | 3.07 | Ag 93% | 0.68 | 3.72 | 1.15 | 1.85 |
| 23 | 3.61 | O 53% | −0.54 | −0.43 | −0.12 | −0.36 |
| 24 | 3.85 | O 54% | −0.33 | −0.27 | −0.02 | −0.21 |
| 25 | 3.91 | O 70% | −0.46 | 0.64 | 0.73 | 0.30 |
| 26 | 4.13 | O 71% | −0.89 | 0.56 | −0.29 | −0.20 |
| 27 | 4.17 | O 75% | −0.14 | −0.02 | 0.68 | 0.17 |
| 28 | 4.50 | O 66% | −0.45 | 0.66 | 0.32 | 0.18 |
| 29 | 4.91 | O 71% | −0.24 | −0.17 | 0.76 | 0.12 |
| 30 | 4.93 | O 70% | −0.44 | −0.77 | 0.60 | −0.20 |
| 31 | 5.74 | O 87% | −0.34 | 0.84 | 0.74 | 0.41 |
| 32 | 5.98 | O 86% | −0.37 | 0.86 | 0.64 | 0.38 |
| 33 | 6.14 | O 86% | −0.41 | 0.65 | 0.68 | 0.31 |
| 34 | 6.99 | O 89% | −0.56 | 0.42 | 0.58 | 0.15 |
| 35 | 7.02 | O 89% | −0.50 | 0.39 | 0.66 | 0.18 |
| 36 | 7.45 | O 88% | −0.69 | 0.35 | 0.75 | 0.14 |
| 37 | 8.39 | O 82% | 0.71 | 2.13 | 0.42 | 1.09 |
| 38 | 8.56 | O 86% | 0.88 | 2.93 | 0.49 | 1.43 |
| 39 | 8.59 | O 88% | 1.05 | 3.28 | 0.21 | 1.51 |
| 40 | 9.07 | O 84% | 0.69 | 2.14 | 0.45 | 1.09 |
| 41 | 9.07 | O 82% | 0.69 | 2.14 | 0.45 | 1.09 |
| 42 | 9.14 | O 88% | 0.86 | 2.86 | 0.40 | 1.37 |
| 43 | 10.89 | Li 52% | 0.60 | 0.67 | 2.47 | 1.25 |
| 44 | 10.90 | O 50% | 0.47 | 0.40 | 1.75 | 0.87 |
| 45 | 11.11 | Li 74% | 0.59 | 1.17 | 2.66 | 1.47 |
| 46 | 11.25 | Li 73% | 0.51 | 0.94 | 2.32 | 1.25 |
| 47 | 11.35 | Li 77% | 0.70 | 1.52 | 2.63 | 1.62 |
| 48 | 12.13 | O 81% | 0.36 | −0.06 | 2.87 | 1.06 |
| 49 | 12.17 | Li 64% | 0.53 | 0.37 | 1.67 | 0.86 |
| 50 | 12.51 | O 81% | 0.43 | −0.02 | 2.41 | 0.94 |
| 51 | 12.67 | O 74% | 0.53 | 0.04 | 2.34 | 0.97 |
| 52 | 13.72 | O 67% | 0.59 | 0.43 | 1.80 | 0.94 |
| 53 | 14.11 | O 59% | 0.54 | 0.22 | 2.06 | 0.94 |
| 54 | 14.46 | O 53% | 0.59 | 0.46 | 2.36 | 1.14 |
| 55 | 14.66 | O 43% | 0.80 | 0.45 | 1.65 | 0.97 |
| 56 | 14.70 | Li 62% | 1.11 | 0.91 | 1.36 | 1.13 |
| 57 | 14.74 | O 48% | 0.85 | 0.47 | 1.63 | 0.98 |
| 58 | 14.89 | Li 49% | 0.72 | 0.39 | 1.58 | 0.90 |
| 59 | 14.94 | Li 46% | 1.01 | 0.55 | 1.37 | 0.98 |
| 60 | 15.00 | O 46% | 0.89 | 0.41 | 1.84 | 1.05 |
| 61 | 15.24 | O 62% | 0.68 | 0.35 | 2.04 | 1.02 |
| 62 | 15.50 | O 43% | 1.24 | 0.61 | 1.03 | 0.96 |
| 63 | 16.01 | O 57% | 0.84 | 0.42 | 1.29 | 0.85 |
| 64 | 16.02 | O 51% | 0.94 | 0.46 | 1.13 | 0.84 |
| 65 | 16.24 | Li 63% | 1.49 | 0.99 | 1.58 | 1.36 |
| 66 | 16.26 | Li 62% | 1.49 | 0.98 | 1.41 | 1.29 |
| 67 | 16.30 | Li 60% | 1.41 | 0.95 | 1.57 | 1.31 |
| 68 | 16.51 | Li 72% | 1.44 | 0.98 | 1.41 | 1.28 |
| 69 | 16.57 | Li 75% | 1.46 | 0.99 | 1.50 | 1.32 |
| 70 | 16.61 | Li 66% | 1.40 | 1.02 | 1.42 | 1.28 |
| 71 | 17.30 | O 48% | 0.57 | 0.28 | 1.19 | 0.68 |
| 72 | 17.31 | O 50% | 0.62 | 0.55 | 1.29 | 0.82 |
| 73 | 18.06 | H 80% | 0.56 | 0.13 | 0.32 | 0.34 |
| 74 | 18.26 | H 74% | 0.53 | 0.02 | 0.60 | 0.39 |
| 75 | 18.42 | H 78% | 0.59 | 0.08 | 0.37 | 0.35 |
| 76 | 19.93 | H 71% | 0.56 | 0.24 | 0.50 | 0.43 |
| 77 | 19.97 | H 72% | 0.51 | 0.24 | 0.39 | 0.38 |
| 78 | 20.01 | H 71% | 0.54 | 0.31 | 0.48 | 0.44 |
| 79 | 21.94 | H 93% | −0.32 | 2.54 | −0.38 | 0.62 |
| 80 | 22.05 | H 93% | −0.29 | 2.48 | −0.40 | 0.60 |
| 81 | 22.27 | H 94% | −0.35 | 2.38 | −0.29 | 0.58 |
| 82 | 22.83 | H 92% | −0.41 | 2.11 | 0.07 | 0.59 |
| 83 | 22.88 | H 92% | −0.36 | 2.14 | 0.04 | 0.61 |
| 84 | 23.09 | H 92% | −0.34 | 2.03 | 0.15 | 0.61 |
| 85 | 26.12 | H 93% | 0.34 | −0.22 | −0.18 | −0.02 |
| 86 | 26.26 | H 93% | 0.30 | −0.16 | 0.06 | 0.06 |
| 87 | 26.28 | H 93% | 0.25 | −0.16 | −0.22 | −0.04 |
| 88 | 26.44 | H 93% | 0.21 | −0.14 | 0.00 | 0.02 |
| 89 | 26.66 | H 94% | 0.02 | 0.15 | −0.07 | 0.04 |
| 90 | 26.74 | H 93% | 0.09 | 0.06 | −0.03 | 0.04 |
| 91 | 29.10 | H 96% | 0.02 | 1.16 | −0.34 | 0.28 |
| 92 | 30.30 | H 92% | 0.32 | 0.89 | −0.11 | 0.37 |
| 93 | 30.43 | H 92% | 0.21 | 0.92 | −0.02 | 0.37 |
| 94 | 30.93 | H 94% | 0.17 | 0.97 | −0.14 | 0.33 |
| 95 | 31.07 | H 93% | 0.12 | 0.98 | −0.14 | 0.32 |
| 96 | 31.08 | H 93% | 0.24 | 1.07 | −0.06 | 0.41 |
| 97 | 109.19 | H 94% | 0.04 | −0.39 | 0.13 | −0.07 |
| 98 | 109.26 | H 94% | 0.04 | −0.42 | 0.13 | −0.08 |
| 99 | 109.32 | H 94% | 0.04 | −0.39 | 0.14 | −0.07 |
| 100 | 109.34 | H 94% | 0.04 | −0.41 | 0.13 | −0.08 |
| 101 | 109.56 | H 94% | 0.02 | −0.42 | 0.11 | −0.10 |
| 102 | 109.57 | H 94% | 0.03 | −0.41 | 0.11 | −0.09 |
| 103 | 111.85 | H 94% | −0.08 | 0.06 | 0.12 | 0.03 |
| 104 | 111.85 | H 94% | −0.08 | 0.05 | 0.12 | 0.03 |
| 105 | 112.00 | H 94% | −0.08 | 0.06 | 0.09 | 0.02 |
| 106 | 112.02 | H 94% | −0.08 | 0.05 | 0.09 | 0.02 |
| 107 | 112.03 | H 94% | −0.08 | 0.05 | 0.08 | 0.02 |
| 108 | 112.03 | H 94% | −0.08 | 0.05 | 0.08 | 0.02 |

Over the whole mesh, with the branches numbered by frequency at each wave vector:

| Branch | Range (THz) | Mean γ | Its standard deviation | Heat capacity at 300 K (k) | Mostly |
| --- | --- | --- | --- | --- | --- |
| 1 | 0.28 to 1.75 | 0.92 | 0.81 | 0.996 | Ag 84% |
| 2 | 0.36 to 1.80 | 0.93 | 0.61 | 0.996 | Ag 84% |
| 3 | 0.61 to 1.87 | 0.88 | 0.48 | 0.995 | Ag 84% |
| 4 | 0.75 to 1.93 | 0.96 | 0.46 | 0.995 | Ag 85% |
| 5 | 0.79 to 1.97 | 1.29 | 0.48 | 0.994 | Ag 86% |
| 6 | 1.10 to 2.06 | 1.17 | 0.54 | 0.993 | Ag 86% |
| 7 | 1.29 to 2.25 | 1.28 | 0.44 | 0.993 | Ag 88% |
| 8 | 1.41 to 2.31 | 1.16 | 0.43 | 0.992 | Ag 90% |
| 9 | 1.67 to 2.38 | 1.17 | 0.36 | 0.991 | Ag 90% |
| 10 | 1.75 to 2.46 | 1.31 | 0.48 | 0.990 | Ag 93% |
| 11 | 1.78 to 2.48 | 1.33 | 0.45 | 0.990 | Ag 89% |
| 12 | 1.87 to 2.51 | 1.11 | 0.48 | 0.988 | Ag 79% |
| 13 | 2.10 to 2.60 | 0.98 | 0.40 | 0.987 | Ag 76% |
| 14 | 2.31 to 2.74 | 1.10 | 0.42 | 0.986 | Ag 75% |
| 15 | 2.46 to 2.92 | 1.69 | 0.54 | 0.984 | Ag 86% |
| 16 | 2.55 to 2.95 | 1.80 | 0.49 | 0.984 | Ag 89% |
| 17 | 2.62 to 3.06 | 1.77 | 0.32 | 0.983 | Ag 89% |
| 18 | 2.71 to 3.13 | 1.55 | 0.38 | 0.981 | Ag 79% |
| 19 | 2.89 to 4.30 | 0.68 | 0.77 | 0.976 | O 51% |
| 20 | 2.96 to 4.55 | 0.25 | 0.64 | 0.971 | O 62% |
| 21 | 3.00 to 4.79 | 0.26 | 0.55 | 0.966 | O 66% |
| 22 | 3.06 to 5.03 | 0.32 | 0.50 | 0.961 | O 68% |
| 23 | 3.43 to 5.22 | 0.25 | 0.41 | 0.958 | O 69% |
| 24 | 3.63 to 5.39 | 0.30 | 0.40 | 0.954 | O 69% |
| 25 | 3.98 to 5.88 | 0.73 | 0.56 | 0.945 | O 74% |
| 26 | 4.15 to 5.98 | 0.71 | 0.51 | 0.942 | O 74% |
| 27 | 4.34 to 6.13 | 0.68 | 0.47 | 0.938 | O 73% |
| 28 | 4.52 to 6.71 | 0.67 | 0.28 | 0.928 | O 77% |
| 29 | 4.78 to 6.92 | 0.60 | 0.28 | 0.923 | O 76% |
| 30 | 5.01 to 6.99 | 0.60 | 0.30 | 0.920 | O 76% |
| 31 | 5.72 to 7.12 | 0.68 | 0.26 | 0.916 | O 79% |
| 32 | 5.97 to 7.30 | 0.62 | 0.24 | 0.912 | O 79% |
| 33 | 6.11 to 7.40 | 0.55 | 0.21 | 0.909 | O 79% |
| 34 | 6.57 to 7.74 | 0.57 | 0.27 | 0.897 | O 81% |
| 35 | 6.77 to 7.85 | 0.53 | 0.27 | 0.892 | O 80% |
| 36 | 7.00 to 8.01 | 0.52 | 0.27 | 0.887 | O 80% |
| 37 | 7.56 to 9.23 | 0.91 | 0.11 | 0.861 | O 82% |
| 38 | 7.67 to 9.54 | 0.99 | 0.19 | 0.857 | O 80% |
| 39 | 7.81 to 9.67 | 1.04 | 0.25 | 0.853 | O 81% |
| 40 | 7.97 to 9.81 | 1.05 | 0.18 | 0.845 | O 81% |
| 41 | 8.24 to 10.01 | 0.98 | 0.22 | 0.841 | O 82% |
| 42 | 8.32 to 10.12 | 1.04 | 0.27 | 0.838 | O 83% |
| 43 | 10.54 to 11.13 | 1.06 | 0.19 | 0.785 | O 51% |
| 44 | 10.82 to 11.23 | 1.43 | 0.20 | 0.777 | Li 66% |
| 45 | 10.95 to 11.27 | 1.44 | 0.22 | 0.774 | Li 68% |
| 46 | 11.06 to 11.40 | 1.44 | 0.16 | 0.770 | Li 70% |
| 47 | 11.25 to 11.65 | 1.14 | 0.23 | 0.764 | Li 59% |
| 48 | 11.55 to 12.11 | 0.98 | 0.09 | 0.750 | Li 49% |
| 49 | 12.01 to 12.58 | 0.94 | 0.09 | 0.732 | O 71% |
| 50 | 12.24 to 12.81 | 0.97 | 0.11 | 0.725 | O 75% |
| 51 | 12.44 to 13.01 | 1.11 | 0.16 | 0.718 | O 77% |
| 52 | 12.56 to 13.85 | 0.97 | 0.11 | 0.702 | O 71% |
| 53 | 12.73 to 14.23 | 0.92 | 0.08 | 0.690 | O 64% |
| 54 | 12.87 to 14.57 | 1.14 | 0.07 | 0.681 | O 57% |
| 55 | 13.52 to 14.69 | 1.02 | 0.13 | 0.662 | O 49% |
| 56 | 13.82 to 14.81 | 1.06 | 0.12 | 0.656 | O 50% |
| 57 | 14.00 to 14.91 | 1.05 | 0.12 | 0.651 | O 48% |
| 58 | 14.08 to 15.17 | 1.06 | 0.12 | 0.647 | O 46% |
| 59 | 14.16 to 15.22 | 1.06 | 0.12 | 0.644 | O 44% |
| 60 | 14.26 to 15.33 | 0.97 | 0.10 | 0.639 | O 48% |
| 61 | 14.59 to 15.72 | 0.92 | 0.09 | 0.632 | O 49% |
| 62 | 14.71 to 15.81 | 0.91 | 0.09 | 0.626 | O 51% |
| 63 | 14.78 to 15.90 | 0.90 | 0.08 | 0.622 | O 49% |
| 64 | 14.89 to 16.22 | 0.89 | 0.13 | 0.615 | O 42% |
| 65 | 15.07 to 16.27 | 0.85 | 0.15 | 0.610 | O 42% |
| 66 | 15.11 to 16.37 | 0.88 | 0.17 | 0.606 | Li 35% |
| 67 | 15.19 to 16.44 | 0.97 | 0.18 | 0.602 | Li 39% |
| 68 | 15.31 to 16.52 | 0.95 | 0.18 | 0.599 | O 37% |
| 69 | 15.52 to 16.59 | 0.94 | 0.17 | 0.595 | O 41% |
| 70 | 16.09 to 16.76 | 1.24 | 0.08 | 0.580 | Li 73% |
| 71 | 16.17 to 16.89 | 1.20 | 0.10 | 0.577 | Li 72% |
| 72 | 16.24 to 17.46 | 1.16 | 0.13 | 0.574 | Li 70% |
| 73 | 17.13 to 19.06 | 0.45 | 0.07 | 0.532 | H 56% |
| 74 | 17.16 to 19.20 | 0.45 | 0.06 | 0.528 | H 55% |
| 75 | 17.28 to 19.33 | 0.41 | 0.06 | 0.524 | H 57% |
| 76 | 18.17 to 20.02 | 0.45 | 0.04 | 0.491 | H 53% |
| 77 | 18.20 to 20.21 | 0.46 | 0.04 | 0.487 | H 51% |
| 78 | 18.33 to 20.30 | 0.44 | 0.06 | 0.482 | H 52% |
| 79 | 22.04 to 25.03 | 0.50 | 0.06 | 0.336 | H 92% |
| 80 | 22.13 to 25.12 | 0.50 | 0.06 | 0.333 | H 92% |
| 81 | 22.35 to 25.67 | 0.50 | 0.05 | 0.322 | H 93% |
| 82 | 22.82 to 26.90 | 0.57 | 0.02 | 0.309 | H 93% |
| 83 | 22.87 to 27.00 | 0.57 | 0.02 | 0.307 | H 93% |
| 84 | 23.07 to 27.10 | 0.56 | 0.03 | 0.304 | H 93% |
| 85 | 25.91 to 28.02 | 0.06 | 0.08 | 0.256 | H 95% |
| 86 | 26.04 to 28.10 | 0.06 | 0.03 | 0.254 | H 95% |
| 87 | 26.10 to 28.26 | 0.05 | 0.06 | 0.251 | H 94% |
| 88 | 26.34 to 28.88 | 0.07 | 0.07 | 0.243 | H 93% |
| 89 | 26.43 to 28.92 | 0.10 | 0.05 | 0.241 | H 93% |
| 90 | 26.56 to 29.00 | 0.13 | 0.05 | 0.238 | H 93% |
| 91 | 29.06 to 29.47 | 0.27 | 0.04 | 0.207 | H 96% |
| 92 | 29.28 to 29.93 | 0.28 | 0.04 | 0.203 | H 95% |
| 93 | 29.41 to 30.68 | 0.34 | 0.02 | 0.200 | H 95% |
| 94 | 30.27 to 30.96 | 0.39 | 0.08 | 0.181 | H 94% |
| 95 | 30.39 to 31.12 | 0.41 | 0.02 | 0.179 | H 94% |
| 96 | 30.56 to 31.21 | 0.35 | 0.03 | 0.177 | H 94% |
| 97 | 109.02 to 109.28 | −0.08 | 0.00 | 0.000 | H 94% |
| 98 | 109.05 to 109.43 | −0.08 | 0.00 | 0.000 | H 94% |
| 99 | 109.09 to 109.50 | −0.08 | 0.00 | 0.000 | H 94% |
| 100 | 109.13 to 109.66 | −0.07 | 0.01 | 0.000 | H 94% |
| 101 | 109.32 to 110.00 | −0.09 | 0.01 | 0.000 | H 94% |
| 102 | 109.32 to 110.13 | −0.09 | 0.01 | 0.000 | H 94% |
| 103 | 111.84 to 112.25 | 0.04 | 0.01 | 0.000 | H 94% |
| 104 | 111.85 to 112.31 | 0.04 | 0.01 | 0.000 | H 94% |
| 105 | 112.00 to 112.43 | 0.03 | 0.00 | 0.000 | H 94% |
| 106 | 112.02 to 112.46 | 0.03 | 0.01 | 0.000 | H 94% |
| 107 | 112.03 to 112.48 | 0.03 | 0.01 | 0.000 | H 94% |
| 108 | 112.03 to 112.49 | 0.03 | 0.01 | 0.000 | H 94% |

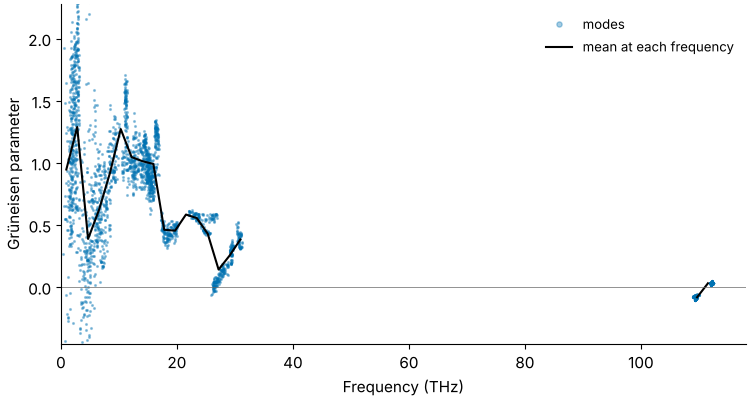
The volume Grüneisen parameters of 2,500 modes of ordering F1-2 picked at random from the mesh, of which 12 lie outside the plot. A positive one softens as the crystal swells. Modes with a negative one hold 3.7% of the heat capacity at 300 K.

#### Expansion to first order

Warming at a fixed cell builds up a thermal pressure, positive in compression, whose slope with temperature is Σ c·γᵢ/V over the modes, where c is a mode's heat capacity. Letting the cell yield turns that into α = S·Σ c·γ/V. At 300 K, Cv = 1.8695 k per atom and V = 9.804 Å³ per atom, so Cv/V = 2.6328 MPa/K.

| Direction | γ, weighted by heat capacity | Thermal pressure's slope (MPa/K) | α (10⁻⁶/K) |
| --- | --- | --- | --- |
| xx | 0.932 | 2.453 | 31.09 |
| yy | 0.975 | 2.567 | 25.73 |
| zz | 0.773 | 2.035 | 5.34 |
| yz | 0.053 | 0.139 | −2.33 |
| xz | −0.011 | −0.028 | −6.17 |
| xy | −0.264 | −0.695 | −28.91 |

The first three add up to a volume coefficient of 62.2×10⁻⁶/K, and the shears are engineering strains. The tensor's principal values are 4.4, 14.6, 43.2×10⁻⁶/K. Zero-point motion alone swells the static cell by 1.67% in volume. The heat capacity at constant pressure adds T·V·α·C·α, which is 0.0369 k per atom at 300 K.

| T (K) | γ = αBV/Cv | α along a (10⁻⁶/K) | along b | along c | α volume | Volume over the static one (%) | Cp (J/(K mol of atoms)) |
| --- | --- | --- | --- | --- | --- | --- | --- |
| 30 | 1.241 | 9.74 | 3.70 | −1.04 | 12.16 | 1.681 | 1.936 |
| 40 | 1.190 | 13.38 | 5.34 | −1.44 | 17.41 | 1.696 | 2.891 |
| 50 | 1.137 | 15.95 | 6.67 | −1.79 | 21.41 | 1.715 | 3.725 |
| 75 | 1.035 | 19.87 | 9.48 | −2.22 | 28.70 | 1.779 | 5.494 |
| 100 | 0.971 | 22.21 | 11.85 | −1.81 | 34.49 | 1.858 | 7.047 |
| 125 | 0.927 | 23.98 | 13.76 | −0.80 | 39.66 | 1.951 | 8.503 |
| 150 | 0.894 | 25.50 | 15.29 | 0.44 | 44.30 | 2.056 | 9.870 |
| 200 | 0.846 | 27.98 | 17.73 | 2.68 | 52.02 | 2.297 | 12.286 |
| 250 | 0.813 | 29.80 | 19.76 | 4.24 | 57.83 | 2.573 | 14.264 |
| 300 | 0.789 | 31.10 | 21.51 | 5.22 | 62.16 | 2.873 | 15.850 |
| 350 | 0.772 | 32.02 | 22.98 | 5.84 | 65.40 | 3.192 | 17.118 |
| 400 | 0.759 | 32.70 | 24.20 | 6.22 | 67.85 | 3.526 | 18.134 |
| 450 | 0.749 | 33.20 | 25.20 | 6.48 | 69.74 | 3.870 | 18.957 |
| 500 | 0.742 | 33.57 | 26.01 | 6.65 | 71.21 | 4.223 | 19.633 |
| 600 | 0.730 | 34.09 | 27.22 | 6.85 | 73.30 | 4.946 | 20.681 |
| 700 | 0.722 | 34.43 | 28.04 | 6.96 | 74.66 | 5.686 | 21.474 |

Under 30 K the mesh is too coarse for the few modes that count. By 800 K the strain from warming has passed 1.7% in the mean or 3% in one direction, and a theory of first order gives no value.

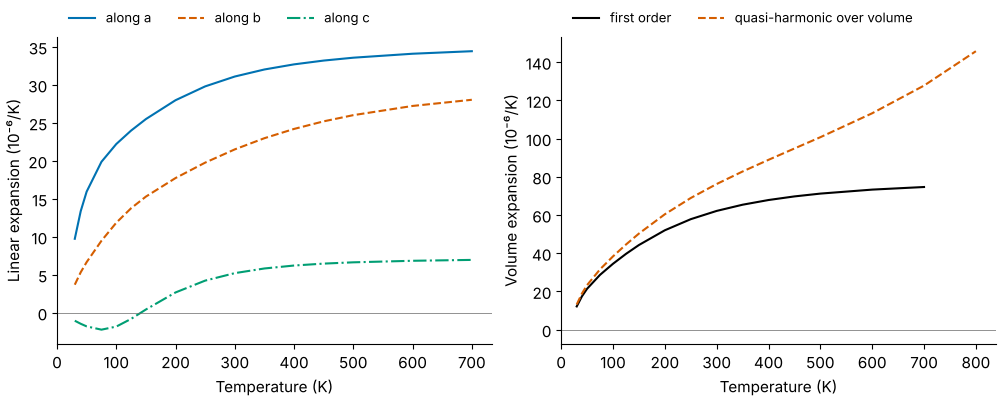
The coefficients of thermal expansion of ordering F1-2, along the conventional cell's axes to first order (left) and of its volume (right). The first-order curves end before the strain from warming passes 1.7% in the mean or 3% in one direction. The quasi-harmonic curve ends where its least free energy leaves the volumes in the fit, or at 1,000 K.

#### The quasi-harmonic approximation over volume

At each of these volumes the cell's shape and the atoms were relaxed in the static potential, and the phonons were calculated again. Energies are in meV per atom, the static one being measured from the static minimum.

| Change (%) | Volume (Å³/atom) | Static energy | Static pressure (GPa) | Lowest mode (THz) | Mean (THz) | Phonons' free energy at 0 K | 300 K | 600 K | 900 K | In the fit |
| --- | --- | --- | --- | --- | --- | --- | --- | --- | --- | --- |
| −3.5 | 9.460 | 1.33 | 1.289 | 0.30 | 23.756 | 147.37 | 120.10 | 44.53 | −62.45 | yes |
| −2.0 | 9.608 | 0.42 | 0.704 | 0.30 | 23.668 | 146.83 | 119.23 | 43.06 | −64.58 | yes |
| −1.0 | 9.706 | 0.10 | 0.346 | 0.29 | 23.614 | 146.49 | 118.68 | 42.13 | −65.93 | yes |
| 0.0 | 9.804 | 0.00 | 0.000 | 0.27 | 23.560 | 146.15 | 118.10 | 41.13 | −67.38 | yes |
| 1.0 | 9.902 | 0.10 | −0.324 | 0.29 | 23.505 | 145.82 | 117.52 | 40.13 | −68.83 | yes |
| 2.0 | 10.000 | 0.39 | −0.628 | 0.27 | 23.450 | 145.47 | 116.92 | 39.09 | −70.34 | yes |
| 3.5 | 10.147 | 1.16 | −1.045 | 0.22 | 23.369 | 144.97 | 116.03 | 37.55 | −72.60 | yes |
| 5.0 | 10.294 | 2.30 | −1.424 | 0.23 | 23.294 | 144.51 | 115.20 | 36.10 | −74.71 | yes |
| 7.0 | 10.490 | 4.32 | −1.869 | 0.17 | 23.187 | 143.84 | 114.00 | 34.00 | −77.78 | yes |
| 9.5 | 10.735 | 7.55 | −2.333 | 0.16 | 23.062 | 143.07 | 112.54 | 31.43 | −81.56 | yes |

The static energy is fitted by a third-order Birch–Murnaghan curve, which gives the calculated pressures within 0.02 GPa, and the phonons' free energy by a parabola, which misses it at 300 K by at most 0.027 meV per atom. Their sum F is least at the equilibrium volume. There B = V·∂²F/∂V², α = (∂s/∂V)/B with s the entropy, and Cp = Cv + T·V·B·α².

| T (K) | Volume (Å³/atom) | B (GPa) | α volume (10⁻⁶/K) | The same to first order | Cp (J/(K mol of atoms)) |
| --- | --- | --- | --- | --- | --- |
| 0 | 9.9728 | 30.8 | 0.0 | 0.0 | 0.000 |
| 50 | 9.9779 | 30.6 | 23.3 | 21.4 | 3.787 |
| 75 | 9.9849 | 30.4 | 31.6 | 28.7 | 5.559 |
| 100 | 9.9935 | 30.2 | 38.4 | 34.5 | 7.124 |
| 125 | 10.0041 | 30.0 | 44.6 | 39.7 | 8.593 |
| 150 | 10.0158 | 29.7 | 50.3 | 44.3 | 9.970 |
| 200 | 10.0436 | 29.1 | 60.4 | 52.0 | 12.399 |
| 250 | 10.0764 | 28.4 | 68.9 | 57.8 | 14.383 |
| 300 | 10.1130 | 27.6 | 76.2 | 62.2 | 15.975 |
| 350 | 10.1532 | 26.9 | 82.8 | 65.4 | 17.252 |
| 400 | 10.1968 | 26.0 | 88.9 | 67.9 | 18.284 |
| 450 | 10.2440 | 25.2 | 94.8 | 69.7 | 19.134 |
| 500 | 10.2940 | 24.3 | 100.7 | 71.2 | 19.848 |
| 600 | 10.4049 | 22.5 | 113.3 | 73.3 | 21.020 |
| 700 | 10.5307 | 20.5 | 127.7 | 74.7 | 22.024 |
| 800 | 10.6751 | 18.4 | 145.7 | none | 23.011 |

By 900 K the least free energy has left the volumes in the fit, and no value is given.

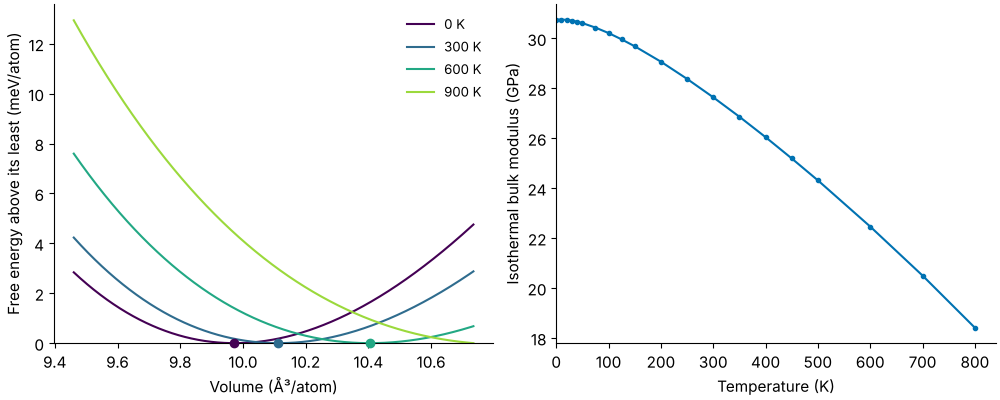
The fitted quasi-harmonic free energy of ordering F1-2 against volume, each curve measured from its own lowest value, with a dot on each minimum that lies inside the range (left). The bulk modulus is the curvature at the minimum (right).

#### Error bars

The first-order calculation was repeated with a supercell of 360 atoms, a mesh of 12×8×2 and strains of ±1.0%. Its lowest mode is 0.34 THz. At 300 K the two runs give the following.

| Run | α along a (10⁻⁶/K) | along b | along c | α volume | γ = αBV/Cv | Static B (GPa) | Cp (J/(K mol of atoms)) | Entropy (J/(K mol of atoms)) |
| --- | --- | --- | --- | --- | --- | --- | --- | --- |
| Main | 31.10 | 21.51 | 5.22 | 62.16 | 0.79 | 33.44 | 15.85 | 18.08 |
| Repeated | 32.87 | 21.39 | 4.73 | 63.16 | 0.80 | 33.48 | 15.86 | 18.09 |

The fit over volume was repeated without an outer volume.

| Fit | B (GPa) | α volume (10⁻⁶/K) |
| --- | --- | --- |
| All volumes | 27.64 | 76.24 |
| Without the smallest | 27.72 | 76.21 |
| Without the largest | 27.71 | 76.38 |

The potential was tested against r²SCAN+rVV10 in a cell of 36 atoms of ordering F1-2, at rest and with every atom moved at random by about 0.06 Å along each axis, one way and then the opposite way. The part of the forces that changes sign is harmonic, and the part that keeps its sign is anharmonic.

| Part | DFT's rms force (eV/Å) | The potential's over DFT's, by least squares | Rms miss |
| --- | --- | --- | --- |
| Harmonic | 2.4480 | 1.01 | 1% |
| Anharmonic | 1.1749 | 1.00 | 1% |

Scaling each set of constants to match DFT gives a further row. The expansion goes as the cubic constants over the square of the harmonic ones, γ as their plain ratio, B as the harmonic ones, and the entropy as −1.5R times their logarithm.

| Value | Source | Arithmetic | Change |
| --- | --- | --- | --- |
| Volume expansion, first order (10⁻⁶/K) | supercell, mesh and strain | 63.16 − 62.16 | 1.00 |
| Volume expansion, first order (10⁻⁶/K) | the two theories | 76.24 − 62.16 | 14.08 |
| Volume expansion, first order (10⁻⁶/K) | the overall force ratio to DFT | 62.16 × (1.01²/1.00 − 1) | 1.25 |
| Volume expansion, quasi-harmonic over volume (10⁻⁶/K) | the two theories | 62.16 − 76.24 | −14.08 |
| Volume expansion, quasi-harmonic over volume (10⁻⁶/K) | the fit's range | 76.38 − 76.24 | 0.14 |
| Volume expansion, quasi-harmonic over volume (10⁻⁶/K) | the overall force ratio to DFT | 76.24 × (1.01²/1.00 − 1) | 1.53 |
| Grüneisen parameter, αBV/Cv | supercell, mesh and strain | 0.80 − 0.79 | 0.01 |
| Grüneisen parameter, αBV/Cv | the two theories | 14.08 × 0.0127, which is BV/Cv in 10⁶ K | 0.18 |
| Grüneisen parameter, αBV/Cv | the overall force ratio to DFT | 0.79 × (1.01/1.00 − 1) | 0.01 |
| Cp (J/(K mol of atoms)) | supercell, mesh and strain | 15.86 − 15.85 | 0.01 |
| Cp (J/(K mol of atoms)) | the expansion's bar | 2 × 14.17/62.16 × 0.31, which is Cp − Cv | 0.14 |
| Vibrational entropy (J/(K mol of atoms)) | supercell, mesh and strain | 18.09 − 18.08 | 0.01 |
| Vibrational entropy (J/(K mol of atoms)) | the overall force ratio to DFT | 1.5R × ln 1.01 | 0.12 |
| Static bulk modulus (GPa) | supercell, mesh and strain | 33.48 − 33.44 | 0.04 |
| Static bulk modulus (GPa) | the overall force ratio to DFT | 33.44 × (1/1.01 − 1) | −0.33 |
| Bulk modulus, quasi-harmonic over volume (GPa) | the fit's range | 27.72 − 27.64 | 0.08 |
| Bulk modulus, quasi-harmonic over volume (GPa) | the overall force ratio to DFT | 27.64 × (1/1.01 − 1) | −0.27 |

A value's bar is the root of the sum of the squares of its changes, and at least one in the last place that is printed.

### Ordering F1-81

The ordering (P1, 36 atoms) was taken from DFT and relaxed again in the learned potential, since phonons need a structure at rest in the forces that are used. Its volume went from 9.619 to 9.868 Å³ per atom, a change of 2.6%, and the furthest that an atom moved within the cell was 0.109 Å. The conventional cell is then a = 3.148, b = 5.694 and c = 20.113 Å, with α = 90.0°, β = 89.9° and γ = 80.1°.

The force constants come from moving each of the 36 atoms of the primitive cell by ±0.02 Å along three axes, in a supercell of 648 atoms. On a mesh of 18×10×2 wave vectors, which avoids Γ, the frequencies reach 112.34 THz and average 23.56 THz. The lowest is 0.29 THz, so none is imaginary.

The mesh's modes are spread as follows, per atom of the crystal. Each mode is divided among the elements by their shares of its kinetic energy.

| Frequency (THz) | All | Ag | H | Li | O |
| --- | --- | --- | --- | --- | --- |
| 0.00 to 3.75 | 0.5488 | 0.4438 | 0.0062 | 0.0125 | 0.0862 |
| 3.75 to 7.49 | 0.4142 | 0.0189 | 0.0294 | 0.0535 | 0.3124 |
| 7.49 to 11.24 | 0.3202 | 0.0038 | 0.0150 | 0.1004 | 0.2010 |
| 11.24 to 14.98 | 0.3957 | 0.0206 | 0.0236 | 0.1209 | 0.2305 |
| 14.98 to 18.73 | 0.4236 | 0.0122 | 0.1057 | 0.1832 | 0.1225 |
| 18.73 to 22.47 | 0.0750 | 0.0002 | 0.0478 | 0.0200 | 0.0070 |
| 22.47 to 26.22 | 0.1420 | 0.0001 | 0.1316 | 0.0040 | 0.0062 |
| 26.22 to 29.96 | 0.2613 | 0.0003 | 0.2461 | 0.0042 | 0.0106 |
| 29.96 to 33.71 | 0.0860 | 0.0001 | 0.0807 | 0.0011 | 0.0041 |
| 108.61 to 112.36 | 0.3333 | 0.0000 | 0.3138 | 0.0000 | 0.0195 |

#### Heat capacity and entropy

With x = hν/kT, a mode adds k·x²eˣ/(eˣ − 1)² to the heat capacity, k[x/(eˣ − 1) − ln(1 − e⁻ˣ)] to the entropy, and hν/2 + kT ln(1 − e⁻ˣ) to the free energy. These are averaged over the mesh, and given per atom. The mean square frequency is 1572.76 THz², which corresponds to a Debye temperature of (h/k)·√(5⟨ν²⟩/3) = 2457 K.

| T (K) | Free energy (meV) | Energy (meV) | Entropy (k) | Cv (k) | Cv (J/(g K)) |
| --- | --- | --- | --- | --- | --- |
| 0 | 146.18 | 146.18 | 0.0000 | 0.0000 | 0.0000 |
| 30 | 146.11 | 146.38 | 0.1041 | 0.2324 | 0.0779 |
| 40 | 145.98 | 146.63 | 0.1869 | 0.3467 | 0.1162 |
| 50 | 145.78 | 146.97 | 0.2753 | 0.4466 | 0.1497 |
| 75 | 144.95 | 148.17 | 0.4977 | 0.6583 | 0.2207 |
| 100 | 143.65 | 149.79 | 0.7128 | 0.8435 | 0.2828 |
| 125 | 141.89 | 151.79 | 0.9198 | 1.0161 | 0.3406 |
| 150 | 139.69 | 154.16 | 1.1195 | 1.1772 | 0.3946 |
| 200 | 134.04 | 159.86 | 1.4982 | 1.4597 | 0.4893 |
| 250 | 126.82 | 166.66 | 1.8494 | 1.6879 | 0.5658 |
| 300 | 118.14 | 174.33 | 2.1737 | 1.8684 | 0.6263 |
| 350 | 108.12 | 182.70 | 2.4728 | 2.0100 | 0.6738 |
| 400 | 96.86 | 191.61 | 2.7488 | 2.1212 | 0.7111 |
| 450 | 84.46 | 200.95 | 3.0039 | 2.2090 | 0.7405 |
| 500 | 71.01 | 210.62 | 3.2404 | 2.2792 | 0.7640 |
| 600 | 41.21 | 230.74 | 3.6657 | 2.3830 | 0.7988 |
| 700 | 7.98 | 251.61 | 4.0389 | 2.4565 | 0.8235 |
| 800 | −28.28 | 273.03 | 4.3707 | 2.5130 | 0.8424 |
| 900 | −67.26 | 294.89 | 4.6695 | 2.5593 | 0.8579 |
| 1000 | −108.68 | 317.12 | 4.9412 | 2.5991 | 0.8713 |

#### Stiffness

The cell was strained by ±0.6% in each of the six Voigt directions, with shears as engineering strains, and its atoms were relaxed each time. x, y and z are the Cartesian axes in which the conventional cell's unit vectors are a = (−0.995, 0.090, 0.033), b = (−0.083, 0.997, −0.001), c = (−0.035, −0.004, −0.999). Stresses are in GPa, and positive in tension.

| Strain | xx | yy | zz | yz | xz | xy | Energy (meV/atom) | Largest shift (Å) |
| --- | --- | --- | --- | --- | --- | --- | --- | --- |
| +xx | 0.338 | 0.119 | 0.146 | −0.028 | 0.002 | −0.001 | 0.063 | 0.011 |
| −xx | −0.358 | −0.123 | −0.150 | 0.029 | −0.004 | 0.003 | 0.065 | 0.010 |
| +yy | 0.116 | 0.340 | 0.130 | 0.001 | 0.001 | 0.065 | 0.063 | 0.011 |
| −yy | −0.125 | −0.361 | −0.134 | −0.001 | −0.002 | −0.071 | 0.066 | 0.011 |
| +zz | 0.143 | 0.129 | 0.749 | −0.003 | 0.037 | 0.006 | 0.139 | 0.024 |
| −zz | −0.152 | −0.135 | −0.782 | 0.002 | −0.041 | −0.005 | 0.144 | 0.025 |
| +yz | −0.028 | 0.001 | −0.001 | 0.079 | 0.016 | 0.004 | 0.015 | 0.007 |
| −yz | 0.029 | −0.001 | 0.003 | −0.079 | −0.016 | −0.004 | 0.015 | 0.007 |
| +xz | 0.003 | 0.002 | 0.040 | 0.016 | 0.069 | −0.011 | 0.013 | 0.009 |
| −xz | −0.003 | −0.002 | −0.041 | −0.016 | −0.069 | 0.011 | 0.014 | 0.008 |
| +xy | −0.002 | 0.067 | 0.006 | 0.004 | −0.011 | 0.072 | 0.014 | 0.009 |
| −xy | 0.002 | −0.070 | −0.004 | −0.004 | 0.010 | −0.070 | 0.014 | 0.010 |

Each column of the stiffness is the difference between two such stresses over 0.012. So C₁₁ = (0.338 − (−0.358))/0.012 = 58.0 GPa. Making the matrix symmetric and giving it the relaxed structure's symmetry changes no entry by more than 0.2 GPa.

| C (GPa) | xx | yy | zz | yz | xz | xy |
| --- | --- | --- | --- | --- | --- | --- |
| xx | 58.0 | 20.1 | 24.6 | −4.8 | 0.5 | −0.4 |
| yy | 20.1 | 58.4 | 22.0 | 0.2 | 0.3 | 11.4 |
| zz | 24.6 | 22.0 | 127.6 | −0.4 | 6.6 | 0.8 |
| yz | −4.8 | 0.2 | −0.4 | 13.1 | 2.7 | 0.7 |
| xz | 0.5 | 0.3 | 6.6 | 2.7 | 11.5 | −1.8 |
| xy | −0.4 | 11.4 | 0.8 | 0.7 | −1.8 | 11.8 |

Its least eigenvalue is 7.4 GPa, so it resists every strain. Its inverse is the compliance S, and one over the sum of S's upper left nine entries is the static bulk modulus under even pressure, 33.7 GPa.

#### Grüneisen parameters

The force constants were calculated again in each of the twelve strained cells. A mode with eigenvector e and angular frequency ω then has γᵢ = −⟨e|∂D/∂εᵢ|e⟩/(2ω²) = −∂ln ω/∂εᵢ, where D is the dynamical matrix, and its volume parameter is the mean of γ along x, y and z. The optical modes at Γ are these. Modes within 0.005 THz share their mean. No separate long-range electric term is added to the phonons, so the splitting of longitudinal from transverse optical modes is missing at Γ and rough near it.

| Mode | THz | Mostly | γ xx | γ yy | γ zz | γ volume |
| --- | --- | --- | --- | --- | --- | --- |
| 4 | 0.84 | Ag 63% | 0.23 | −1.18 | −2.11 | −1.02 |
| 5 | 0.84 | Ag 63% | 0.05 | −0.99 | −2.56 | −1.17 |
| 6 | 0.99 | Ag 69% | 0.07 | 0.13 | −1.66 | −0.49 |
| 7 | 1.02 | Ag 69% | −0.11 | 0.34 | −0.82 | −0.20 |
| 8 | 1.35 | Ag 94% | 0.38 | 0.43 | −0.09 | 0.24 |
| 9 | 1.64 | Ag 93% | −0.62 | 1.62 | −0.52 | 0.16 |
| 10 | 1.78 | Ag 97% | −0.33 | 1.20 | 0.02 | 0.30 |
| 11 | 1.97 | Ag 55% | −0.29 | 0.15 | 0.57 | 0.15 |
| 12 | 2.12 | O 45% | −0.10 | 0.05 | 0.64 | 0.20 |
| 13 | 2.20 | Ag 45% | 0.26 | −0.20 | 0.88 | 0.31 |
| 14 | 2.22 | O 47% | 0.32 | −0.51 | 0.96 | 0.26 |
| 15 | 2.49 | Ag 46% | 0.08 | 0.21 | 0.44 | 0.24 |
| 16 | 2.53 | O 50% | −0.17 | 0.09 | −0.27 | −0.12 |
| 17 | 2.63 | Ag 72% | 0.46 | 0.62 | 2.69 | 1.25 |
| 18 | 2.78 | Ag 81% | 0.57 | 1.05 | 2.77 | 1.46 |
| 19 | 2.95 | Ag 78% | 0.50 | 1.11 | 2.11 | 1.24 |
| 20 | 2.97 | Ag 96% | 1.17 | 4.58 | 0.90 | 2.22 |
| 21 | 2.99 | Ag 96% | 1.23 | 4.35 | 1.10 | 2.23 |
| 22 | 3.09 | Ag 95% | 1.00 | 4.14 | 0.83 | 1.99 |
| 23 | 3.62 | O 54% | −0.52 | −0.44 | 0.02 | −0.31 |
| 24 | 3.81 | O 54% | −0.36 | −0.23 | −0.14 | −0.24 |
| 25 | 3.87 | O 70% | −0.06 | 0.67 | 0.64 | 0.41 |
| 26 | 4.10 | O 74% | −0.37 | 0.01 | 0.35 | −0.01 |
| 27 | 4.17 | O 69% | −0.27 | 0.39 | 0.21 | 0.11 |
| 28 | 4.51 | O 67% | −0.33 | 0.65 | 0.37 | 0.23 |
| 29 | 4.74 | O 69% | −0.20 | −0.16 | 0.39 | 0.01 |
| 30 | 4.89 | O 70% | −0.25 | −0.58 | 0.49 | −0.11 |
| 31 | 5.68 | O 87% | −0.53 | 0.52 | 0.20 | 0.06 |
| 32 | 5.72 | O 86% | −0.31 | 0.34 | 0.85 | 0.29 |
| 33 | 6.12 | O 86% | −0.36 | 0.56 | 0.84 | 0.35 |
| 34 | 6.99 | O 89% | −0.40 | 0.38 | 0.76 | 0.25 |
| 35 | 7.05 | O 89% | −0.54 | 0.51 | 0.87 | 0.28 |
| 36 | 7.45 | O 88% | −0.57 | 0.41 | 0.87 | 0.24 |
| 37 | 8.33 | O 82% | 0.82 | 2.14 | 0.31 | 1.09 |
| 38 | 8.52 | O 86% | 1.04 | 2.74 | 0.41 | 1.40 |
| 39 | 8.59 | O 88% | 1.15 | 3.14 | 0.33 | 1.54 |
| 40 | 9.01 | O 82% | 0.80 | 2.09 | 0.48 | 1.12 |
| 41 | 9.08 | O 86% | 0.98 | 2.65 | 0.35 | 1.33 |
| 42 | 9.21 | O 83% | 0.85 | 2.63 | 0.38 | 1.29 |
| 43 | 10.82 | Li 65% | 0.77 | 1.49 | 2.52 | 1.59 |
| 44 | 10.88 | Li 58% | 0.65 | 0.69 | 2.72 | 1.36 |
| 45 | 10.94 | Li 53% | 0.44 | 0.65 | 1.54 | 0.88 |
| 46 | 11.03 | Li 76% | 0.67 | 1.18 | 2.81 | 1.55 |
| 47 | 11.19 | Li 68% | 0.46 | 0.87 | 2.10 | 1.14 |
| 48 | 12.13 | Li 55% | 0.47 | 0.27 | 1.71 | 0.82 |
| 49 | 12.14 | O 77% | 0.37 | 0.00 | 2.51 | 0.96 |
| 50 | 12.51 | O 84% | 0.41 | 0.03 | 2.12 | 0.86 |
| 51 | 12.71 | O 74% | 0.55 | 0.13 | 2.46 | 1.04 |
| 52 | 13.80 | O 67% | 0.57 | 0.40 | 1.92 | 0.97 |
| 53 | 14.12 | O 59% | 0.60 | 0.22 | 1.91 | 0.91 |
| 54 | 14.28 | Li 58% | 0.95 | 0.55 | 1.14 | 0.88 |
| 55 | 14.45 | O 52% | 0.66 | 0.45 | 2.22 | 1.11 |
| 56 | 14.73 | Li 71% | 1.02 | 0.67 | 1.19 | 0.96 |
| 57 | 14.77 | O 58% | 0.64 | 0.32 | 1.63 | 0.86 |
| 58 | 14.88 | Li 52% | 1.15 | 0.55 | 1.42 | 1.04 |
| 59 | 14.95 | O 63% | 0.36 | 0.10 | 1.70 | 0.72 |
| 60 | 15.17 | O 44% | 1.01 | 0.46 | 1.74 | 1.07 |
| 61 | 15.25 | O 57% | 0.74 | 0.34 | 1.88 | 0.99 |
| 62 | 15.47 | Li 39% | 0.90 | 0.63 | 1.05 | 0.86 |
| 63 | 15.80 | O 42% | 1.04 | 0.56 | 1.13 | 0.91 |
| 64 | 15.98 | O 51% | 0.97 | 0.42 | 1.19 | 0.86 |
| 65 | 16.13 | Li 42% | 1.16 | 0.51 | 1.23 | 0.97 |
| 66 | 16.30 | Li 61% | 1.61 | 0.92 | 1.33 | 1.29 |
| 67 | 16.40 | Li 58% | 1.47 | 0.88 | 1.30 | 1.22 |
| 68 | 16.60 | Li 65% | 1.41 | 0.93 | 1.31 | 1.21 |
| 69 | 16.67 | Li 71% | 1.49 | 0.99 | 1.42 | 1.30 |
| 70 | 16.80 | Li 60% | 1.29 | 0.80 | 1.16 | 1.08 |
| 71 | 17.27 | O 45% | 0.54 | 0.32 | 1.08 | 0.64 |
| 72 | 17.34 | Li 40% | 0.78 | 0.72 | 1.27 | 0.92 |
| 73 | 17.62 | Li 43% | 0.76 | 0.82 | 0.93 | 0.84 |
| 74 | 17.89 | H 67% | 0.57 | 0.28 | 0.46 | 0.44 |
| 75 | 18.07 | H 66% | 0.55 | 0.09 | 0.68 | 0.44 |
| 76 | 19.16 | H 63% | 0.55 | 0.32 | 0.13 | 0.33 |
| 77 | 19.73 | H 70% | 0.43 | 0.37 | 0.40 | 0.40 |
| 78 | 19.78 | H 70% | 0.34 | 0.37 | 0.39 | 0.37 |
| 79 | 21.76 | H 94% | −0.33 | 2.41 | −0.49 | 0.53 |
| 80 | 21.86 | H 93% | −0.33 | 2.38 | −0.50 | 0.51 |
| 81 | 22.14 | H 94% | −0.28 | 2.02 | −0.52 | 0.41 |
| 82 | 22.69 | H 92% | −0.39 | 1.97 | 0.05 | 0.54 |
| 83 | 22.75 | H 91% | −0.35 | 2.00 | 0.02 | 0.56 |
| 84 | 22.86 | H 95% | −0.40 | 1.99 | −0.13 | 0.49 |
| 85 | 26.31 | H 94% | 0.22 | −0.17 | −0.19 | −0.05 |
| 86 | 26.42 | H 94% | 0.36 | −0.11 | −0.01 | 0.08 |
| 87 | 26.57 | H 94% | 0.27 | −0.08 | 0.07 | 0.09 |
| 88 | 26.74 | H 94% | 0.33 | −0.06 | 0.16 | 0.14 |
| 89 | 26.89 | H 94% | 0.29 | −0.01 | 0.14 | 0.14 |
| 90 | 26.98 | H 92% | 0.14 | −0.09 | 0.05 | 0.03 |
| 91 | 29.08 | H 96% | 0.14 | 1.10 | −0.36 | 0.29 |
| 92 | 30.28 | H 92% | 0.17 | 0.75 | −0.11 | 0.27 |
| 93 | 30.45 | H 92% | 0.23 | 0.84 | −0.06 | 0.34 |
| 94 | 30.83 | H 94% | 0.16 | 0.96 | −0.16 | 0.32 |
| 95 | 30.98 | H 93% | 0.15 | 0.98 | −0.22 | 0.31 |
| 96 | 31.02 | H 93% | 0.20 | 0.99 | −0.10 | 0.36 |
| 97 | 109.26 | H 94% | 0.04 | −0.39 | 0.16 | −0.06 |
| 98 | 109.38 | H 94% | 0.03 | −0.40 | 0.14 | −0.07 |
| 99 | 109.44 | H 94% | 0.03 | −0.38 | 0.15 | −0.07 |
| 100 | 109.47 | H 94% | 0.04 | −0.39 | 0.14 | −0.07 |
| 101 | 109.67 | H 94% | 0.03 | −0.39 | 0.11 | −0.08 |
| 102 | 109.77 | H 94% | 0.01 | −0.40 | 0.12 | −0.09 |
| 103 | 111.39 | H 94% | −0.10 | 0.02 | 0.07 | 0.00 |
| 104 | 111.65 | H 94% | −0.09 | 0.06 | 0.07 | 0.01 |
| 105 | 111.72 | H 94% | −0.07 | 0.05 | 0.11 | 0.03 |
| 106 | 111.73 | H 94% | −0.06 | 0.05 | 0.12 | 0.04 |
| 107 | 111.79 | H 94% | −0.07 | 0.06 | 0.09 | 0.03 |
| 108 | 111.89 | H 94% | −0.09 | 0.05 | 0.08 | 0.02 |

Over the whole mesh, with the branches numbered by frequency at each wave vector:

| Branch | Range (THz) | Mean γ | Its standard deviation | Heat capacity at 300 K (k) | Mostly |
| --- | --- | --- | --- | --- | --- |
| 1 | 0.29 to 1.74 | 0.70 | 0.66 | 0.997 | Ag 84% |
| 2 | 0.35 to 1.79 | 0.88 | 0.54 | 0.996 | Ag 83% |
| 3 | 0.60 to 1.84 | 0.81 | 0.48 | 0.995 | Ag 83% |
| 4 | 0.75 to 1.92 | 0.97 | 0.45 | 0.995 | Ag 86% |
| 5 | 0.79 to 1.99 | 1.25 | 0.42 | 0.994 | Ag 85% |
| 6 | 1.10 to 2.07 | 1.22 | 0.52 | 0.993 | Ag 87% |
| 7 | 1.28 to 2.25 | 1.32 | 0.41 | 0.992 | Ag 89% |
| 8 | 1.37 to 2.31 | 1.25 | 0.46 | 0.992 | Ag 91% |
| 9 | 1.66 to 2.34 | 1.24 | 0.39 | 0.991 | Ag 90% |
| 10 | 1.74 to 2.44 | 1.30 | 0.46 | 0.990 | Ag 92% |
| 11 | 1.78 to 2.48 | 1.28 | 0.37 | 0.990 | Ag 88% |
| 12 | 1.86 to 2.50 | 1.12 | 0.48 | 0.988 | Ag 79% |
| 13 | 2.06 to 2.63 | 1.04 | 0.38 | 0.987 | Ag 77% |
| 14 | 2.35 to 2.72 | 1.17 | 0.38 | 0.986 | Ag 78% |
| 15 | 2.44 to 2.89 | 1.62 | 0.54 | 0.984 | Ag 85% |
| 16 | 2.56 to 2.93 | 1.71 | 0.45 | 0.984 | Ag 88% |
| 17 | 2.63 to 3.05 | 1.66 | 0.32 | 0.983 | Ag 87% |
| 18 | 2.73 to 3.16 | 1.57 | 0.36 | 0.981 | Ag 79% |
| 19 | 2.86 to 4.20 | 0.76 | 0.70 | 0.976 | O 52% |
| 20 | 2.97 to 4.49 | 0.40 | 0.57 | 0.971 | O 63% |
| 21 | 3.01 to 4.76 | 0.45 | 0.49 | 0.965 | O 67% |
| 22 | 3.09 to 5.01 | 0.49 | 0.47 | 0.961 | O 68% |
| 23 | 3.41 to 5.16 | 0.40 | 0.38 | 0.957 | O 70% |
| 24 | 3.60 to 5.36 | 0.46 | 0.35 | 0.953 | O 71% |
| 25 | 3.96 to 5.80 | 0.70 | 0.48 | 0.946 | O 75% |
| 26 | 4.13 to 5.96 | 0.71 | 0.49 | 0.942 | O 74% |
| 27 | 4.29 to 6.16 | 0.67 | 0.41 | 0.938 | O 74% |
| 28 | 4.49 to 6.60 | 0.65 | 0.25 | 0.930 | O 76% |
| 29 | 4.67 to 6.76 | 0.66 | 0.26 | 0.926 | O 76% |
| 30 | 4.92 to 6.95 | 0.57 | 0.24 | 0.922 | O 76% |
| 31 | 5.65 to 7.08 | 0.63 | 0.32 | 0.917 | O 77% |
| 32 | 5.72 to 7.22 | 0.63 | 0.27 | 0.914 | O 78% |
| 33 | 6.08 to 7.40 | 0.67 | 0.21 | 0.908 | O 79% |
| 34 | 6.60 to 7.82 | 0.61 | 0.22 | 0.896 | O 81% |
| 35 | 6.82 to 7.94 | 0.59 | 0.21 | 0.891 | O 80% |
| 36 | 7.06 to 8.39 | 0.69 | 0.27 | 0.882 | O 82% |
| 37 | 7.50 to 9.21 | 0.89 | 0.13 | 0.862 | O 82% |
| 38 | 7.56 to 9.46 | 0.95 | 0.18 | 0.858 | O 80% |
| 39 | 7.76 to 9.53 | 1.04 | 0.26 | 0.853 | O 82% |
| 40 | 7.93 to 9.69 | 0.95 | 0.15 | 0.847 | O 80% |
| 41 | 8.23 to 9.83 | 1.03 | 0.26 | 0.843 | O 81% |
| 42 | 8.28 to 10.07 | 1.05 | 0.23 | 0.838 | O 81% |
| 43 | 10.55 to 10.98 | 1.28 | 0.30 | 0.786 | Li 58% |
| 44 | 10.72 to 11.02 | 1.66 | 0.06 | 0.782 | Li 72% |
| 45 | 10.82 to 11.14 | 1.59 | 0.08 | 0.779 | Li 73% |
| 46 | 10.96 to 11.34 | 1.29 | 0.29 | 0.775 | Li 60% |
| 47 | 11.08 to 11.58 | 0.96 | 0.18 | 0.766 | Li 50% |
| 48 | 11.49 to 12.09 | 0.91 | 0.08 | 0.753 | Li 49% |
| 49 | 12.01 to 12.52 | 0.92 | 0.11 | 0.731 | O 74% |
| 50 | 12.30 to 12.79 | 1.02 | 0.17 | 0.724 | O 75% |
| 51 | 12.45 to 13.01 | 1.08 | 0.12 | 0.718 | O 79% |
| 52 | 12.60 to 13.89 | 1.01 | 0.12 | 0.702 | O 69% |
| 53 | 12.68 to 14.27 | 0.91 | 0.09 | 0.690 | O 65% |
| 54 | 12.75 to 14.49 | 1.04 | 0.07 | 0.684 | O 56% |
| 55 | 13.64 to 14.65 | 1.03 | 0.12 | 0.663 | O 49% |
| 56 | 14.04 to 14.75 | 1.05 | 0.14 | 0.657 | O 51% |
| 57 | 14.11 to 14.91 | 1.08 | 0.15 | 0.651 | O 50% |
| 58 | 14.21 to 15.08 | 1.09 | 0.16 | 0.647 | O 48% |
| 59 | 14.33 to 15.22 | 1.07 | 0.12 | 0.643 | O 46% |
| 60 | 14.49 to 15.31 | 0.94 | 0.10 | 0.637 | O 51% |
| 61 | 14.70 to 15.53 | 0.90 | 0.07 | 0.632 | O 56% |
| 62 | 14.75 to 15.75 | 0.88 | 0.07 | 0.627 | O 53% |
| 63 | 14.96 to 15.85 | 0.89 | 0.09 | 0.621 | O 50% |
| 64 | 15.06 to 16.05 | 0.88 | 0.11 | 0.613 | O 40% |
| 65 | 15.17 to 16.29 | 0.83 | 0.12 | 0.608 | O 36% |
| 66 | 15.23 to 16.36 | 0.83 | 0.12 | 0.604 | O 36% |
| 67 | 15.38 to 16.47 | 0.92 | 0.18 | 0.598 | Li 40% |
| 68 | 15.56 to 16.62 | 0.91 | 0.18 | 0.594 | O 37% |
| 69 | 15.89 to 16.71 | 1.06 | 0.13 | 0.588 | Li 53% |
| 70 | 16.12 to 16.85 | 1.17 | 0.09 | 0.579 | Li 71% |
| 71 | 16.19 to 17.02 | 1.14 | 0.08 | 0.575 | Li 68% |
| 72 | 16.29 to 17.41 | 1.10 | 0.11 | 0.568 | Li 60% |
| 73 | 17.40 to 18.01 | 0.48 | 0.13 | 0.535 | H 48% |
| 74 | 17.45 to 18.87 | 0.42 | 0.06 | 0.527 | H 53% |
| 75 | 17.95 to 19.10 | 0.45 | 0.06 | 0.513 | H 54% |
| 76 | 18.29 to 19.34 | 0.41 | 0.05 | 0.495 | H 52% |
| 77 | 18.32 to 19.87 | 0.43 | 0.05 | 0.487 | H 52% |
| 78 | 19.09 to 20.13 | 0.41 | 0.08 | 0.466 | H 60% |
| 79 | 21.86 to 24.99 | 0.43 | 0.05 | 0.338 | H 92% |
| 80 | 21.94 to 25.23 | 0.48 | 0.03 | 0.334 | H 93% |
| 81 | 22.20 to 25.73 | 0.42 | 0.02 | 0.325 | H 93% |
| 82 | 22.65 to 26.59 | 0.51 | 0.03 | 0.315 | H 92% |
| 83 | 22.70 to 26.84 | 0.54 | 0.03 | 0.312 | H 93% |
| 84 | 22.90 to 26.96 | 0.51 | 0.02 | 0.306 | H 93% |
| 85 | 26.09 to 28.13 | 0.11 | 0.08 | 0.253 | H 95% |
| 86 | 26.14 to 28.39 | 0.09 | 0.07 | 0.249 | H 95% |
| 87 | 26.34 to 28.42 | 0.15 | 0.06 | 0.247 | H 94% |
| 88 | 26.59 to 29.03 | 0.18 | 0.03 | 0.238 | H 93% |
| 89 | 26.84 to 29.12 | 0.22 | 0.04 | 0.234 | H 94% |
| 90 | 26.89 to 29.25 | 0.14 | 0.08 | 0.231 | H 93% |
| 91 | 29.00 to 29.44 | 0.26 | 0.03 | 0.208 | H 95% |
| 92 | 29.23 to 29.89 | 0.28 | 0.02 | 0.204 | H 94% |
| 93 | 29.54 to 30.67 | 0.34 | 0.01 | 0.197 | H 94% |
| 94 | 30.14 to 30.87 | 0.33 | 0.04 | 0.183 | H 94% |
| 95 | 30.28 to 31.07 | 0.39 | 0.03 | 0.180 | H 94% |
| 96 | 30.42 to 31.14 | 0.36 | 0.03 | 0.179 | H 94% |
| 97 | 109.06 to 109.40 | −0.06 | 0.00 | 0.000 | H 94% |
| 98 | 109.19 to 109.55 | −0.07 | 0.00 | 0.000 | H 94% |
| 99 | 109.21 to 109.63 | −0.07 | 0.00 | 0.000 | H 94% |
| 100 | 109.24 to 109.79 | −0.07 | 0.01 | 0.000 | H 94% |
| 101 | 109.40 to 110.14 | −0.08 | 0.01 | 0.000 | H 94% |
| 102 | 109.52 to 110.29 | −0.09 | 0.01 | 0.000 | H 94% |
| 103 | 111.39 to 111.74 | 0.01 | 0.01 | 0.000 | H 94% |
| 104 | 111.65 to 112.09 | 0.02 | 0.01 | 0.000 | H 94% |
| 105 | 111.72 to 112.13 | 0.04 | 0.01 | 0.000 | H 94% |
| 106 | 111.73 to 112.18 | 0.04 | 0.01 | 0.000 | H 94% |
| 107 | 111.79 to 112.24 | 0.03 | 0.01 | 0.000 | H 94% |
| 108 | 111.89 to 112.34 | 0.03 | 0.01 | 0.000 | H 94% |

#### Expansion to first order

Warming at a fixed cell builds up a thermal pressure, positive in compression, whose slope with temperature is Σ c·γᵢ/V over the modes, where c is a mode's heat capacity. Letting the cell yield turns that into α = S·Σ c·γ/V. At 300 K, Cv = 1.8684 k per atom and V = 9.868 Å³ per atom, so Cv/V = 2.6143 MPa/K.

| Direction | γ, weighted by heat capacity | Thermal pressure's slope (MPa/K) | α (10⁻⁶/K) |
| --- | --- | --- | --- |
| xx | 1.018 | 2.661 | 36.50 |
| yy | 0.931 | 2.435 | 22.00 |
| zz | 0.765 | 1.999 | 4.49 |
| yz | −0.053 | −0.138 | 0.39 |
| xz | 0.016 | 0.041 | 3.28 |
| xy | 0.216 | 0.566 | 27.84 |

The first three add up to a volume coefficient of 63.0×10⁻⁶/K, and the shears are engineering strains. The tensor's principal values are 4.4, 13.6, 45.0×10⁻⁶/K. Zero-point motion alone swells the static cell by 1.71% in volume. The heat capacity at constant pressure adds T·V·α·C·α, which is 0.0376 k per atom at 300 K.

| T (K) | γ = αBV/Cv | α along a (10⁻⁶/K) | along b | along c | α volume | Volume over the static one (%) | Cp (J/(K mol of atoms)) |
| --- | --- | --- | --- | --- | --- | --- | --- |
| 30 | 1.188 | 10.19 | 2.59 | −1.07 | 11.46 | 1.723 | 1.933 |
| 40 | 1.162 | 14.01 | 4.08 | −1.49 | 16.71 | 1.738 | 2.886 |
| 50 | 1.123 | 16.78 | 5.36 | −1.88 | 20.81 | 1.757 | 3.719 |
| 75 | 1.040 | 21.18 | 8.09 | −2.43 | 28.40 | 1.819 | 5.491 |
| 100 | 0.984 | 23.88 | 10.39 | −2.12 | 34.44 | 1.897 | 7.048 |
| 125 | 0.944 | 25.91 | 12.25 | −1.17 | 39.80 | 1.990 | 8.504 |
| 150 | 0.914 | 27.61 | 13.76 | 0.02 | 44.62 | 2.096 | 9.869 |
| 200 | 0.868 | 30.35 | 16.17 | 2.18 | 52.58 | 2.340 | 12.283 |
| 250 | 0.836 | 32.33 | 18.14 | 3.69 | 58.55 | 2.618 | 14.260 |
| 300 | 0.813 | 33.75 | 19.81 | 4.65 | 62.99 | 2.923 | 15.848 |
| 350 | 0.795 | 34.76 | 21.19 | 5.25 | 66.30 | 3.246 | 17.117 |
| 400 | 0.782 | 35.50 | 22.32 | 5.63 | 68.80 | 3.584 | 18.136 |
| 450 | 0.772 | 36.05 | 23.25 | 5.88 | 70.72 | 3.933 | 18.962 |
| 500 | 0.764 | 36.46 | 24.00 | 6.05 | 72.21 | 4.291 | 19.640 |
| 600 | 0.752 | 37.04 | 25.10 | 6.26 | 74.33 | 5.024 | 20.693 |
| 700 | 0.743 | 37.41 | 25.84 | 6.37 | 75.71 | 5.775 | 21.492 |

Under 30 K the mesh is too coarse for the few modes that count. By 800 K the strain from warming has passed 1.7% in the mean or 3% in one direction, and a theory of first order gives no value.

#### The quasi-harmonic approximation over volume

At each of these volumes the cell's shape and the atoms were relaxed in the static potential, and the phonons were calculated again. Energies are in meV per atom, the static one being measured from the static minimum.

| Change (%) | Volume (Å³/atom) | Static energy | Static pressure (GPa) | Lowest mode (THz) | Mean (THz) | Phonons' free energy at 0 K | 300 K | 600 K | 900 K | In the fit |
| --- | --- | --- | --- | --- | --- | --- | --- | --- | --- | --- |
| −3.5 | 9.522 | 1.36 | 1.306 | 0.30 | 23.765 | 147.42 | 120.18 | 44.68 | −62.22 | yes |
| −2.0 | 9.670 | 0.43 | 0.715 | 0.29 | 23.677 | 146.88 | 119.31 | 43.21 | −64.35 | yes |
| −1.0 | 9.769 | 0.11 | 0.347 | 0.29 | 23.620 | 146.53 | 118.72 | 42.20 | −65.81 | yes |
| 0.0 | 9.868 | 0.00 | 0.000 | 0.29 | 23.565 | 146.18 | 118.14 | 41.21 | −67.25 | yes |
| 1.0 | 9.966 | 0.10 | −0.327 | 0.29 | 23.505 | 145.82 | 117.51 | 40.12 | −68.84 | yes |
| 2.0 | 10.065 | 0.40 | −0.634 | 0.28 | 23.447 | 145.45 | 116.88 | 39.04 | −70.41 | yes |
| 3.5 | 10.213 | 1.18 | −1.059 | 0.29 | 23.364 | 144.94 | 115.98 | 37.48 | −72.68 | yes |
| 5.0 | 10.361 | 2.34 | −1.447 | 0.28 | 23.285 | 144.45 | 115.11 | 35.97 | −74.90 | yes |
| 7.0 | 10.558 | 4.41 | −1.900 | 0.28 | 23.172 | 143.75 | 113.84 | 33.74 | −78.15 | yes |
| 9.5 | 10.805 | 7.71 | −2.366 | 0.27 | 23.042 | 142.94 | 112.29 | 30.98 | −82.20 | yes |

The static energy is fitted by a third-order Birch–Murnaghan curve, which gives the calculated pressures within 0.02 GPa, and the phonons' free energy by a parabola, which misses it at 300 K by at most 0.031 meV per atom. Their sum F is least at the equilibrium volume. There B = V·∂²F/∂V², α = (∂s/∂V)/B with s the entropy, and Cp = Cv + T·V·B·α².

| T (K) | Volume (Å³/atom) | B (GPa) | α volume (10⁻⁶/K) | The same to first order | Cp (J/(K mol of atoms)) |
| --- | --- | --- | --- | --- | --- |
| 0 | 10.0423 | 31.1 | 0.0 | 0.0 | 0.000 |
| 50 | 10.0471 | 30.9 | 23.3 | 20.8 | 3.787 |
| 75 | 10.0542 | 30.7 | 32.0 | 28.4 | 5.564 |
| 100 | 10.0632 | 30.5 | 39.1 | 34.4 | 7.134 |
| 125 | 10.0738 | 30.2 | 45.6 | 39.8 | 8.605 |
| 150 | 10.0859 | 29.9 | 51.7 | 44.6 | 9.983 |
| 200 | 10.1148 | 29.2 | 62.3 | 52.6 | 12.414 |
| 250 | 10.1488 | 28.5 | 71.4 | 58.6 | 14.403 |
| 300 | 10.1873 | 27.7 | 79.3 | 63.0 | 16.004 |
| 350 | 10.2296 | 26.8 | 86.5 | 66.3 | 17.292 |
| 400 | 10.2755 | 25.9 | 93.3 | 68.8 | 18.339 |
| 450 | 10.3255 | 25.0 | 100.0 | 70.7 | 19.207 |
| 500 | 10.3791 | 24.0 | 106.9 | 72.2 | 19.944 |
| 600 | 10.4984 | 21.9 | 122.0 | 74.3 | 21.180 |
| 700 | 10.6363 | 19.7 | 140.2 | 75.7 | 22.287 |
| 800 | 10.7988 | 17.4 | 164.4 | none | 23.450 |

By 900 K the least free energy has left the volumes in the fit, and no value is given.

#### Error bars

The first-order calculation was repeated with a supercell of 360 atoms, a mesh of 12×8×2 and strains of ±1.0%. Its lowest mode is 0.36 THz. At 300 K the two runs give the following.

| Run | α along a (10⁻⁶/K) | along b | along c | α volume | γ = αBV/Cv | Static B (GPa) | Cp (J/(K mol of atoms)) | Entropy (J/(K mol of atoms)) |
| --- | --- | --- | --- | --- | --- | --- | --- | --- |
| Main | 33.75 | 19.81 | 4.65 | 62.99 | 0.81 | 33.73 | 15.85 | 18.07 |
| Repeated | 32.12 | 21.63 | 4.02 | 62.45 | 0.80 | 33.66 | 15.84 | 18.09 |

The fit over volume was repeated without an outer volume.

| Fit | B (GPa) | α volume (10⁻⁶/K) |
| --- | --- | --- |
| All volumes | 27.66 | 79.30 |
| Without the smallest | 27.79 | 79.07 |
| Without the largest | 27.86 | 78.61 |

The potential was tested against r²SCAN+rVV10 in a cell of 36 atoms of ordering F1-81, at rest and with every atom moved at random by about 0.06 Å along each axis, one way and then the opposite way. The part of the forces that changes sign is harmonic, and the part that keeps its sign is anharmonic.

| Part | DFT's rms force (eV/Å) | The potential's over DFT's, by least squares | Rms miss |
| --- | --- | --- | --- |
| Harmonic | 2.3881 | 1.01 | 1% |
| Anharmonic | 1.1898 | 0.99 | 1% |

Scaling each set of constants to match DFT gives a further row. The expansion goes as the cubic constants over the square of the harmonic ones, γ as their plain ratio, B as the harmonic ones, and the entropy as −1.5R times their logarithm.

| Value | Source | Arithmetic | Change |
| --- | --- | --- | --- |
| Volume expansion, first order (10⁻⁶/K) | supercell, mesh and strain | 62.45 − 62.99 | −0.54 |
| Volume expansion, first order (10⁻⁶/K) | the two theories | 79.30 − 62.99 | 16.31 |
| Volume expansion, first order (10⁻⁶/K) | the overall force ratio to DFT | 62.99 × (1.01²/0.99 − 1) | 1.92 |
| Volume expansion, quasi-harmonic over volume (10⁻⁶/K) | the two theories | 62.99 − 79.30 | −16.31 |
| Volume expansion, quasi-harmonic over volume (10⁻⁶/K) | the fit's range | 78.61 − 79.30 | −0.69 |
| Volume expansion, quasi-harmonic over volume (10⁻⁶/K) | the overall force ratio to DFT | 79.30 × (1.01²/0.99 − 1) | 2.41 |
| Grüneisen parameter, αBV/Cv | supercell, mesh and strain | 0.80 − 0.81 | −0.01 |
| Grüneisen parameter, αBV/Cv | the two theories | 16.31 × 0.0129, which is BV/Cv in 10⁶ K | 0.21 |
| Grüneisen parameter, αBV/Cv | the overall force ratio to DFT | 0.81 × (1.01/0.99 − 1) | 0.02 |
| Cp (J/(K mol of atoms)) | supercell, mesh and strain | 15.84 − 15.85 | −0.01 |
| Cp (J/(K mol of atoms)) | the expansion's bar | 2 × 16.43/62.99 × 0.31, which is Cp − Cv | 0.16 |
| Vibrational entropy (J/(K mol of atoms)) | supercell, mesh and strain | 18.09 − 18.07 | 0.02 |
| Vibrational entropy (J/(K mol of atoms)) | the overall force ratio to DFT | 1.5R × ln 1.01 | 0.12 |
| Static bulk modulus (GPa) | supercell, mesh and strain | 33.66 − 33.73 | −0.07 |
| Static bulk modulus (GPa) | the overall force ratio to DFT | 33.73 × (1/1.01 − 1) | −0.33 |
| Bulk modulus, quasi-harmonic over volume (GPa) | the fit's range | 27.86 − 27.66 | 0.20 |
| Bulk modulus, quasi-harmonic over volume (GPa) | the overall force ratio to DFT | 27.66 × (1/1.01 − 1) | −0.27 |

A value's bar is the root of the sum of the squares of its changes, and at least one in the last place that is printed.

### The polymorph's values

| At 300 K | Value | Error bar | The bar covers | Spread among orderings |
| --- | --- | --- | --- | --- |
| Volume expansion, first order (10⁻⁶/K) | 62.5 | ±15.2 | supercell, mesh and strain; the two theories; the overall force ratio to DFT | 0.4 |
| Volume expansion, quasi-harmonic over volume (10⁻⁶/K) | 77.6 | ±15.2 | the two theories; the fit's range; the overall force ratio to DFT | 1.5 |
| Grüneisen parameter, αBV/Cv | 0.80 | ±0.19 | supercell, mesh and strain; the two theories; the overall force ratio to DFT | 0.01 |
| Cp (J/(K mol of atoms)) | 15.85 | ±0.15 | supercell, mesh and strain; the expansion's bar | 0.00 |
| Vibrational entropy (J/(K mol of atoms)) | 18.08 | ±0.12 | supercell, mesh and strain; the overall force ratio to DFT | 0.00 |
| Static bulk modulus (GPa) | 33.6 | ±0.3 | supercell, mesh and strain; the overall force ratio to DFT | 0.1 |
| Bulk modulus, quasi-harmonic over volume (GPa) | 27.6 | ±0.3 | the fit's range; the overall force ratio to DFT | 0.0 |
| Cp (J/(g K)) | 0.639 | ±0.006 | supercell, mesh and strain; the expansion's bar | 0.000 |
| Debye temperature of the hot limit, from the mean square frequency (K) | 2458 | not calculated | nothing | 1 |

The linear expansion of ordering F1-2 at 300 K, to first order and in 10⁻⁶/K, is:

| Run | Along a | Along b | Along c | Least principal value | Middle | Greatest |
| --- | --- | --- | --- | --- | --- | --- |
| Main | 31.1 | 21.5 | 5.2 | 4.4 | 14.6 | 43.2 |
| Repeated with other settings | 32.9 | 21.4 | 4.7 | 4.2 | 15.0 | 43.9 |

As a test, six supercells were drawn from the harmonic phonons' own distribution of displacements, with zero-point motion. This is the rms force that the harmonic constants miss in them, as a share of the whole, at the first of 100, 300 and 600 K where it passes 40%. A large share need not shift an element's mean frequency much.

| T (K) | All atoms of ordering F1-2 | H | Li | O | Ag |
| --- | --- | --- | --- | --- | --- |
| 100 | 48% | 49% | 28% | 49% | 21% |

| T (K) | All atoms of ordering F1-81 | Ag | H | Li | O |
| --- | --- | --- | --- | --- | --- |
| 100 | 48% | 20% | 49% | 27% | 48% |

Each error bar is the weighted mean of the orderings' own. No bar covers anharmonicity beyond the quasi-harmonic level or the functional's error. The test against DFT enters only as overall ratios of the forces in a fixed cell, and strains nothing, so the potential's error can be far over these bars, most of all in the bulk modulus. In ordering F1-2 48% of the rms force at 100 K isn't harmonic, so its values at that temperature and above are rough. In ordering F1-81 48% of the rms force at 100 K isn't harmonic, so its values at that temperature and above are rough. No separate long-range electric term is added to the phonons, so the splitting of longitudinal from transverse optical modes is missing at Γ and rough near it. Values above room temperature assume that the phase survives.

## Thermal conductivity of the lattice of polymorph S1

The phonons here are calculated in the learned interatomic potential that was used for the structure search.

Phonons carry heat in two ways. Each mode travels as a particle until it is scattered, which gives κ = Σ c·v·v·τ/V from its heat capacity c, group velocity v and lifetime τ. Where branches lie closer together than their widths, heat also passes between them like a wave. That second part, the coherence, comes from the terms of the Green–Kubo formula that join two different branches at one wave vector, each weighted by a Lorentzian of their difference in frequency with the sum of their widths. It is negligible in simple crystals, but its share grows with temperature, and it can dominate in large or soft cells. Both need the modes' widths, and so the cubic part of the energy.

Polymorph S1 is an ensemble of orderings. The values are for ordering F1-2 (P-1, 36 atoms) and ordering F1-81 (P1, 36 atoms), which stand for 54% and 46% of its weight at 300 K, each for itself and for any uncalculated orderings that are assigned to it. Its values are their averages with those weights, scaled to add up to one, at every temperature, and a spread is their weighted standard deviation. Each is a periodic ordering, so disorder within a crystal isn't included. In DFT F1-4 relaxes to the same structure as F1-2, so their shares are added. In DFT F1-1 relaxes to the same structure as F1-2, so their shares are added.

### Ordering F1-2

The structure (36 atoms in the primitive cell) is at rest in the potential, and its harmonic constants come from a supercell of 648 atoms.

#### How anharmonic it is

Six supercells were drawn at each temperature from the harmonic phonons' own distribution of displacements, with zero-point motion and without modes under 0.3 THz. The measure is the rms of the force that the harmonic constants miss, over the rms of the whole force. Perturbation theory is taken here to be rough where that passes 0.4.

| T (K) | All atoms | H | Li | O | Ag |
| --- | --- | --- | --- | --- | --- |
| 100 | 0.483 | 0.492 | 0.277 | 0.486 | 0.209 |
| 300 | 0.540 | 0.551 | 0.343 | 0.543 | 0.277 |
| 600 | 0.630 | 0.649 | 0.482 | 0.634 | 0.383 |

#### Third-order force constants

Each atom of the primitive cell was moved by ±0.03 Å along each axis, together with each atom within 4.74 Å of it, in a supercell of 288 atoms. That took 57,312 supercells. From the force F on a third atom, Φ = −[F(+,+) − F(+,−) − F(−,+) + F(−,−)]/(4h²), where h is the step. The constants were kept for the 34,560 ordered sets of three atoms, the first in the primitive cell, that all lie within that range of one another. They should not depend on the order of the three, and averaging over the orders changed them by 0.35%. They should also sum to zero over any one atom, since moving the whole crystal costs nothing. The cut-off breaks that rule slightly, and restoring it changed them by 0.24%.

#### Widths

A mode decays into two others, or merges with one, at a rate given by the golden rule, and its width is that rate over 2π. The sum runs over a mesh of 132 wave vectors, of which 68 are distinct, with tetrahedra for the conservation of energy. Natural isotopes add a width that doesn't depend on temperature. Widths here are full widths in THz, and a lifetime is τ = 1/(2π × width). These are the optical modes at Γ. The rule fails for a mode that is wider than its frequency, and overstates the isotopes' width in a flat branch. No separate long-range electric term is added to the phonons, so the splitting of longitudinal from transverse optical modes is missing at Γ and rough near it.

| Mode | THz | Width at 100 K | 300 K | 600 K | From isotopes | Lifetime at 300 K (ps) |
| --- | --- | --- | --- | --- | --- | --- |
| 4 | 0.84 | 0.0029 | 0.0102 | 0.0212 | 0.0000 | 15.6 |
| 5 | 0.84 | 0.0033 | 0.0119 | 0.0246 | 0.0000 | 13.4 |
| 6 | 1.02 | 0.0015 | 0.0059 | 0.0124 | 0.0000 | 27.1 |
| 7 | 1.02 | 0.0014 | 0.0055 | 0.0115 | 0.0000 | 29.0 |
| 8 | 1.40 | 0.0039 | 0.0150 | 0.0317 | 0.0002 | 10.5 |
| 9 | 1.66 | 0.0040 | 0.0143 | 0.0297 | 0.0002 | 10.9 |
| 10 | 1.79 | 0.0036 | 0.0135 | 0.0281 | 0.0004 | 11.5 |
| 11 | 2.01 | 0.0083 | 0.0335 | 0.0713 | 0.0002 | 4.72 |
| 12 | 2.14 | 0.0069 | 0.0282 | 0.0603 | 0.0002 | 5.62 |
| 13 | 2.21 | 0.0078 | 0.0322 | 0.0695 | 0.0001 | 4.92 |
| 14 | 2.23 | 0.0078 | 0.0348 | 0.0761 | 0.0001 | 4.55 |
| 15 | 2.53 | 0.0081 | 0.0333 | 0.0710 | 0.0002 | 4.75 |
| 16 | 2.55 | 0.0060 | 0.0264 | 0.0570 | 0.0001 | 6.01 |
| 17 | 2.60 | 0.0064 | 0.0391 | 0.0904 | 0.0004 | 4.03 |
| 18 | 2.79 | 0.0074 | 0.0388 | 0.0868 | 0.0005 | 4.05 |
| 19 | 2.97 | 0.0073 | 0.0245 | 0.0504 | 0.0008 | 6.28 |
| 20 | 2.97 | 0.0117 | 0.0622 | 0.1407 | 0.0005 | 2.54 |
| 21 | 2.99 | 0.0068 | 0.0267 | 0.0571 | 0.0006 | 5.84 |
| 22 | 3.07 | 0.0068 | 0.0319 | 0.0709 | 0.0011 | 4.82 |
| 23 | 3.61 | 0.0082 | 0.0317 | 0.0704 | 0.0002 | 5.00 |
| 24 | 3.85 | 0.0112 | 0.0415 | 0.0884 | 0.0002 | 3.82 |
| 25 | 3.91 | 0.0279 | 0.1013 | 0.2144 | 0.0004 | 1.57 |
| 26 | 4.13 | 0.0222 | 0.0822 | 0.1759 | 0.0005 | 1.93 |
| 27 | 4.17 | 0.0239 | 0.0881 | 0.1857 | 0.0002 | 1.80 |
| 28 | 4.50 | 0.0227 | 0.0833 | 0.1779 | 0.0006 | 1.90 |
| 29 | 4.91 | 0.0221 | 0.0754 | 0.1595 | 0.0005 | 2.10 |
| 30 | 4.93 | 0.0211 | 0.0730 | 0.1527 | 0.0005 | 2.17 |
| 31 | 5.74 | 0.0282 | 0.1017 | 0.2147 | 0.0005 | 1.56 |
| 32 | 5.98 | 0.0236 | 0.0828 | 0.1736 | 0.0004 | 1.91 |
| 33 | 6.14 | 0.0250 | 0.0873 | 0.1832 | 0.0004 | 1.81 |
| 34 | 6.99 | 0.0238 | 0.1055 | 0.2326 | 0.0007 | 1.50 |
| 35 | 7.02 | 0.0272 | 0.1157 | 0.2525 | 0.0008 | 1.37 |
| 36 | 7.45 | 0.0248 | 0.1097 | 0.2424 | 0.0007 | 1.44 |
| 37 | 8.39 | 0.1293 | 0.4097 | 0.8513 | 0.0013 | 0.387 |
| 38 | 8.56 | 0.1492 | 0.4607 | 0.9520 | 0.0011 | 0.345 |
| 39 | 8.59 | 0.1481 | 0.4686 | 0.9751 | 0.0007 | 0.339 |
| 40 | 9.07 | 0.1684 | 0.4869 | 0.9953 | 0.0026 | 0.325 |
| 41 | 9.07 | 0.1621 | 0.4727 | 0.9669 | 0.0023 | 0.335 |
| 42 | 9.14 | 0.1463 | 0.4443 | 0.9200 | 0.0011 | 0.357 |
| 43 | 10.89 | 0.0968 | 0.2787 | 0.5650 | 0.0413 | 0.497 |
| 44 | 10.90 | 0.0831 | 0.2380 | 0.4819 | 0.0511 | 0.551 |
| 45 | 11.11 | 0.1332 | 0.4188 | 0.8634 | 0.3872 | 0.197 |
| 46 | 11.25 | 0.1158 | 0.3574 | 0.7373 | 0.1233 | 0.331 |
| 47 | 11.35 | 0.1347 | 0.4153 | 0.8566 | 0.2767 | 0.230 |
| 48 | 12.13 | 0.1921 | 0.6435 | 1.3333 | 0.0022 | 0.246 |
| 49 | 12.17 | 0.0870 | 0.2677 | 0.5539 | 0.0256 | 0.543 |
| 50 | 12.51 | 0.1905 | 0.6935 | 1.4470 | 0.0087 | 0.227 |
| 51 | 12.67 | 0.2071 | 0.7544 | 1.5714 | 0.0113 | 0.208 |
| 52 | 13.72 | 0.1721 | 0.4724 | 0.9564 | 0.0057 | 0.333 |
| 53 | 14.11 | 0.2919 | 0.7207 | 1.4212 | 0.0152 | 0.216 |
| 54 | 14.46 | 0.2001 | 0.4911 | 0.9717 | 0.0392 | 0.300 |
| 55 | 14.66 | 0.2042 | 0.5153 | 1.0249 | 0.0736 | 0.270 |
| 56 | 14.70 | 0.1211 | 0.2987 | 0.5992 | 0.1034 | 0.396 |
| 57 | 14.74 | 0.1640 | 0.4002 | 0.7929 | 0.0546 | 0.350 |
| 58 | 14.89 | 0.1693 | 0.4131 | 0.8233 | 0.0585 | 0.337 |
| 59 | 14.94 | 0.1650 | 0.3990 | 0.7902 | 0.0630 | 0.345 |
| 60 | 15.00 | 0.2576 | 0.6192 | 1.2192 | 0.0588 | 0.235 |
| 61 | 15.24 | 0.3381 | 0.7829 | 1.5184 | 0.0277 | 0.196 |
| 62 | 15.50 | 0.1842 | 0.4896 | 0.9836 | 0.0477 | 0.296 |
| 63 | 16.01 | 0.1456 | 0.3506 | 0.6880 | 0.0134 | 0.437 |
| 64 | 16.02 | 0.1410 | 0.3468 | 0.6850 | 0.0196 | 0.434 |
| 65 | 16.24 | 0.1701 | 0.4177 | 0.8223 | 0.2379 | 0.243 |
| 66 | 16.26 | 0.1328 | 0.3333 | 0.6592 | 0.3444 | 0.235 |
| 67 | 16.30 | 0.2004 | 0.5035 | 0.9954 | 0.2605 | 0.208 |
| 68 | 16.51 | 0.1430 | 0.3492 | 0.6929 | 0.1674 | 0.308 |
| 69 | 16.57 | 0.1412 | 0.3398 | 0.6736 | 0.2172 | 0.286 |
| 70 | 16.61 | 0.1746 | 0.4345 | 0.8589 | 0.2708 | 0.226 |
| 71 | 17.30 | 0.5094 | 1.1193 | 2.1390 | 0.0048 | 0.142 |
| 72 | 17.31 | 0.3541 | 0.7811 | 1.4968 | 0.0032 | 0.203 |
| 73 | 18.06 | 0.4969 | 1.1149 | 2.1677 | 0.0080 | 0.142 |
| 74 | 18.26 | 0.4771 | 1.0591 | 2.0614 | 0.0301 | 0.146 |
| 75 | 18.42 | 0.3485 | 0.8245 | 1.6321 | 0.0280 | 0.187 |
| 76 | 19.93 | 0.6024 | 1.2583 | 2.4109 | 0.0154 | 0.125 |
| 77 | 19.97 | 0.5907 | 1.2142 | 2.3115 | 0.0147 | 0.130 |
| 78 | 20.01 | 0.5707 | 1.2018 | 2.3051 | 0.0117 | 0.131 |
| 79 | 21.94 | 0.7923 | 1.9046 | 3.7680 | 0.0000 | 0.0836 |
| 80 | 22.05 | 0.8125 | 1.8780 | 3.6826 | 0.0038 | 0.0846 |
| 81 | 22.27 | 0.7201 | 1.6397 | 3.2108 | 0.0001 | 0.0971 |
| 82 | 22.83 | 0.5442 | 1.1663 | 2.2395 | 0.0154 | 0.135 |
| 83 | 22.88 | 0.5019 | 1.0898 | 2.1009 | 0.0241 | 0.143 |
| 84 | 23.09 | 0.5343 | 1.1895 | 2.3068 | 0.0258 | 0.131 |
| 85 | 26.12 | 0.3009 | 0.7571 | 1.5045 | 0.0401 | 0.200 |
| 86 | 26.26 | 0.3975 | 1.1404 | 2.3134 | 0.0387 | 0.135 |
| 87 | 26.28 | 0.3618 | 1.0647 | 2.1678 | 0.0408 | 0.144 |
| 88 | 26.44 | 0.3147 | 0.8562 | 1.7234 | 0.0471 | 0.176 |
| 89 | 26.66 | 0.3404 | 0.9408 | 1.8933 | 0.0428 | 0.162 |
| 90 | 26.74 | 0.3004 | 0.7743 | 1.5394 | 0.0450 | 0.194 |
| 91 | 29.10 | 0.2605 | 0.5515 | 1.0329 | 0.0151 | 0.281 |
| 92 | 30.30 | 0.3440 | 0.5970 | 1.0541 | 0.0024 | 0.266 |
| 93 | 30.43 | 0.3361 | 0.5685 | 0.9955 | 0.0565 | 0.255 |
| 94 | 30.93 | 0.2950 | 0.5105 | 0.8986 | 0.1335 | 0.247 |
| 95 | 31.07 | 0.3156 | 0.5412 | 0.9496 | 0.0635 | 0.263 |
| 96 | 31.08 | 0.2784 | 0.4785 | 0.8402 | 0.1229 | 0.265 |
| 97 | 109.19 | 0.0007 | 0.0029 | 0.0064 | the rule fails | none |
| 98 | 109.26 | 0.0015 | 0.0071 | 0.0160 | the rule fails | none |
| 99 | 109.32 | 0.0007 | 0.0031 | 0.0070 | the rule fails | none |
| 100 | 109.34 | 0.0012 | 0.0059 | 0.0133 | the rule fails | none |
| 101 | 109.56 | 0.0014 | 0.0062 | 0.0138 | 3.5951 | 0.0442 |
| 102 | 109.57 | 0.0017 | 0.0078 | 0.0173 | 3.4910 | 0.0455 |
| 103 | 111.85 | 0.0218 | 0.0452 | 0.0817 | the rule fails | none |
| 104 | 111.85 | 0.0228 | 0.0474 | 0.0857 | the rule fails | none |
| 105 | 112.00 | 0.0042 | 0.0085 | 0.0153 | the rule fails | none |
| 106 | 112.02 | 0.0060 | 0.0124 | 0.0223 | the rule fails | none |
| 107 | 112.03 | 0.0159 | 0.0330 | 0.0597 | the rule fails | none |
| 108 | 112.03 | 0.0185 | 0.0384 | 0.0694 | the rule fails | none |

Over the whole mesh at 300 K, with the branches numbered by frequency and the means weighted by heat capacity:

| Branch | Mean THz | Heat capacity (kJ/(m³ K)) | Mean speed (km/s) | Mean width (THz) | Particle conductivity (mW/(m K)) |
| --- | --- | --- | --- | --- | --- |
| 1 | 1.24 | 38.7 | 1.321 | 0.0228 | 926.8 |
| 2 | 1.37 | 38.7 | 1.037 | 0.0243 | 199.5 |
| 3 | 1.50 | 38.6 | 0.975 | 0.0271 | 155.2 |
| 4 | 1.57 | 38.9 | 0.800 | 0.0256 | 116.4 |
| 5 | 1.69 | 38.9 | 0.774 | 0.0268 | 156.4 |
| 6 | 1.77 | 38.9 | 0.745 | 0.0271 | 87.5 |
| 7 | 1.86 | 38.8 | 0.708 | 0.0266 | 71.7 |
| 8 | 1.94 | 38.8 | 0.670 | 0.0229 | 65.4 |
| 9 | 2.05 | 38.8 | 0.698 | 0.0259 | 72.1 |
| 10 | 2.12 | 38.7 | 0.584 | 0.0186 | 53.1 |
| 11 | 2.20 | 38.7 | 0.661 | 0.0236 | 59.2 |
| 12 | 2.34 | 38.7 | 0.631 | 0.0397 | 36.7 |
| 13 | 2.45 | 38.6 | 0.565 | 0.0515 | 21.0 |
| 14 | 2.60 | 38.6 | 0.696 | 0.0579 | 29.9 |
| 15 | 2.72 | 38.5 | 0.567 | 0.0423 | 28.0 |
| 16 | 2.78 | 38.5 | 0.536 | 0.0363 | 23.2 |
| 17 | 2.85 | 38.4 | 0.578 | 0.0515 | 27.0 |
| 18 | 2.98 | 38.4 | 0.344 | 0.0768 | 6.6 |
| 19 | 3.37 | 38.2 | 1.337 | 0.1790 | 31.7 |
| 20 | 3.67 | 38.0 | 1.899 | 0.1830 | 64.8 |
| 21 | 4.01 | 37.8 | 1.680 | 0.1966 | 54.7 |
| 22 | 4.26 | 37.6 | 1.754 | 0.1982 | 64.6 |
| 23 | 4.49 | 37.5 | 1.659 | 0.1966 | 57.4 |
| 24 | 4.70 | 37.3 | 1.641 | 0.1949 | 53.9 |
| 25 | 5.12 | 37.0 | 1.591 | 0.2224 | 33.0 |
| 26 | 5.28 | 36.9 | 1.610 | 0.2181 | 36.0 |
| 27 | 5.45 | 36.7 | 1.477 | 0.2109 | 33.7 |
| 28 | 5.91 | 36.3 | 1.600 | 0.1902 | 45.5 |
| 29 | 6.11 | 36.1 | 1.519 | 0.1816 | 44.8 |
| 30 | 6.23 | 36.0 | 1.400 | 0.1824 | 36.8 |
| 31 | 6.42 | 35.8 | 1.191 | 0.1953 | 19.4 |
| 32 | 6.58 | 35.7 | 1.104 | 0.1883 | 15.7 |
| 33 | 6.72 | 35.5 | 1.040 | 0.1930 | 12.9 |
| 34 | 7.17 | 35.1 | 1.039 | 0.2127 | 11.9 |
| 35 | 7.36 | 34.9 | 1.086 | 0.2129 | 12.7 |
| 36 | 7.52 | 34.7 | 0.932 | 0.2218 | 9.0 |
| 37 | 8.42 | 33.7 | 1.174 | 0.2814 | 11.6 |
| 38 | 8.56 | 33.5 | 1.229 | 0.3019 | 11.7 |
| 39 | 8.67 | 33.4 | 1.192 | 0.3128 | 10.6 |
| 40 | 8.93 | 33.1 | 1.322 | 0.3452 | 12.0 |
| 41 | 9.08 | 32.9 | 1.272 | 0.3398 | 10.8 |
| 42 | 9.17 | 32.8 | 1.247 | 0.3598 | 9.8 |
| 43 | 10.78 | 30.7 | 0.761 | 0.3468 | 4.1 |
| 44 | 11.00 | 30.4 | 0.639 | 0.5887 | 3.0 |
| 45 | 11.10 | 30.3 | 0.341 | 0.6469 | 0.4 |
| 46 | 11.21 | 30.1 | 0.444 | 0.5914 | 1.0 |
| 47 | 11.41 | 29.9 | 0.882 | 0.4842 | 5.2 |
| 48 | 11.76 | 29.4 | 0.980 | 0.3774 | 5.3 |
| 49 | 12.29 | 28.6 | 0.628 | 0.5261 | 1.5 |
| 50 | 12.48 | 28.4 | 0.722 | 0.6025 | 1.6 |
| 51 | 12.67 | 28.1 | 0.724 | 0.6333 | 1.5 |
| 52 | 13.10 | 27.5 | 1.031 | 0.5081 | 3.7 |
| 53 | 13.42 | 27.0 | 1.139 | 0.5957 | 4.0 |
| 54 | 13.67 | 26.6 | 1.125 | 0.6715 | 3.3 |
| 55 | 14.19 | 25.9 | 0.750 | 0.5994 | 1.8 |
| 56 | 14.36 | 25.7 | 0.730 | 0.5639 | 1.8 |
| 57 | 14.48 | 25.5 | 0.684 | 0.5356 | 1.6 |
| 58 | 14.59 | 25.3 | 0.780 | 0.5322 | 2.0 |
| 59 | 14.69 | 25.2 | 0.761 | 0.5582 | 1.8 |
| 60 | 14.82 | 25.0 | 0.876 | 0.6189 | 2.5 |
| 61 | 14.99 | 24.7 | 0.938 | 0.5999 | 2.6 |
| 62 | 15.14 | 24.5 | 0.900 | 0.5648 | 3.1 |
| 63 | 15.28 | 24.3 | 0.857 | 0.6022 | 3.3 |
| 64 | 15.43 | 24.1 | 1.110 | 0.5888 | 4.0 |
| 65 | 15.60 | 23.8 | 0.952 | 0.6100 | 3.1 |
| 66 | 15.70 | 23.7 | 0.819 | 0.6700 | 1.7 |
| 67 | 15.80 | 23.6 | 0.863 | 0.6348 | 1.8 |
| 68 | 15.90 | 23.4 | 0.865 | 0.5645 | 2.0 |
| 69 | 16.00 | 23.3 | 0.747 | 0.5666 | 1.5 |
| 70 | 16.41 | 22.7 | 0.495 | 0.6221 | 0.7 |
| 71 | 16.49 | 22.6 | 0.597 | 0.6409 | 1.0 |
| 72 | 16.58 | 22.4 | 0.712 | 0.6045 | 1.6 |
| 73 | 17.74 | 20.8 | 1.117 | 1.0945 | 1.9 |
| 74 | 17.84 | 20.7 | 1.202 | 1.0463 | 2.1 |
| 75 | 17.94 | 20.5 | 1.184 | 0.9672 | 2.2 |
| 76 | 18.90 | 19.2 | 1.202 | 1.1086 | 1.7 |
| 77 | 19.01 | 19.0 | 1.310 | 1.1078 | 1.9 |
| 78 | 19.14 | 18.9 | 1.249 | 1.0322 | 1.9 |
| 79 | 23.78 | 13.1 | 1.839 | 1.2807 | 2.6 |
| 80 | 23.87 | 13.0 | 1.888 | 1.2799 | 2.9 |
| 81 | 24.26 | 12.6 | 2.026 | 1.1687 | 3.3 |
| 82 | 24.70 | 12.1 | 2.480 | 1.1110 | 4.5 |
| 83 | 24.77 | 12.0 | 2.535 | 1.1066 | 4.7 |
| 84 | 24.91 | 11.9 | 2.404 | 1.0305 | 4.6 |
| 85 | 26.93 | 10.0 | 1.279 | 0.8083 | 1.4 |
| 86 | 27.02 | 9.9 | 1.255 | 0.8924 | 1.4 |
| 87 | 27.13 | 9.8 | 1.305 | 1.0033 | 1.3 |
| 88 | 27.51 | 9.5 | 1.565 | 0.9321 | 1.8 |
| 89 | 27.59 | 9.4 | 1.542 | 1.0143 | 1.5 |
| 90 | 27.71 | 9.3 | 1.514 | 1.0350 | 1.4 |
| 91 | 29.26 | 8.1 | 0.530 | 0.7715 | 0.2 |
| 92 | 29.44 | 8.0 | 0.782 | 0.7778 | 0.6 |
| 93 | 29.62 | 7.8 | 0.740 | 0.6646 | 0.8 |
| 94 | 30.64 | 7.1 | 0.410 | 0.6231 | 0.1 |
| 95 | 30.75 | 7.0 | 0.481 | 0.6108 | 0.2 |
| 96 | 30.86 | 6.9 | 0.422 | 0.6945 | 0.1 |
| 97 | 109.12 | 0.0 | 0.156 | the rule fails | 0.0 |
| 98 | 109.20 | 0.0 | 0.232 | the rule fails | 0.0 |
| 99 | 109.24 | 0.0 | 0.248 | the rule fails | 0.0 |
| 100 | 109.29 | 0.0 | 0.298 | the rule fails | 0.0 |
| 101 | 109.51 | 0.0 | 0.376 | 4.6899 | 0.0 |
| 102 | 109.53 | 0.0 | 0.437 | 4.3824 | 0.0 |
| 103 | 112.05 | 0.0 | 0.260 | the rule fails | 0.0 |
| 104 | 112.10 | 0.0 | 0.279 | the rule fails | 0.0 |
| 105 | 112.22 | 0.0 | 0.267 | the rule fails | 0.0 |
| 106 | 112.25 | 0.0 | 0.279 | the rule fails | 0.0 |
| 107 | 112.27 | 0.0 | 0.286 | the rule fails | 0.0 |
| 108 | 112.29 | 0.0 | 0.288 | the rule fails | 0.0 |

The heat capacity comes to 2.63 MJ/(m³ K), and the last column to 2.96 W/(m K). The mean mode moves at 1.03 km/s and has a width of 0.37 THz, against a mean spacing between branches of 112.49/108 = 1.0 THz. Weighted by the particle conductivity, the median speed is 2.22 km/s, the median lifetime 8.5 ps and the median mean free path 12 nm.

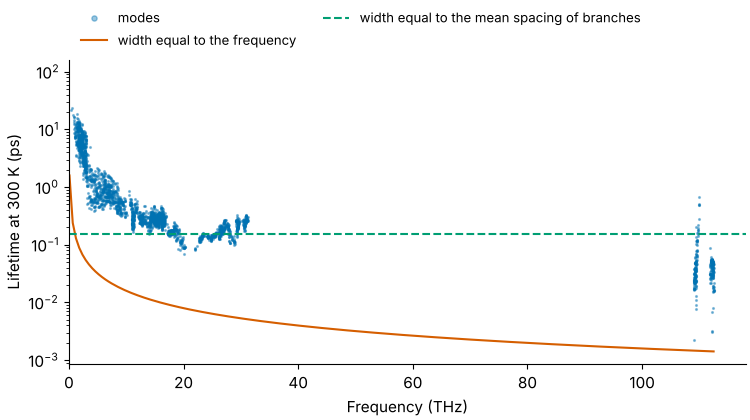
The lifetimes at 300 K of 2,500 modes of ordering F1-2, picked at random from the mesh's distinct wave vectors. Modes below the dashed line overlap their neighbours, as do some above it where branches crowd. Below the solid line a mode would hardly oscillate, and none of those drawn lies there. The short lifetimes in flat branches from 109.2 THz up are probably artefacts of the rule for isotopes, which fails there.

#### The conductivity

Conductivities are in W/(m K). x, y and z are the Cartesian axes in which the conventional cell's unit vectors are a = (1.000, 0.000, 0.000), b = (0.152, 0.988, 0.000), c = (0.018, 0.006, 1.000).

| T (K) | xx | yy | zz | yz | xz | xy | Mean as particles | Mean between branches | Mean in total | Width ÷ frequency, capped at 100%, mean by heat capacity |
| --- | --- | --- | --- | --- | --- | --- | --- | --- | --- | --- |
| 50 | 15.503 | 19.366 | 39.336 | −2.739 | 5.589 | −5.556 | 24.654 | 0.081 | 24.735 | 0.2% |
| 100 | 7.800 | 8.569 | 15.023 | −0.731 | 2.103 | −2.373 | 10.230 | 0.235 | 10.464 | 0.7% |
| 150 | 5.371 | 5.586 | 9.284 | −0.379 | 1.314 | −1.481 | 6.382 | 0.366 | 6.747 | 1.3% |
| 200 | 4.183 | 4.218 | 6.816 | −0.233 | 0.970 | −1.066 | 4.606 | 0.466 | 5.072 | 1.9% |
| 300 | 3.061 | 2.967 | 4.636 | −0.110 | 0.657 | −0.679 | 2.958 | 0.596 | 3.554 | 3.2% |
| 400 | 2.521 | 2.394 | 3.653 | −0.060 | 0.514 | −0.499 | 2.187 | 0.670 | 2.856 | 4.4% |
| 500 | 2.196 | 2.069 | 3.093 | −0.036 | 0.431 | −0.396 | 1.738 | 0.714 | 2.453 | 5.5% |
| 600 | 1.975 | 1.859 | 2.729 | −0.023 | 0.377 | −0.330 | 1.444 | 0.743 | 2.188 | 6.7% |
| 750 | 1.750 | 1.655 | 2.369 | −0.012 | 0.323 | −0.264 | 1.153 | 0.772 | 1.925 | 8.4% |
| 900 | 1.597 | 1.522 | 2.130 | −0.007 | 0.287 | −0.221 | 0.960 | 0.790 | 1.750 | 10.0% |

At 300 K the principal values are 2.27, 3.46 and 4.94, and the terms between branches give 17% of the mean. From 300 to 600 K the mean goes as T to the power −0.70, where particles with a classical heat capacity would give −1. The value at 50 K hangs on few modes, and is the least sure.

With the heat capacity C, the mean conductivity gives the diffusivity κ/C, which sets how fast a change of temperature spreads, and the effusivity √(κC), which sets how much heat a surface takes up.

| T (K) | κ (W/(m K)) | C (MJ/(m³ K)) | Diffusivity (mm²/s) | Effusivity (W √s/(m² K)) |
| --- | --- | --- | --- | --- |
| 100 | 10.5 | 1.19 | 8.82 | 3520 |
| 300 | 3.55 | 2.63 | 1.35 | 3060 |
| 600 | 2.19 | 3.36 | 0.652 | 2710 |

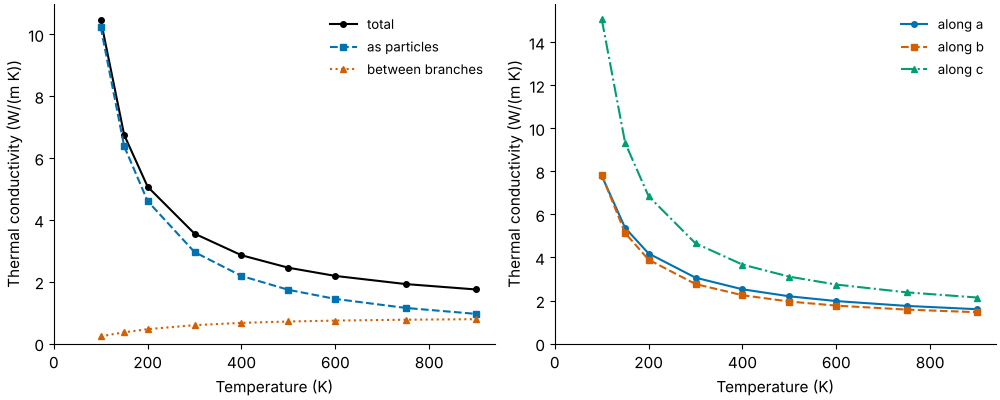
The lattice's thermal conductivity of ordering F1-2, from the first run (on a mesh, with Lorentzian lines), as the mean over directions with its two parts (left), and in total along the conventional cell's axes (right).

#### Which phonons carry it

| Frequency (THz) | Particle conductivity at 300 K (mW/(m K)) |
| --- | --- |
| 0.00 to 5.62 | 2598.0 |
| 5.62 to 11.25 | 250.4 |
| 11.25 to 16.87 | 63.9 |
| 16.87 to 22.50 | 12.4 |
| 22.50 to 28.12 | 30.6 |
| 28.12 to 33.75 | 3.0 |
| 33.75 to 39.37 | 0.0 |
| 39.37 to 45.00 | 0.0 |
| 45.00 to 50.62 | 0.0 |
| 50.62 to 56.25 | 0.0 |
| 56.25 to 61.87 | 0.0 |
| 61.87 to 67.50 | 0.0 |
| 67.50 to 73.12 | 0.0 |
| 73.12 to 78.74 | 0.0 |
| 78.74 to 84.37 | 0.0 |
| 84.37 to 89.99 | 0.0 |
| 89.99 to 95.62 | 0.0 |
| 95.62 to 101.24 | 0.0 |
| 101.24 to 106.87 | 0.0 |
| 106.87 to 112.49 | 0.0 |

| Mean free path up to (nm) | Share of the particle conductivity |
| --- | --- |
| 0.24 | 0.7% |
| 0.48 | 2.9% |
| 0.96 | 7.3% |
| 1.9 | 14.1% |
| 3.9 | 24.5% |
| 7.7 | 39.6% |
| 15 | 54.8% |
| 31 | 66.2% |
| 62 | 74.7% |
| 124 | 79.8% |
| 247 | 79.8% |

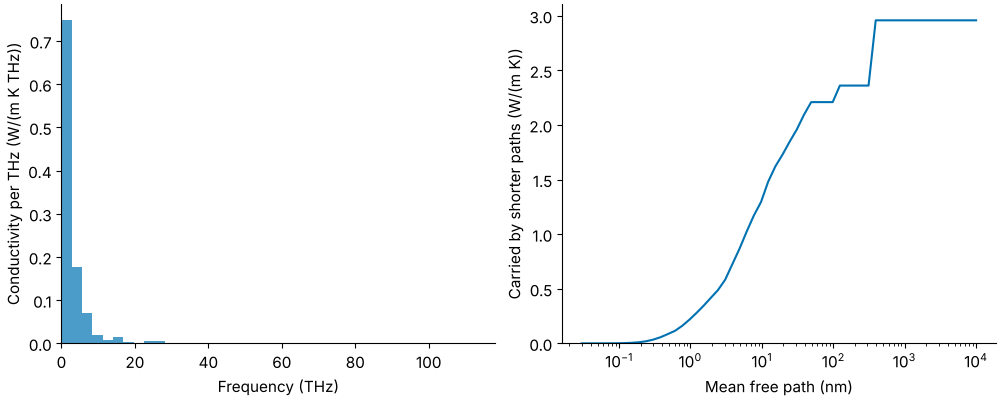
Which phonons of ordering F1-2 carry the particle part of the conductivity at 300 K, by frequency (left) and accumulated over mean free path (right). Half of it comes from under 1.5 THz, and half from paths shorter than 12 nm.

Walls a distance L apart add a rate of about v/L to each mode. This is the mean conductivity with them, taking the terms between branches as unchanged, beside that of an isotopically pure crystal.

| T (K) | Large crystal | L = 10 nm | L = 30 nm | L = 100 nm | L = 1,000 nm | No isotopes |
| --- | --- | --- | --- | --- | --- | --- |
| 100 | 10.5 | 2.14 | 3.63 | 5.51 | 8.52 | 10.7 |
| 300 | 3.55 | 1.91 | 2.37 | 2.80 | 3.37 | 3.58 |
| 600 | 2.19 | 1.58 | 1.77 | 1.95 | 2.14 | 2.20 |

#### Convergence

At 300 K, as means over directions in W/(m K):

| Run | Wave vectors | Range of the constants (Å) | As particles | Between branches | Total |
| --- | --- | --- | --- | --- | --- |
| Main | 132 | 4.74 | 2.958 | 0.596 | 3.554 |
| Coarser mesh | 45 | 4.74 | 3.039 | 0.621 | 3.661 |
| Coarser mesh and shorter range | 45 | 3.89 | 2.751 | 0.630 | 3.381 |

The conductivity of ordering F1-2 by mesh, at 300 K in W/(m K):

| Run | Wave vectors | Of those, on the line through Γ along the cell's longest repeat | Along that repeat | Along a | Along b | Along c | Mean | Largest share of the particle part in one mode and its images |
| --- | --- | --- | --- | --- | --- | --- | --- | --- |
| Main | 132 | 2 | 4.64 | 3.06 | 2.76 | 4.66 | 3.55 | 20% |
| Second run | 216 | 3 | 3.60 | 3.08 | 2.62 | 3.62 | 3.16 | 3% |

The bar below also uses the test against r²SCAN+rVV10 that was made for the thermal expansion, in which the potential's harmonic forces were 1.01 times DFT's, and its anharmonic ones 1.00 times.

The runs' differences give an error bar on the mean at 300 K. Where the finer mesh gives more, what a mesh misses is taken to go as its spacing. The particle part goes as the harmonic constants to the power 3.5, over the square of the cubic ones, and the coherence roughly as the root of the harmonic ones. Scaling each set to match DFT's forces gives the last two rows.

| Source | Arithmetic | Change (W/(m K)) |
| --- | --- | --- |
| Mesh | 3.661 − 3.554 | 0.107 |
| Range of the constants | 3.381 − 3.661 | −0.280 |
| The potential against DFT, in the particle part | 2.958 × (1.00²/1.01^3.5 − 1) | −0.101 |
| The potential against DFT, in the coherence | 0.596 × (1/√1.01 − 1) | −0.003 |

The root of the sum of their squares is 0.316 W/(m K).

A finite mesh misses the longest sound waves, and relaxation times treat collisions that keep the crystal momentum as if they resisted the flow. Both tend to make the value too low, and leaving out four-phonon scattering and defects makes it too high.

### Ordering F1-81

The structure (36 atoms in the primitive cell) is at rest in the potential, and its harmonic constants come from a supercell of 648 atoms.

#### How anharmonic it is

Six supercells were drawn at each temperature from the harmonic phonons' own distribution of displacements, with zero-point motion and without modes under 0.3 THz. The measure is the rms of the force that the harmonic constants miss, over the rms of the whole force. Perturbation theory is taken here to be rough where that passes 0.4.

| T (K) | All atoms | Ag | H | Li | O |
| --- | --- | --- | --- | --- | --- |
| 100 | 0.479 | 0.199 | 0.487 | 0.273 | 0.483 |
| 300 | 0.528 | 0.276 | 0.539 | 0.332 | 0.532 |
| 600 | 0.617 | 0.406 | 0.636 | 0.420 | 0.621 |

#### Third-order force constants

Each atom of the primitive cell was moved by ±0.03 Å along each axis, together with each atom within 4.96 Å of it, in a supercell of 288 atoms. That took 65,808 supercells. From the force F on a third atom, Φ = −[F(+,+) − F(+,−) − F(−,+) + F(−,−)]/(4h²), where h is the step. The constants were kept for the 45,558 ordered sets of three atoms, the first in the primitive cell, that all lie within that range of one another. They should not depend on the order of the three, and averaging over the orders changed them by 0.37%. They should also sum to zero over any one atom, since moving the whole crystal costs nothing. The cut-off breaks that rule slightly, and restoring it changed them by 0.20%.

#### Widths

A mode decays into two others, or merges with one, at a rate given by the golden rule, and its width is that rate over 2π. The sum runs over a mesh of 132 wave vectors, of which 68 are distinct, with tetrahedra for the conservation of energy. Natural isotopes add a width that doesn't depend on temperature. Widths here are full widths in THz, and a lifetime is τ = 1/(2π × width). These are the optical modes at Γ. The rule fails for a mode that is wider than its frequency, and overstates the isotopes' width in a flat branch. No separate long-range electric term is added to the phonons, so the splitting of longitudinal from transverse optical modes is missing at Γ and rough near it.

| Mode | THz | Width at 100 K | 300 K | 600 K | From isotopes | Lifetime at 300 K (ps) |
| --- | --- | --- | --- | --- | --- | --- |
| 4 | 0.84 | 0.0027 | 0.0094 | 0.0195 | 0.0000 | 16.9 |
| 5 | 0.84 | 0.0023 | 0.0082 | 0.0171 | 0.0000 | 19.3 |
| 6 | 0.99 | 0.0017 | 0.0062 | 0.0129 | 0.0000 | 25.7 |
| 7 | 1.02 | 0.0012 | 0.0046 | 0.0097 | 0.0000 | 34.3 |
| 8 | 1.35 | 0.0040 | 0.0155 | 0.0328 | 0.0002 | 10.2 |
| 9 | 1.64 | 0.0041 | 0.0147 | 0.0307 | 0.0002 | 10.6 |
| 10 | 1.78 | 0.0038 | 0.0141 | 0.0295 | 0.0004 | 11.0 |
| 11 | 1.97 | 0.0071 | 0.0309 | 0.0667 | 0.0002 | 5.13 |
| 12 | 2.12 | 0.0056 | 0.0246 | 0.0533 | 0.0001 | 6.43 |
| 13 | 2.20 | 0.0072 | 0.0313 | 0.0679 | 0.0002 | 5.06 |
| 14 | 2.22 | 0.0067 | 0.0278 | 0.0599 | 0.0001 | 5.69 |
| 15 | 2.49 | 0.0055 | 0.0270 | 0.0602 | 0.0002 | 5.85 |
| 16 | 2.53 | 0.0066 | 0.0286 | 0.0624 | 0.0002 | 5.52 |
| 17 | 2.63 | 0.0067 | 0.0346 | 0.0779 | 0.0004 | 4.55 |
| 18 | 2.78 | 0.0068 | 0.0373 | 0.0842 | 0.0006 | 4.20 |
| 19 | 2.95 | 0.0107 | 0.0556 | 0.1254 | 0.0003 | 2.85 |
| 20 | 2.97 | 0.0070 | 0.0247 | 0.0516 | 0.0005 | 6.32 |
| 21 | 2.99 | 0.0069 | 0.0260 | 0.0551 | 0.0006 | 5.99 |
| 22 | 3.09 | 0.0060 | 0.0252 | 0.0549 | 0.0011 | 6.03 |
| 23 | 3.62 | 0.0088 | 0.0335 | 0.0733 | 0.0002 | 4.73 |
| 24 | 3.81 | 0.0099 | 0.0370 | 0.0797 | 0.0002 | 4.27 |
| 25 | 3.87 | 0.0234 | 0.0880 | 0.1887 | 0.0003 | 1.80 |
| 26 | 4.10 | 0.0211 | 0.0794 | 0.1699 | 0.0004 | 1.99 |
| 27 | 4.17 | 0.0172 | 0.0666 | 0.1441 | 0.0004 | 2.38 |
| 28 | 4.51 | 0.0212 | 0.0794 | 0.1706 | 0.0006 | 1.99 |
| 29 | 4.74 | 0.0202 | 0.0706 | 0.1491 | 0.0005 | 2.24 |
| 30 | 4.89 | 0.0203 | 0.0708 | 0.1482 | 0.0005 | 2.23 |
| 31 | 5.68 | 0.0279 | 0.0991 | 0.2119 | 0.0006 | 1.60 |
| 32 | 5.72 | 0.0225 | 0.0801 | 0.1705 | 0.0006 | 1.97 |
| 33 | 6.12 | 0.0212 | 0.0759 | 0.1611 | 0.0004 | 2.08 |
| 34 | 6.99 | 0.0245 | 0.1043 | 0.2296 | 0.0009 | 1.51 |
| 35 | 7.05 | 0.0254 | 0.1085 | 0.2416 | 0.0005 | 1.46 |
| 36 | 7.45 | 0.0220 | 0.0980 | 0.2199 | 0.0006 | 1.61 |
| 37 | 8.33 | 0.1026 | 0.3489 | 0.7352 | 0.0014 | 0.454 |
| 38 | 8.52 | 0.1208 | 0.3933 | 0.8214 | 0.0009 | 0.404 |
| 39 | 8.59 | 0.1254 | 0.4146 | 0.8688 | 0.0007 | 0.383 |
| 40 | 9.01 | 0.1188 | 0.3615 | 0.7469 | 0.0014 | 0.439 |
| 41 | 9.08 | 0.1339 | 0.4053 | 0.8362 | 0.0010 | 0.392 |
| 42 | 9.21 | 0.1201 | 0.3821 | 0.8036 | 0.0016 | 0.415 |
| 43 | 10.82 | 0.1261 | 0.4293 | 0.9102 | 0.2733 | 0.227 |
| 44 | 10.88 | 0.1047 | 0.3164 | 0.6477 | 0.2163 | 0.299 |
| 45 | 10.94 | 0.0954 | 0.2783 | 0.5717 | 0.2116 | 0.325 |
| 46 | 11.03 | 0.1300 | 0.4132 | 0.8554 | 0.3043 | 0.222 |
| 47 | 11.19 | 0.1075 | 0.3366 | 0.6958 | 0.0867 | 0.376 |
| 48 | 12.13 | 0.1081 | 0.3348 | 0.6902 | 0.0065 | 0.466 |
| 49 | 12.14 | 0.1612 | 0.5407 | 1.1203 | 0.0029 | 0.293 |
| 50 | 12.51 | 0.2049 | 0.7226 | 1.5026 | 0.0045 | 0.219 |
| 51 | 12.71 | 0.2254 | 0.7890 | 1.6371 | 0.0122 | 0.199 |
| 52 | 13.80 | 0.2075 | 0.5369 | 1.0750 | 0.0058 | 0.293 |
| 53 | 14.12 | 0.2536 | 0.6364 | 1.2645 | 0.0118 | 0.246 |
| 54 | 14.28 | 0.1064 | 0.3291 | 0.6932 | 0.0735 | 0.395 |
| 55 | 14.45 | 0.1840 | 0.4619 | 0.9212 | 0.0439 | 0.315 |
| 56 | 14.73 | 0.1392 | 0.3569 | 0.7232 | 0.0935 | 0.353 |
| 57 | 14.77 | 0.1947 | 0.4783 | 0.9462 | 0.0312 | 0.312 |
| 58 | 14.88 | 0.1630 | 0.4033 | 0.8023 | 0.0616 | 0.342 |
| 59 | 14.95 | 0.1695 | 0.3990 | 0.7835 | 0.0211 | 0.379 |
| 60 | 15.17 | 0.2566 | 0.6315 | 1.2498 | 0.0395 | 0.237 |
| 61 | 15.25 | 0.3081 | 0.7221 | 1.4088 | 0.0292 | 0.212 |
| 62 | 15.47 | 0.1623 | 0.4253 | 0.8621 | 0.0627 | 0.326 |
| 63 | 15.80 | 0.1478 | 0.3704 | 0.7376 | 0.0357 | 0.392 |
| 64 | 15.98 | 0.1462 | 0.3548 | 0.6980 | 0.0235 | 0.421 |
| 65 | 16.13 | 0.1583 | 0.4158 | 0.8325 | 0.0680 | 0.329 |
| 66 | 16.30 | 0.1512 | 0.3706 | 0.7313 | 0.1672 | 0.296 |
| 67 | 16.40 | 0.1589 | 0.3910 | 0.7735 | 0.1619 | 0.288 |
| 68 | 16.60 | 0.1506 | 0.3691 | 0.7298 | 0.1443 | 0.310 |
| 69 | 16.67 | 0.1597 | 0.3937 | 0.7803 | 0.2737 | 0.239 |
| 70 | 16.80 | 0.1519 | 0.3656 | 0.7187 | 0.0671 | 0.368 |
| 71 | 17.27 | 0.5506 | 1.2206 | 2.3363 | 0.0007 | 0.130 |
| 72 | 17.34 | 0.2772 | 0.6205 | 1.1985 | 0.0020 | 0.256 |
| 73 | 17.62 | 0.2680 | 0.6251 | 1.2156 | 0.0462 | 0.237 |
| 74 | 17.89 | 0.3879 | 0.9031 | 1.7716 | 0.0144 | 0.173 |
| 75 | 18.07 | 0.3393 | 0.8129 | 1.6106 | 0.0098 | 0.193 |
| 76 | 19.16 | 0.4208 | 0.8022 | 1.5131 | 0.0400 | 0.189 |
| 77 | 19.73 | 0.4773 | 1.0412 | 2.0298 | 0.0184 | 0.150 |
| 78 | 19.78 | 0.5007 | 1.0810 | 2.1027 | 0.0158 | 0.145 |
| 79 | 21.76 | 0.7207 | 1.7251 | 3.4133 | 0.0000 | 0.0923 |
| 80 | 21.86 | 0.7333 | 1.6996 | 3.3379 | 0.0030 | 0.0935 |
| 81 | 22.14 | 0.6269 | 1.4832 | 2.9504 | 0.0003 | 0.107 |
| 82 | 22.69 | 0.4922 | 1.0675 | 2.0583 | 0.0184 | 0.147 |
| 83 | 22.75 | 0.4831 | 1.0543 | 2.0375 | 0.0231 | 0.148 |
| 84 | 22.86 | 0.4431 | 1.0284 | 2.0140 | 0.0054 | 0.154 |
| 85 | 26.31 | 0.2909 | 0.8479 | 1.7231 | 0.0334 | 0.181 |
| 86 | 26.42 | 0.3486 | 0.9655 | 1.9464 | 0.0357 | 0.159 |
| 87 | 26.57 | 0.3580 | 0.9672 | 1.9392 | 0.0453 | 0.157 |
| 88 | 26.74 | 0.3536 | 0.8852 | 1.7511 | 0.0515 | 0.170 |
| 89 | 26.89 | 0.3456 | 0.8780 | 1.7362 | 0.0686 | 0.168 |
| 90 | 26.98 | 0.3518 | 0.7601 | 1.4552 | 0.0607 | 0.194 |
| 91 | 29.08 | 0.2746 | 0.5549 | 1.0288 | 0.0276 | 0.273 |
| 92 | 30.28 | 0.3576 | 0.6424 | 1.1455 | 0.0239 | 0.239 |
| 93 | 30.45 | 0.3210 | 0.5481 | 0.9623 | 0.0454 | 0.268 |
| 94 | 30.83 | 0.3057 | 0.5402 | 0.9566 | 0.1152 | 0.243 |
| 95 | 30.98 | 0.3008 | 0.5165 | 0.9067 | 0.0575 | 0.277 |
| 96 | 31.02 | 0.2656 | 0.4509 | 0.7888 | 0.1350 | 0.272 |
| 97 | 109.26 | 0.0072 | 0.0271 | 0.0573 | the rule fails | none |
| 98 | 109.39 | 0.0023 | 0.0105 | 0.0233 | the rule fails | none |
| 99 | 109.44 | 0.0033 | 0.0135 | 0.0290 | the rule fails | none |
| 100 | 109.47 | 0.0025 | 0.0119 | 0.0264 | 3.9782 | 0.0399 |
| 101 | 109.67 | 0.0017 | 0.0079 | 0.0175 | 3.7095 | 0.0428 |
| 102 | 109.77 | 0.0028 | 0.0118 | 0.0258 | 4.6892 | 0.0339 |
| 103 | 111.39 | 0.0067 | 0.0147 | 0.0270 | the rule fails | none |
| 104 | 111.65 | 0.0060 | 0.0129 | 0.0235 | the rule fails | none |
| 105 | 111.72 | 0.0109 | 0.0233 | 0.0426 | the rule fails | none |
| 106 | 111.73 | 0.0091 | 0.0195 | 0.0355 | the rule fails | none |
| 107 | 111.79 | 0.0108 | 0.0237 | 0.0435 | the rule fails | none |
| 108 | 111.89 | 0.0040 | 0.0086 | 0.0158 | the rule fails | none |

Over the whole mesh at 300 K, with the branches numbered by frequency and the means weighted by heat capacity:

| Branch | Mean THz | Heat capacity (kJ/(m³ K)) | Mean speed (km/s) | Mean width (THz) | Particle conductivity (mW/(m K)) |
| --- | --- | --- | --- | --- | --- |
| 1 | 1.22 | 38.4 | 1.083 | 0.0195 | 243.1 |
| 2 | 1.36 | 38.4 | 1.022 | 0.0225 | 236.2 |
| 3 | 1.49 | 38.4 | 0.884 | 0.0239 | 138.0 |
| 4 | 1.56 | 38.7 | 0.804 | 0.0213 | 125.9 |
| 5 | 1.68 | 38.6 | 0.694 | 0.0243 | 104.8 |
| 6 | 1.77 | 38.6 | 0.688 | 0.0230 | 79.1 |
| 7 | 1.87 | 38.6 | 0.754 | 0.0216 | 106.5 |
| 8 | 1.95 | 38.5 | 0.643 | 0.0193 | 70.9 |
| 9 | 2.06 | 38.5 | 0.637 | 0.0209 | 76.4 |
| 10 | 2.13 | 38.5 | 0.565 | 0.0185 | 58.4 |
| 11 | 2.21 | 38.5 | 0.576 | 0.0240 | 49.7 |
| 12 | 2.34 | 38.4 | 0.578 | 0.0336 | 38.1 |
| 13 | 2.46 | 38.4 | 0.549 | 0.0443 | 23.1 |
| 14 | 2.59 | 38.3 | 0.562 | 0.0433 | 27.2 |
| 15 | 2.71 | 38.3 | 0.475 | 0.0352 | 21.0 |
| 16 | 2.78 | 38.2 | 0.469 | 0.0361 | 17.7 |
| 17 | 2.87 | 38.2 | 0.523 | 0.0500 | 20.2 |
| 18 | 2.99 | 38.1 | 0.352 | 0.0705 | 7.1 |
| 19 | 3.38 | 37.9 | 1.338 | 0.1565 | 38.1 |
| 20 | 3.72 | 37.7 | 1.804 | 0.1473 | 72.6 |
| 21 | 4.05 | 37.5 | 1.610 | 0.1627 | 56.6 |
| 22 | 4.29 | 37.4 | 1.500 | 0.1635 | 59.2 |
| 23 | 4.52 | 37.2 | 1.539 | 0.1540 | 57.2 |
| 24 | 4.75 | 37.0 | 1.564 | 0.1569 | 60.4 |
| 25 | 5.11 | 36.7 | 1.402 | 0.1786 | 35.4 |
| 26 | 5.28 | 36.6 | 1.439 | 0.1727 | 38.6 |
| 27 | 5.48 | 36.5 | 1.422 | 0.1702 | 38.8 |
| 28 | 5.83 | 36.1 | 1.417 | 0.1611 | 39.0 |
| 29 | 6.02 | 36.0 | 1.360 | 0.1588 | 39.8 |
| 30 | 6.19 | 35.8 | 1.331 | 0.1605 | 36.9 |
| 31 | 6.38 | 35.6 | 1.121 | 0.1714 | 24.4 |
| 32 | 6.53 | 35.5 | 1.132 | 0.1685 | 20.2 |
| 33 | 6.76 | 35.3 | 0.833 | 0.1790 | 11.1 |
| 34 | 7.21 | 34.8 | 1.058 | 0.1978 | 12.7 |
| 35 | 7.40 | 34.6 | 0.946 | 0.1976 | 10.5 |
| 36 | 7.72 | 34.3 | 1.090 | 0.2048 | 13.0 |
| 37 | 8.40 | 33.5 | 1.126 | 0.2562 | 11.5 |
| 38 | 8.53 | 33.3 | 1.232 | 0.2612 | 13.5 |
| 39 | 8.67 | 33.2 | 1.169 | 0.2729 | 12.0 |
| 40 | 8.88 | 32.9 | 1.265 | 0.2766 | 13.0 |
| 41 | 9.02 | 32.8 | 1.191 | 0.2969 | 10.9 |
| 42 | 9.16 | 32.6 | 1.246 | 0.3145 | 11.1 |
| 43 | 10.75 | 30.5 | 0.465 | 0.4624 | 1.3 |
| 44 | 10.87 | 30.4 | 0.350 | 0.7054 | 0.9 |
| 45 | 10.95 | 30.3 | 0.363 | 0.6782 | 0.5 |
| 46 | 11.08 | 30.1 | 0.419 | 0.5533 | 1.0 |
| 47 | 11.32 | 29.8 | 1.021 | 0.3749 | 6.1 |
| 48 | 11.69 | 29.3 | 0.937 | 0.3431 | 5.3 |
| 49 | 12.30 | 28.4 | 0.561 | 0.5013 | 1.3 |
| 50 | 12.50 | 28.1 | 0.547 | 0.6254 | 1.0 |
| 51 | 12.67 | 27.9 | 0.594 | 0.6562 | 0.9 |
| 52 | 13.10 | 27.3 | 0.978 | 0.5599 | 3.2 |
| 53 | 13.40 | 26.8 | 1.124 | 0.5836 | 3.9 |
| 54 | 13.57 | 26.6 | 1.143 | 0.5905 | 3.9 |
| 55 | 14.16 | 25.8 | 0.668 | 0.5072 | 1.7 |
| 56 | 14.34 | 25.5 | 0.642 | 0.4983 | 1.6 |
| 57 | 14.48 | 25.3 | 0.618 | 0.4716 | 1.5 |
| 58 | 14.59 | 25.1 | 0.634 | 0.4805 | 1.5 |
| 59 | 14.71 | 25.0 | 0.687 | 0.5053 | 1.6 |
| 60 | 14.87 | 24.8 | 0.742 | 0.5422 | 1.8 |
| 61 | 15.01 | 24.6 | 0.625 | 0.5885 | 1.4 |
| 62 | 15.13 | 24.4 | 0.757 | 0.6227 | 1.8 |
| 63 | 15.31 | 24.1 | 0.844 | 0.6430 | 2.2 |
| 64 | 15.51 | 23.8 | 0.729 | 0.6227 | 1.7 |
| 65 | 15.65 | 23.6 | 0.736 | 0.5703 | 1.7 |
| 66 | 15.77 | 23.5 | 0.746 | 0.5549 | 1.7 |
| 67 | 15.90 | 23.3 | 0.695 | 0.5626 | 1.2 |
| 68 | 16.02 | 23.1 | 0.667 | 0.5391 | 1.3 |
| 69 | 16.19 | 22.9 | 0.583 | 0.5187 | 1.2 |
| 70 | 16.44 | 22.5 | 0.512 | 0.5799 | 0.8 |
| 71 | 16.54 | 22.4 | 0.594 | 0.5681 | 1.2 |
| 72 | 16.73 | 22.1 | 0.794 | 0.5575 | 1.9 |
| 73 | 17.66 | 20.8 | 0.592 | 0.8794 | 0.7 |
| 74 | 17.87 | 20.5 | 0.853 | 0.9324 | 1.5 |
| 75 | 18.26 | 20.0 | 0.711 | 0.9013 | 1.3 |
| 76 | 18.78 | 19.2 | 0.783 | 0.7906 | 0.9 |
| 77 | 19.00 | 18.9 | 1.051 | 0.9244 | 1.5 |
| 78 | 19.62 | 18.1 | 0.972 | 0.9468 | 1.2 |
| 79 | 23.68 | 13.2 | 1.931 | 1.1942 | 3.0 |
| 80 | 23.83 | 13.0 | 2.065 | 1.2188 | 3.4 |
| 81 | 24.15 | 12.6 | 2.203 | 1.0862 | 3.9 |
| 82 | 24.48 | 12.3 | 2.382 | 1.1014 | 4.2 |
| 83 | 24.61 | 12.1 | 2.466 | 1.0576 | 4.7 |
| 84 | 24.84 | 11.9 | 2.419 | 1.0470 | 4.1 |
| 85 | 27.08 | 9.8 | 1.221 | 0.7980 | 1.3 |
| 86 | 27.22 | 9.7 | 1.321 | 0.7597 | 1.7 |
| 87 | 27.34 | 9.6 | 1.245 | 0.9266 | 1.2 |
| 88 | 27.74 | 9.2 | 1.509 | 0.9622 | 1.5 |
| 89 | 27.91 | 9.1 | 1.451 | 0.9979 | 1.3 |
| 90 | 28.02 | 9.0 | 1.478 | 0.8689 | 1.7 |
| 91 | 29.22 | 8.1 | 0.555 | 0.8009 | 0.3 |
| 92 | 29.42 | 7.9 | 0.726 | 0.8385 | 0.6 |
| 93 | 29.79 | 7.6 | 0.717 | 0.6196 | 0.6 |
| 94 | 30.53 | 7.1 | 0.475 | 0.6778 | 0.2 |
| 95 | 30.70 | 7.0 | 0.506 | 0.6327 | 0.2 |
| 96 | 30.76 | 7.0 | 0.465 | 0.6546 | 0.1 |
| 97 | 109.19 | 0.0 | 0.197 | the rule fails | 0.0 |
| 98 | 109.32 | 0.0 | 0.219 | the rule fails | 0.0 |
| 99 | 109.36 | 0.0 | 0.247 | the rule fails | 0.0 |
| 100 | 109.40 | 0.0 | 0.306 | 4.6419 | 0.0 |
| 101 | 109.61 | 0.0 | 0.404 | 4.5242 | 0.0 |
| 102 | 109.72 | 0.0 | 0.407 | 4.3498 | 0.0 |
| 103 | 111.58 | 0.0 | 0.220 | the rule fails | 0.0 |
| 104 | 111.89 | 0.0 | 0.277 | the rule fails | 0.0 |
| 105 | 111.93 | 0.0 | 0.260 | the rule fails | 0.0 |
| 106 | 111.97 | 0.0 | 0.275 | the rule fails | 0.0 |
| 107 | 112.04 | 0.0 | 0.286 | the rule fails | 0.0 |
| 108 | 112.14 | 0.0 | 0.283 | the rule fails | 0.0 |

The heat capacity comes to 2.61 MJ/(m³ K), and the last column to 2.28 W/(m K). The mean mode moves at 0.94 km/s and has a width of 0.34 THz, against a mean spacing between branches of 112.34/108 = 1.0 THz. Weighted by the particle conductivity, the median speed is 1.77 km/s, the median lifetime 7.5 ps and the median mean free path 7.8 nm.

#### The conductivity

Conductivities are in W/(m K). x, y and z are the Cartesian axes in which the conventional cell's unit vectors are a = (−0.995, 0.090, 0.033), b = (−0.083, 0.997, −0.001), c = (−0.035, −0.004, −0.999).

| T (K) | xx | yy | zz | yz | xz | xy | Mean as particles | Mean between branches | Mean in total | Width ÷ frequency, capped at 100%, mean by heat capacity |
| --- | --- | --- | --- | --- | --- | --- | --- | --- | --- | --- |
| 50 | 17.992 | 18.551 | 13.297 | −1.068 | 1.244 | 5.214 | 16.557 | 0.056 | 16.613 | 0.2% |
| 100 | 9.011 | 8.336 | 5.864 | −0.525 | 0.437 | 2.141 | 7.553 | 0.184 | 7.737 | 0.6% |
| 150 | 6.142 | 5.430 | 3.836 | −0.341 | 0.279 | 1.303 | 4.817 | 0.319 | 5.136 | 1.1% |
| 200 | 4.735 | 4.100 | 2.987 | −0.264 | 0.221 | 0.926 | 3.510 | 0.431 | 3.941 | 1.7% |
| 300 | 3.409 | 2.892 | 2.272 | −0.195 | 0.176 | 0.580 | 2.278 | 0.580 | 2.858 | 2.8% |
| 400 | 2.776 | 2.344 | 1.959 | −0.161 | 0.157 | 0.422 | 1.694 | 0.666 | 2.360 | 3.9% |
| 500 | 2.399 | 2.035 | 1.778 | −0.139 | 0.146 | 0.333 | 1.351 | 0.720 | 2.071 | 5.0% |
| 600 | 2.145 | 1.836 | 1.658 | −0.123 | 0.138 | 0.277 | 1.125 | 0.755 | 1.880 | 6.0% |
| 750 | 1.888 | 1.642 | 1.536 | −0.105 | 0.129 | 0.223 | 0.900 | 0.789 | 1.689 | 7.5% |
| 900 | 1.715 | 1.515 | 1.451 | −0.091 | 0.122 | 0.187 | 0.750 | 0.810 | 1.560 | 9.0% |

At 300 K the principal values are 2.11, 2.68 and 3.79, and the terms between branches give 20% of the mean. From 300 to 600 K the mean goes as T to the power −0.60, where particles with a classical heat capacity would give −1. The value at 50 K hangs on few modes, and is the least sure.

With the heat capacity C, the mean conductivity gives the diffusivity κ/C, which sets how fast a change of temperature spreads, and the effusivity √(κC), which sets how much heat a surface takes up.

| T (K) | κ (W/(m K)) | C (MJ/(m³ K)) | Diffusivity (mm²/s) | Effusivity (W √s/(m² K)) |
| --- | --- | --- | --- | --- |
| 100 | 7.74 | 1.18 | 6.56 | 3020 |
| 300 | 2.86 | 2.61 | 1.09 | 2730 |
| 600 | 1.88 | 3.33 | 0.564 | 2500 |

#### Which phonons carry it

| Frequency (THz) | Particle conductivity at 300 K (mW/(m K)) |
| --- | --- |
| 0.00 to 5.62 | 1941.2 |
| 5.62 to 11.24 | 243.6 |
| 11.24 to 16.85 | 50.7 |
| 16.85 to 22.47 | 8.1 |
| 22.47 to 28.09 | 30.3 |
| 28.09 to 33.71 | 3.9 |
| 33.71 to 39.32 | 0.0 |
| 39.32 to 44.94 | 0.0 |
| 44.94 to 50.56 | 0.0 |
| 50.56 to 56.18 | 0.0 |
| 56.18 to 61.79 | 0.0 |
| 61.79 to 67.41 | 0.0 |
| 67.41 to 73.03 | 0.0 |
| 73.03 to 78.65 | 0.0 |
| 78.65 to 84.26 | 0.0 |
| 84.26 to 89.88 | 0.0 |
| 89.88 to 95.50 | 0.0 |
| 95.50 to 101.12 | 0.0 |
| 101.12 to 106.73 | 0.0 |
| 106.73 to 112.35 | 0.0 |

| Mean free path up to (nm) | Share of the particle conductivity |
| --- | --- |
| 0.24 | 0.8% |
| 0.48 | 3.2% |
| 0.96 | 7.6% |
| 1.9 | 16.4% |
| 3.9 | 29.4% |
| 7.7 | 49.2% |
| 15 | 68.6% |
| 31 | 87.9% |
| 62 | 95.9% |
| 124 | 97.9% |

Walls a distance L apart add a rate of about v/L to each mode. This is the mean conductivity with them, taking the terms between branches as unchanged, beside that of an isotopically pure crystal.

| T (K) | Large crystal | L = 10 nm | L = 30 nm | L = 100 nm | L = 1,000 nm | No isotopes |
| --- | --- | --- | --- | --- | --- | --- |
| 100 | 7.74 | 2.02 | 3.47 | 5.24 | 7.26 | 7.95 |
| 300 | 2.86 | 1.84 | 2.27 | 2.60 | 2.82 | 2.88 |
| 600 | 1.88 | 1.55 | 1.71 | 1.81 | 1.87 | 1.89 |

#### Convergence

At 300 K, as means over directions in W/(m K):

| Run | Wave vectors | Range of the constants (Å) | As particles | Between branches | Total |
| --- | --- | --- | --- | --- | --- |
| Main | 132 | 4.96 | 2.278 | 0.580 | 2.858 |
| Coarser mesh | 45 | 4.96 | 2.316 | 0.580 | 2.896 |
| Coarser mesh and shorter range | 45 | 4.07 | 1.922 | 0.594 | 2.516 |

The conductivity of ordering F1-81 by mesh, at 300 K in W/(m K):

| Run | Wave vectors | Of those, on the line through Γ along the cell's longest repeat | Along that repeat | Along a | Along b | Along c | Mean | Largest share of the particle part in one mode and its images |
| --- | --- | --- | --- | --- | --- | --- | --- | --- |
| Main | 132 | 2 | 2.28 | 3.29 | 2.80 | 2.28 | 2.86 | 2% |
| Second run | 216 | 3 | 3.51 | 3.25 | 2.74 | 3.51 | 3.23 | 3% |

The bar below also uses the test against r²SCAN+rVV10 that was made for the thermal expansion, in which the potential's harmonic forces were 1.01 times DFT's, and its anharmonic ones 0.99 times.

The runs' differences give an error bar on the mean at 300 K. Where the finer mesh gives more, what a mesh misses is taken to go as its spacing. The particle part goes as the harmonic constants to the power 3.5, over the square of the cubic ones, and the coherence roughly as the root of the harmonic ones. Scaling each set to match DFT's forces gives the last two rows.

| Source | Arithmetic | Change (W/(m K)) |
| --- | --- | --- |
| Mesh | 2.896 − 2.858 | 0.038 |
| Range of the constants | 2.516 − 2.896 | −0.380 |
| The potential against DFT, in the particle part | 2.278 × (0.99²/1.01^3.5 − 1) | −0.122 |
| The potential against DFT, in the coherence | 0.580 × (1/√1.01 − 1) | −0.003 |

The root of the sum of their squares is 0.401 W/(m K).

A finite mesh misses the longest sound waves, and relaxation times treat collisions that keep the crystal momentum as if they resisted the flow. Both tend to make the value too low, and leaving out four-phonon scattering and defects makes it too high.

### The polymorph's values

| T (K) | Mean over directions (W/(m K)) | Share from coherence between branches | Spread among orderings |
| --- | --- | --- | --- |
| 100 | 9.22 | 2% | 1.4 |
| 200 | 4.56 | 10% | 0.56 |
| 300 | 3.24 | 18% | 0.35 |
| 600 | 2.05 | 37% | 0.15 |
| 900 | 1.66 | 48% | 0.094 |

At 300 K the mean is 3.2 ± 0.4 W/(m K). That bar is the mean's alone, and covers the mesh and the range of the third-order constants, and the potential's difference from DFT. It doesn't cover the harmonic supercell's size, four-phonon scattering, the shift of frequencies with temperature or defects, which may matter more.

At 300 K ordering F1-2 conducts 3.06, 2.76 and 4.66 W/(m K) along its conventional axes a, b and c. Half of its particle part comes from mean free paths under 12 nm, and grains of 30 nm would bring the average over the orderings down to 2.33 W/(m K).

The error bar is the weighted mean of the orderings' own, which are 0.316 for ordering F1-2 and 0.401 for ordering F1-81. The main mesh of ordering F1-2 misses the sound waves that run straight along the cell's longest repeat. It gives 4.64 W/(m K) that way at 300 K, against 3.60 on 216 wave vectors, which include them, and the mean goes from 3.55 to 3.16. A mesh that is fine along that line and coarse across it can overstate those waves instead. The bar doesn't cover this, and the anisotropy and the course with temperature in that direction are no surer than these differences. In ordering F1-2 a single mode and its images carry 20% of the particle part, which a finer mesh may change. The main mesh of ordering F1-81 misses the sound waves that run straight along the cell's longest repeat. It gives 2.28 W/(m K) that way at 300 K, against 3.51 on 216 wave vectors, which include them, and the mean goes from 2.86 to 3.23. A mesh that is fine along that line and coarse across it can overstate those waves instead. The bar doesn't cover this, and the anisotropy and the course with temperature in that direction are no surer than these differences. In ordering F1-2 48% of the rms force at 100 K isn't harmonic, so its values at that temperature and above are rough. In ordering F1-81 48% of the rms force at 100 K isn't harmonic, so its values at that temperature and above are rough. No separate long-range electric term is added to the phonons, so the splitting of longitudinal from transverse optical modes is missing at Γ and rough near it. The values are for a perfect crystal, and assume that the phase survives at each temperature.

## Inelastic neutron scattering of polymorph S1

The phonons here are calculated in the learned interatomic potential that was used for the structure search.

A neutron that creates a phonon loses that phonon's energy, so the scattering at each momentum transfer Q maps the spectrum. For one mode of angular frequency ω and eigenvector e, the strength is |Σ b·exp(−Q·U·Q/2)·(Q·e)/√m|²·(n + 1)·ħ/(2ω). Σ runs over the primitive cell's N atoms, b is the natural element's coherent scattering length in pymatgen's table, U the atom's mean square displacement, m its mass and n the mode's occupation. The dynamical matrix is taken at Q with the atoms' positions in its phases, so e already holds the phase factor through which the atoms interfere. S(Q, E) is the sum of the strengths in an energy bin, averaged over the directions of Q, and divided by N and by the bin's width. Modes under 0.1 THz are left out.

Polymorph S1 is an ensemble of orderings. This covers ordering F1-2 (P-1, 36 atoms) and ordering F1-81 (P1, 36 atoms), which stand for 54% and 46% of its weight at 300 K, each for itself and for any uncalculated orderings that are assigned to it. In DFT F1-4 relaxes to the same structure as F1-2, so their shares are added. In DFT F1-1 relaxes to the same structure as F1-2, so their shares are added.

### Ordering F1-2

The phonons are the learned potential's, from a supercell of 648 atoms. In each of 40 shells of Q, 0.25 1/Å thick, 100 vectors were drawn at random. The table gives S(Q, E) in thousandths of fm² per meV and atom, averaged over ranges of Q in 1/Å. Empty rows are skipped. Below the optical modes the scattering comes from few of the vectors, and is the least sure. Warming fills the low modes, but its thermal factor also weakens every one-phonon line, so the warm spectrum can lie under the cold one at high energies.

| Energy (meV) | 20 K, Q 0 to 2 | 20 K, Q 2 to 4 | 20 K, Q 4 to 6 | 20 K, Q 6 to 8 | 20 K, Q 8 to 10 | 300 K, Q 2 to 10 |
| --- | --- | --- | --- | --- | --- | --- |
| 0.0 to 2.6 | 0.1 | 8.6 | 27.0 | 8.9 | 42.4 | 112.7 |
| 2.6 to 5.2 | 0.4 | 14.5 | 32.8 | 51.2 | 70.3 | 136.1 |
| 5.2 to 7.8 | 2.7 | 35.0 | 86.4 | 130.5 | 201.6 | 244.1 |
| 7.8 to 10.3 | 3.3 | 29.7 | 71.9 | 136.4 | 182.7 | 179.8 |
| 10.3 to 12.9 | 2.5 | 23.2 | 61.8 | 106.5 | 143.9 | 121.1 |
| 12.9 to 15.5 | 0.2 | 15.5 | 32.8 | 39.2 | 60.4 | 47.2 |
| 15.5 to 18.1 | 0.5 | 21.5 | 50.1 | 59.8 | 91.2 | 62.0 |
| 18.1 to 20.7 | 0.7 | 25.2 | 60.9 | 66.2 | 110.6 | 65.8 |
| 20.7 to 23.3 | 0.5 | 18.5 | 38.2 | 53.0 | 72.9 | 42.2 |
| 23.3 to 25.9 | 0.9 | 23.1 | 51.9 | 56.7 | 82.0 | 47.0 |
| 25.9 to 28.5 | 1.3 | 21.4 | 55.8 | 55.4 | 76.0 | 44.1 |
| 28.5 to 31.0 | 1.1 | 15.6 | 44.7 | 46.2 | 63.9 | 34.0 |
| 31.0 to 33.6 | 0.8 | 10.2 | 27.8 | 33.1 | 42.8 | 22.0 |
| 33.6 to 36.2 | 0.8 | 9.7 | 26.3 | 32.9 | 44.2 | 20.9 |
| 36.2 to 38.8 | 0.7 | 9.2 | 29.6 | 34.5 | 49.6 | 21.9 |
| 38.8 to 41.4 | 0.4 | 3.7 | 10.1 | 13.3 | 20.4 | 8.1 |
| 41.4 to 44.0 | 0.0 | 0.7 | 1.8 | 2.1 | 4.9 | 1.6 |
| 44.0 to 46.6 | 0.4 | 6.5 | 15.8 | 24.9 | 33.7 | 13.8 |
| 46.6 to 49.2 | 0.3 | 4.1 | 10.4 | 15.1 | 20.3 | 8.4 |
| 49.2 to 51.7 | 0.4 | 4.0 | 12.3 | 20.5 | 25.8 | 10.1 |
| 51.7 to 54.3 | 0.5 | 6.4 | 15.5 | 26.8 | 34.4 | 13.4 |
| 54.3 to 56.9 | 0.3 | 3.3 | 7.0 | 12.8 | 17.2 | 6.3 |
| 56.9 to 59.5 | 0.6 | 8.0 | 16.6 | 25.7 | 31.9 | 12.6 |
| 59.5 to 62.1 | 1.1 | 12.0 | 26.0 | 38.1 | 52.4 | 19.4 |
| 62.1 to 64.7 | 1.5 | 14.7 | 32.2 | 42.2 | 50.6 | 20.8 |
| 64.7 to 67.3 | 1.3 | 11.1 | 20.9 | 30.1 | 30.1 | 13.5 |
| 67.3 to 69.9 | 0.5 | 5.0 | 11.7 | 17.9 | 16.9 | 7.8 |
| 69.9 to 72.4 | 0.4 | 4.9 | 9.0 | 8.9 | 9.1 | 4.6 |
| 72.4 to 75.0 | 1.0 | 9.0 | 14.2 | 16.2 | 13.8 | 7.5 |
| 75.0 to 77.6 | 1.8 | 10.4 | 16.5 | 19.4 | 18.6 | 8.9 |
| 77.6 to 80.2 | 1.2 | 7.3 | 11.3 | 14.9 | 11.1 | 6.0 |
| 80.2 to 82.8 | 1.0 | 5.7 | 8.1 | 9.2 | 8.3 | 4.2 |
| 82.8 to 85.4 | 0.2 | 0.6 | 1.3 | 1.2 | 1.4 | 0.6 |
| 90.6 to 93.1 | 0.2 | 3.0 | 5.8 | 5.8 | 5.8 | 3.1 |
| 93.1 to 95.7 | 0.6 | 5.9 | 12.6 | 11.2 | 12.7 | 6.2 |
| 95.7 to 98.3 | 0.9 | 5.8 | 10.6 | 13.6 | 10.6 | 5.9 |
| 98.3 to 100.9 | 1.4 | 5.4 | 10.9 | 11.8 | 8.1 | 5.4 |
| 100.9 to 103.5 | 1.9 | 7.6 | 17.7 | 18.8 | 13.8 | 8.3 |
| 103.5 to 106.1 | 1.2 | 5.8 | 12.9 | 15.8 | 9.9 | 6.5 |
| 106.1 to 108.7 | 1.5 | 7.1 | 13.2 | 15.6 | 12.6 | 6.9 |
| 108.7 to 111.2 | 3.5 | 15.5 | 27.5 | 33.0 | 29.8 | 14.9 |
| 111.2 to 113.8 | 1.6 | 9.5 | 18.0 | 20.3 | 18.9 | 9.5 |
| 113.8 to 116.4 | 1.4 | 9.2 | 19.5 | 22.3 | 21.2 | 10.2 |
| 116.4 to 119.0 | 0.8 | 4.1 | 9.3 | 11.8 | 11.5 | 5.1 |
| 119.0 to 121.6 | 2.0 | 11.3 | 20.6 | 28.6 | 24.1 | 12.5 |
| 121.6 to 124.2 | 1.6 | 9.4 | 18.7 | 27.7 | 24.1 | 11.9 |
| 124.2 to 126.8 | 1.8 | 7.6 | 13.7 | 17.4 | 16.4 | 8.2 |
| 126.8 to 129.4 | 4.1 | 13.2 | 19.7 | 24.2 | 26.5 | 12.4 |
| 450.2 to 452.8 | 1.3 | 7.8 | 16.8 | 25.8 | 28.7 | 10.9 |
| 452.8 to 455.3 | 0.4 | 1.9 | 3.6 | 6.1 | 6.7 | 2.5 |
| 455.3 to 457.9 | 0.0 | 0.0 | 0.0 | 0.1 | 0.0 | 0.0 |
| 460.5 to 463.1 | 0.1 | 0.9 | 2.0 | 3.1 | 3.1 | 1.1 |
| 463.1 to 465.7 | 1.9 | 7.4 | 17.1 | 27.1 | 24.6 | 9.1 |

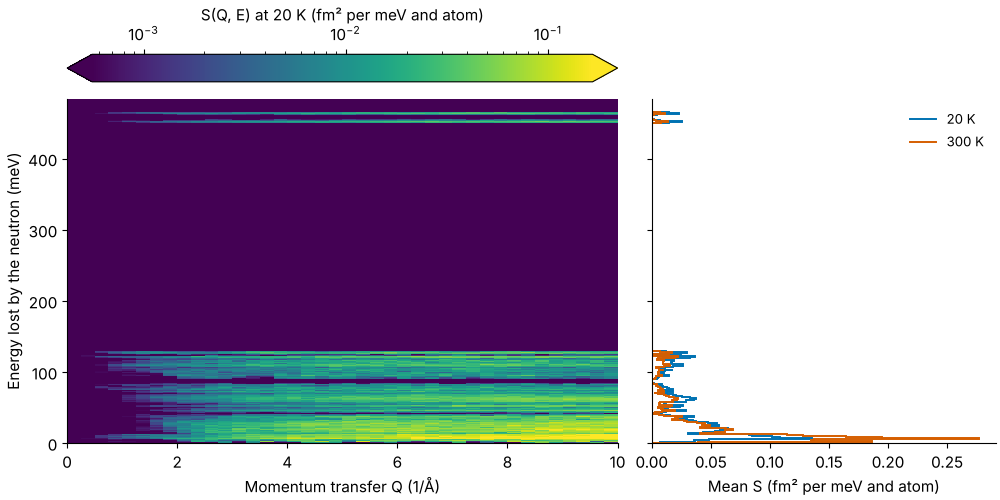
The coherent one-phonon scattering by a powder of ordering F1-2 at 20 K (left, on a logarithmic scale), and its mean over Q from 2 to 10 1/Å at two temperatures (right). The speckle comes from sampling 100 vectors in each shell of Q.

These are the peaks of the mean spectrum at 20 K. A peak is a bin, 1.29 meV wide, that stands over three combined standard errors above the dip between it and any higher one. The search starts after the first bin that lies wholly above 0.1 THz, and at most the ten highest are listed.

| Energy (meV) | THz | S (fm² per meV and atom) | Standard error of S over ten batches of directions |
| --- | --- | --- | --- |
| 7.1 | 1.72 | 0.1355 | ±0.0040 |
| 18.8 | 4.54 | 0.0671 | ±0.0036 |
| 25.2 | 6.10 | 0.0569 | ±0.0021 |
| 36.9 | 8.91 | 0.0357 | ±0.0015 |
| 45.9 | 11.10 | 0.0286 | ±0.0007 |
| 52.4 | 12.67 | 0.0265 | ±0.0015 |
| 62.7 | 15.17 | 0.0375 | ±0.0007 |
| 109.3 | 26.43 | 0.0266 | ±0.0010 |
| 122.2 | 29.56 | 0.0367 | ±0.0013 |
| 127.4 | 30.81 | 0.0296 | ±0.0008 |

### Ordering F1-81

The phonons are the learned potential's, from a supercell of 648 atoms. In each of 40 shells of Q, 0.25 1/Å thick, 100 vectors were drawn at random. The table gives S(Q, E) in thousandths of fm² per meV and atom, averaged over ranges of Q in 1/Å. Empty rows are skipped. Below the optical modes the scattering comes from few of the vectors, and is the least sure. Warming fills the low modes, but its thermal factor also weakens every one-phonon line, so the warm spectrum can lie under the cold one at high energies.

| Energy (meV) | 20 K, Q 0 to 2 | 20 K, Q 2 to 4 | 20 K, Q 4 to 6 | 20 K, Q 6 to 8 | 20 K, Q 8 to 10 | 300 K, Q 2 to 10 |
| --- | --- | --- | --- | --- | --- | --- |
| 0.0 to 2.6 | 0.1 | 1.9 | 9.9 | 35.2 | 48.2 | 121.8 |
| 2.6 to 5.2 | 0.6 | 14.6 | 40.6 | 59.1 | 82.2 | 163.5 |
| 5.2 to 7.8 | 3.0 | 34.7 | 88.4 | 129.8 | 183.7 | 242.7 |
| 7.8 to 10.3 | 3.3 | 30.9 | 73.7 | 131.1 | 188.0 | 183.0 |
| 10.3 to 12.9 | 2.3 | 25.8 | 56.4 | 100.6 | 141.7 | 120.0 |
| 12.9 to 15.5 | 0.3 | 14.4 | 28.6 | 37.9 | 57.0 | 43.9 |
| 15.5 to 18.1 | 0.4 | 18.1 | 54.0 | 59.4 | 82.1 | 61.3 |
| 18.1 to 20.7 | 0.7 | 23.8 | 57.4 | 58.7 | 92.8 | 60.1 |
| 20.7 to 23.3 | 0.9 | 22.0 | 48.7 | 51.4 | 79.9 | 47.9 |
| 23.3 to 25.8 | 0.9 | 23.6 | 56.5 | 59.8 | 88.3 | 51.0 |
| 25.8 to 28.4 | 0.8 | 19.2 | 47.3 | 52.7 | 79.2 | 41.7 |
| 28.4 to 31.0 | 1.1 | 16.5 | 45.1 | 47.5 | 62.3 | 34.7 |
| 31.0 to 33.6 | 1.0 | 11.3 | 29.0 | 33.7 | 44.3 | 23.0 |
| 33.6 to 36.2 | 0.8 | 10.4 | 29.6 | 36.1 | 49.8 | 23.4 |
| 36.2 to 38.8 | 0.8 | 9.1 | 27.4 | 34.4 | 46.5 | 21.2 |
| 38.8 to 41.3 | 0.4 | 3.1 | 10.7 | 13.9 | 18.6 | 8.1 |
| 41.3 to 43.9 | 0.0 | 0.6 | 1.5 | 2.2 | 4.0 | 1.4 |
| 43.9 to 46.5 | 0.5 | 7.6 | 17.1 | 27.7 | 37.9 | 15.7 |
| 46.5 to 49.1 | 0.3 | 3.4 | 10.2 | 13.9 | 18.1 | 7.8 |
| 49.1 to 51.7 | 0.3 | 4.4 | 12.6 | 19.5 | 25.0 | 10.2 |
| 51.7 to 54.3 | 0.5 | 6.2 | 15.8 | 28.3 | 36.8 | 14.3 |
| 54.3 to 56.8 | 0.2 | 2.6 | 5.9 | 10.4 | 12.9 | 5.1 |
| 56.8 to 59.4 | 0.6 | 6.5 | 14.5 | 21.1 | 26.7 | 10.9 |
| 59.4 to 62.0 | 1.0 | 11.0 | 26.7 | 40.3 | 50.3 | 20.1 |
| 62.0 to 64.6 | 1.4 | 13.5 | 28.4 | 40.2 | 47.1 | 19.6 |
| 64.6 to 67.2 | 1.5 | 12.7 | 26.1 | 33.0 | 36.3 | 16.1 |
| 67.2 to 69.8 | 0.7 | 6.4 | 12.9 | 20.5 | 18.9 | 8.9 |
| 69.8 to 72.3 | 0.3 | 2.4 | 4.2 | 5.5 | 5.4 | 2.6 |
| 72.3 to 74.9 | 1.3 | 10.6 | 17.0 | 21.3 | 18.7 | 9.7 |
| 74.9 to 77.5 | 1.3 | 9.6 | 17.0 | 18.8 | 16.6 | 8.8 |
| 77.5 to 80.1 | 1.6 | 6.7 | 11.7 | 14.4 | 12.6 | 6.3 |
| 80.1 to 82.7 | 1.1 | 5.9 | 11.7 | 12.7 | 11.4 | 5.8 |
| 82.7 to 85.3 | 0.1 | 0.2 | 0.5 | 0.6 | 0.3 | 0.2 |
| 87.9 to 90.4 | 0.0 | 0.4 | 0.7 | 0.5 | 0.5 | 0.3 |
| 90.4 to 93.0 | 0.2 | 3.2 | 7.0 | 6.4 | 4.8 | 3.3 |
| 93.0 to 95.6 | 0.7 | 6.9 | 11.6 | 13.6 | 11.5 | 6.5 |
| 95.6 to 98.2 | 1.3 | 6.2 | 10.6 | 13.1 | 10.0 | 5.9 |
| 98.2 to 100.8 | 1.3 | 5.0 | 11.4 | 12.6 | 11.0 | 5.8 |
| 100.8 to 103.4 | 1.7 | 7.1 | 16.5 | 17.1 | 15.1 | 8.0 |
| 103.4 to 105.9 | 1.1 | 5.9 | 12.1 | 13.0 | 11.1 | 6.1 |
| 105.9 to 108.5 | 1.5 | 5.7 | 11.8 | 13.8 | 11.0 | 6.1 |
| 108.5 to 111.1 | 2.5 | 12.2 | 20.8 | 24.7 | 24.7 | 12.0 |
| 111.1 to 113.7 | 2.0 | 10.6 | 19.6 | 22.5 | 22.3 | 11.1 |
| 113.7 to 116.3 | 1.3 | 9.1 | 17.2 | 23.3 | 19.0 | 10.0 |
| 116.3 to 118.9 | 1.0 | 6.3 | 11.3 | 15.3 | 15.1 | 7.0 |
| 118.9 to 121.4 | 2.4 | 12.7 | 27.2 | 29.1 | 29.1 | 14.9 |
| 121.4 to 124.0 | 1.9 | 11.5 | 19.0 | 25.7 | 22.6 | 12.1 |
| 124.0 to 126.6 | 2.0 | 9.5 | 16.5 | 20.8 | 20.6 | 10.2 |
| 126.6 to 129.2 | 3.7 | 10.6 | 16.7 | 26.7 | 26.4 | 12.0 |
| 449.6 to 452.2 | 0.6 | 3.6 | 8.4 | 13.0 | 12.8 | 5.3 |
| 452.2 to 454.8 | 1.0 | 5.2 | 11.0 | 20.4 | 19.6 | 7.7 |
| 454.8 to 457.4 | 0.1 | 0.4 | 0.7 | 0.8 | 1.1 | 0.4 |
| 459.9 to 462.5 | 0.5 | 3.3 | 6.6 | 9.7 | 9.7 | 3.6 |
| 462.5 to 465.1 | 1.6 | 5.8 | 13.1 | 19.4 | 19.5 | 7.0 |

These are the peaks of the mean spectrum at 20 K. A peak is a bin, 1.29 meV wide, that stands over three combined standard errors above the dip between it and any higher one. The search starts after the first bin that lies wholly above 0.1 THz, and at most the ten highest are listed.

| Energy (meV) | THz | S (fm² per meV and atom) | Standard error of S over ten batches of directions |
| --- | --- | --- | --- |
| 7.1 | 1.72 | 0.1327 | ±0.0035 |
| 18.7 | 4.53 | 0.0605 | ±0.0014 |
| 23.9 | 5.78 | 0.0642 | ±0.0012 |
| 34.2 | 8.28 | 0.0340 | ±0.0016 |
| 45.9 | 11.09 | 0.0231 | ±0.0006 |
| 52.3 | 12.65 | 0.0294 | ±0.0011 |
| 61.4 | 14.84 | 0.0353 | ±0.0006 |
| 64.0 | 15.46 | 0.0336 | ±0.0005 |
| 120.8 | 29.21 | 0.0366 | ±0.0014 |
| 127.3 | 30.77 | 0.0286 | ±0.0012 |

### Limits

As a test, six supercells were drawn from the harmonic phonons' own distribution of displacements, with zero-point motion. This is the rms force that the harmonic constants miss in them, as a share of the whole, at the first of 100, 300 and 600 K where it passes 40%. A large share need not shift an element's mean frequency much.

| T (K) | All atoms of ordering F1-2 | H | Li | O | Ag |
| --- | --- | --- | --- | --- | --- |
| 100 | 48% | 49% | 28% | 49% | 21% |

| T (K) | All atoms of ordering F1-81 | Ag | H | Li | O |
| --- | --- | --- | --- | --- | --- |
| 100 | 48% | 20% | 49% | 27% | 48% |

The bars cover the sampling alone. Incoherent scattering, absorption, scattering by several phonons and the modes' widths are left out, as is which Q and E an instrument can reach. In ordering F1-2 48% of the rms force at 100 K isn't harmonic, so its values at that temperature and above are rough. In ordering F1-81 48% of the rms force at 100 K isn't harmonic, so its values at that temperature and above are rough. No separate long-range electric term is added to the phonons, so the splitting of longitudinal from transverse optical modes is missing at Γ and rough near it. Ordinary hydrogen scatters mostly incoherently, so a measured spectrum would follow its own motion instead.

## Powder patterns and thermal motion of polymorph S1

DFT here is VASP in r²SCAN+rVV10.

The phonons here are calculated in the learned interatomic potential that was used for the structure search.

A powder pattern is how a laboratory would recognise the phase. The lines' places follow from the cell by Bragg's law, λ = 2d sin θ, and their strengths from the structure factor F = Σ f·exp(−2π² g·U·g)·exp(2πi g·r), summed over the atoms. Here g is the reciprocal vector of length 1/d, r an atom's place, U its tensor of mean square displacements, and f its scattering strength. For X-rays f starts at the atomic number and falls with sin θ/λ, and for neutrons it's a fixed length, which doesn't grow with the atomic number. Both come from standard tables for neutral, natural atoms. The wavelength is set to λ = 1.5406 Å (copper Kα₁) throughout.

Polymorph S1 is an ensemble of orderings. Patterns were simulated for ordering F1-2 (P-1, 36 atoms) and ordering F1-81 (P1, 36 atoms), which stand for 54% and 46% of its weight at 300 K, each for itself and for any uncalculated orderings that are assigned to it. The drawn pattern is their sum with those weights. Each is a periodic ordering, so disorder within a crystal isn't included. In DFT F1-4 relaxes to the same structure as F1-2, so their shares are added. In DFT F1-1 relaxes to the same structure as F1-2, so their shares are added.

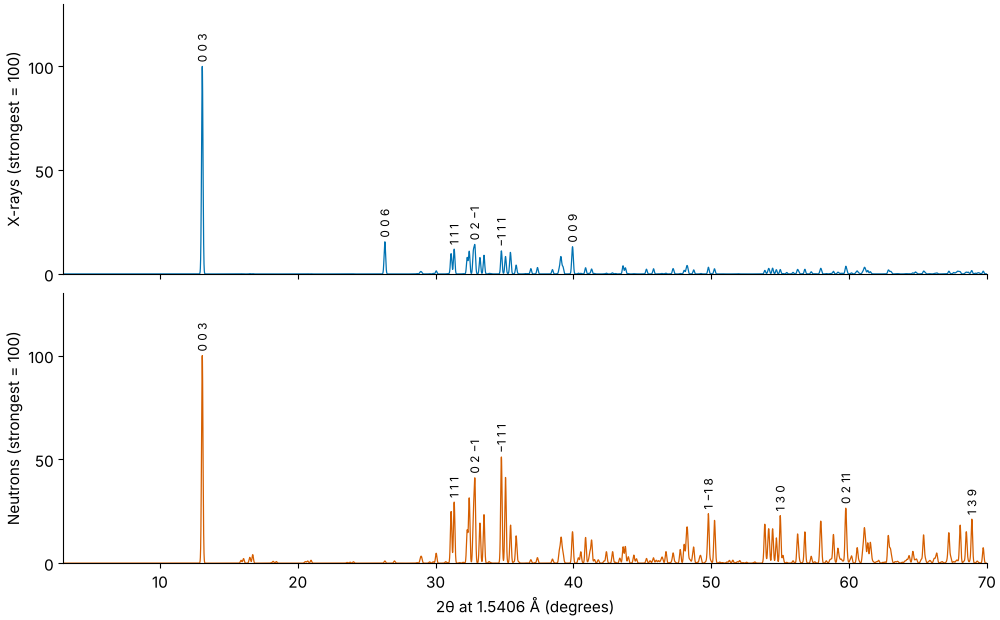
The calculated powder pattern of ordering F1-2 and ordering F1-81, added by their weights as separate crystallites, for X-rays (top) and neutrons (bottom). Lines are given a full width of 0.12°, and some strong peaks are labelled, in the conventional cell of ordering F1-2, by the reflection that adds the most at their top.

### Ordering F1-2

DFT's static cell, in P-1, has a = 3.117, b = 5.488 and c = 20.214 Å, with α = 88.9°, β = 88.5° and γ = 82.9°. The thermal strain comes from the learned potential's phonons in twelve strained cells. To first order it is the elastic compliance times Σ E·γ/V, where E is a mode's energy with its zero-point part, γ its Grüneisen tensor and V the volume. At 300 K that gives 1.24%, 1.03% and 0.42% along a, b and c. The cell then has a = 3.156, b = 5.547 and c = 20.301 Å, with α = 88.8°, β = 88.3° and γ = 83.6°, which is 2.9% larger in volume. The fractional coordinates are left as DFT's.

#### Thermal motion

An atom of mass m has U = Σ E·e·e*/(m·ω²), averaged over the mesh's wave vectors and summed over the branches, where E is a mode's energy with its zero-point part and e the atom's part of its eigenvector. These come from the learned potential's harmonic phonons, on a mesh of 18×10×2. A finite mesh misses a little of the longest waves' motion. At 300 K the distinct sites have the following, in Å², with B = 8π²U for the mean.

| Element and Wyckoff letter | x | y | z | Least U | Middle | Greatest | Mean U | B |
| --- | --- | --- | --- | --- | --- | --- | --- | --- |
| H i | 0.2528 | 0.3204 | 0.1075 | 0.0217 | 0.0312 | 0.0432 | 0.0320 | 2.53 |
| H i | 0.1912 | 0.6163 | 0.2225 | 0.0243 | 0.0323 | 0.0617 | 0.0394 | 3.11 |
| H i | 0.8241 | 0.0556 | 0.1095 | 0.0239 | 0.0322 | 0.0653 | 0.0404 | 3.19 |
| H i | 0.7635 | 0.3468 | 0.2268 | 0.0211 | 0.0300 | 0.0423 | 0.0311 | 2.46 |
| H i | 0.3127 | 0.2217 | 0.4438 | 0.0243 | 0.0324 | 0.0599 | 0.0389 | 3.07 |
| H i | 0.7451 | 0.4898 | 0.4387 | 0.0214 | 0.0294 | 0.0412 | 0.0307 | 2.42 |
| Li i | 0.5861 | 0.6524 | 0.1281 | 0.0144 | 0.0168 | 0.0195 | 0.0169 | 1.33 |
| Li i | 0.4195 | 0.0205 | 0.2043 | 0.0148 | 0.0167 | 0.0192 | 0.0169 | 1.33 |
| Li i | 0.9114 | 0.1837 | 0.5384 | 0.0142 | 0.0165 | 0.0193 | 0.0167 | 1.32 |
| O i | 0.5428 | 0.0007 | 0.1050 | 0.0108 | 0.0163 | 0.0232 | 0.0168 | 1.32 |
| O i | 0.4724 | 0.6725 | 0.2256 | 0.0116 | 0.0165 | 0.0229 | 0.0170 | 1.34 |
| O i | 0.1211 | 0.4893 | 0.1007 | 0.0141 | 0.0164 | 0.0207 | 0.0171 | 1.35 |
| O i | 0.8846 | 0.1766 | 0.2344 | 0.0137 | 0.0147 | 0.0190 | 0.0158 | 1.25 |
| O i | 0.6231 | 0.6601 | 0.4314 | 0.0136 | 0.0146 | 0.0195 | 0.0159 | 1.25 |
| O i | 0.0313 | 0.1659 | 0.4405 | 0.0116 | 0.0164 | 0.0227 | 0.0169 | 1.33 |
| Ag i | 0.9603 | 0.1599 | 0.3368 | 0.0117 | 0.0154 | 0.0212 | 0.0161 | 1.27 |
| Ag d | 0.5000 | 0.0000 | 0.0000 | 0.0097 | 0.0154 | 0.0253 | 0.0168 | 1.33 |
| Ag c | 0.0000 | 0.5000 | 0.0000 | 0.0141 | 0.0148 | 0.0233 | 0.0174 | 1.37 |
| Ag i | 0.4545 | 0.3221 | 0.6708 | 0.0116 | 0.0154 | 0.0212 | 0.0160 | 1.27 |

| T (K) | Mean U of H | Mean U of Li | Mean U of O | Mean U of Ag |
| --- | --- | --- | --- | --- |
| 0 | 0.0202 | 0.0069 | 0.0046 | 0.0022 |
| 100 | 0.0231 | 0.0088 | 0.0072 | 0.0058 |
| 200 | 0.0287 | 0.0125 | 0.0117 | 0.0111 |
| 300 | 0.0354 | 0.0168 | 0.0166 | 0.0164 |
| 400 | 0.0428 | 0.0214 | 0.0216 | 0.0218 |
| 600 | 0.0587 | 0.0310 | 0.0320 | 0.0327 |
| 900 | 0.0838 | 0.0457 | 0.0476 | 0.0489 |

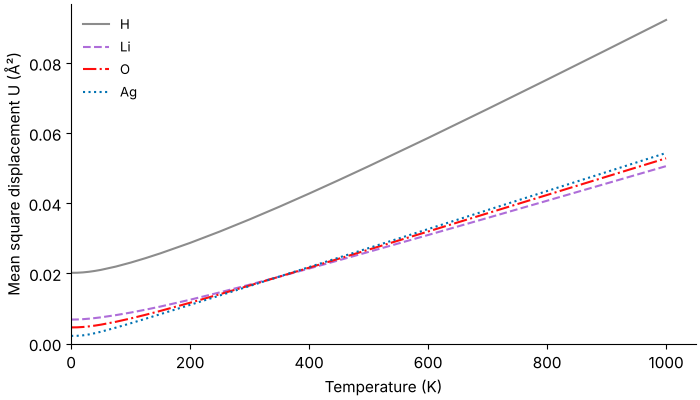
The harmonic mean square displacement along one direction in ordering F1-2, averaged over directions and over each element's atoms. What remains at 0 K is zero-point motion.

#### The strongest X-ray line, worked through

For 0 0 3, d = 6.7629 Å, so 2θ = 13.08° and sin θ/λ = 0.0739 per Å. Each element's sum is over its atoms in the calculated cell of 36, and holds their phases and thermal factors.

| Element | f (electrons) | Sum, real part | Imaginary part |
| --- | --- | --- | --- |
| H | 0.92 | −5.377 | 0.000 |
| Li | 2.46 | −4.480 | 0.000 |
| O | 7.57 | −4.297 | 0.000 |
| Ag | 45.22 | 5.959 | 0.000 |

Adding f times each sum gives |F| = 221.0 electrons. The line's strength is |F|² times the number of equivalent reflections, 2, times the Lorentz and polarisation factor (1 + cos²2θ)/(sin²θ·cos θ) = 151.2. Neutrons have the same form without the factor 1 + cos²2θ.

#### Lines

From 2θ = 3.1° to 70°, 102 distinct reflections reach 1% of the strongest for X-rays or for neutrons. Reflections that overlap are listed apart.

| h k l | d (Å) | 2θ (°) | Equivalents | X-ray F (electrons) | X-ray strength (strongest = 100) | Neutron F (fm) | Neutron strength (strongest = 100) |
| --- | --- | --- | --- | --- | --- | --- | --- |
| 0 0 3 | 6.7629 | 13.08 | 2 | 221.0 | 100.0 | 39.0 | 100.0 |
| 0 1 0 | 5.5111 | 16.07 | 2 | 8.9 | 0.1 | 9.6 | 4.0 |
| 0 1 −1 | 5.2937 | 16.73 | 2 | 13.6 | 0.2 | 13.6 | 7.5 |
| 0 1 −2 | 4.8055 | 18.45 | 2 | 1.3 | 0.0 | 6.5 | 1.4 |
| 0 1 −3 | 4.2341 | 20.96 | 2 | 14.1 | 0.2 | 9.9 | 2.5 |
| 0 1 −4 | 3.6982 | 24.04 | 2 | 13.3 | 0.1 | 7.7 | 1.2 |
| 0 0 6 | 3.3815 | 26.34 | 2 | 181.9 | 16.0 | 8.2 | 1.1 |
| 0 1 5 | 3.2968 | 27.02 | 2 | 3.9 | 0.0 | 8.4 | 1.1 |
| 1 0 −1 | 3.0853 | 28.92 | 2 | 54.8 | 1.2 | 16.2 | 3.7 |
| 1 0 2 | 3.0187 | 29.57 | 2 | 26.8 | 0.3 | 9.2 | 1.1 |
| 1 0 −2 | 2.9721 | 30.04 | 2 | 57.6 | 1.2 | 18.1 | 4.3 |
| 1 1 1 | 2.8509 | 31.35 | 2 | 254.4 | 21.6 | 66.5 | 53.4 |
| 1 1 −2 | 2.7326 | 32.75 | 2 | 248.8 | 18.8 | 60.2 | 40.3 |
| 0 2 −1 | 2.7238 | 32.86 | 2 | 278.5 | 23.4 | 79.6 | 70.2 |
| 0 2 2 | 2.6717 | 33.51 | 2 | 236.3 | 16.1 | 62.8 | 42.1 |
| −1 1 1 | 2.5775 | 34.78 | 2 | 274.7 | 20.1 | 96.6 | 92.9 |
| 1 1 4 | 2.5328 | 35.41 | 2 | 147.6 | 5.6 | 19.6 | 3.7 |
| 1 −1 2 | 2.5303 | 35.45 | 2 | 193.3 | 9.5 | 54.4 | 28.4 |
| 0 2 −4 | 2.4028 | 37.40 | 2 | 156.9 | 5.6 | 22.0 | 4.2 |
| 1 1 −5 | 2.3031 | 39.08 | 2 | 148.4 | 4.5 | 24.0 | 4.6 |
| −1 1 4 | 2.3028 | 39.08 | 2 | 189.9 | 7.4 | 33.0 | 8.8 |
| 0 2 5 | 2.2994 | 39.14 | 2 | 159.6 | 5.2 | 40.3 | 13.1 |
| 0 0 9 | 2.2543 | 39.96 | 2 | 270.9 | 14.4 | 46.3 | 16.5 |
| 1 −1 5 | 2.2054 | 40.89 | 2 | 170.6 | 5.4 | 55.1 | 22.6 |
| 1 2 0 | 2.1942 | 41.11 | 2 | 46.8 | 0.4 | 16.7 | 2.0 |
| 1 2 1 | 2.1894 | 41.20 | 2 | 43.5 | 0.3 | 28.9 | 6.1 |
| 1 2 2 | 2.1598 | 41.79 | 2 | 2.6 | 0.0 | 14.7 | 1.5 |
| 1 0 7 | 2.1580 | 41.83 | 2 | 11.8 | 0.0 | 14.8 | 1.6 |
| 1 2 −2 | 2.1297 | 42.41 | 2 | 48.3 | 0.4 | 31.1 | 6.7 |
| 1 2 3 | 2.1082 | 42.86 | 2 | 36.5 | 0.2 | 28.2 | 5.4 |
| 1 1 7 | 2.0741 | 43.60 | 2 | 207.2 | 6.9 | 36.5 | 8.8 |
| 0 1 −9 | 2.0731 | 43.62 | 2 | 35.8 | 0.2 | 29.3 | 5.7 |
| 1 2 −3 | 2.0665 | 43.77 | 2 | 46.5 | 0.3 | 36.8 | 8.9 |
| 1 2 4 | 2.0392 | 44.39 | 2 | 36.9 | 0.2 | 33.2 | 7.1 |
| 1 2 −4 | 1.9893 | 45.56 | 2 | 2.7 | 0.0 | 18.5 | 2.1 |
| 0 2 −7 | 1.9789 | 45.82 | 2 | 177.1 | 4.5 | 26.7 | 4.3 |
| 1 −2 0 | 1.9642 | 46.18 | 2 | 32.3 | 0.1 | 19.1 | 2.2 |
| 1 2 5 | 1.9581 | 46.33 | 2 | 2.1 | 0.0 | 16.6 | 1.6 |
| −1 2 1 | 1.9543 | 46.43 | 2 | 34.8 | 0.2 | 24.8 | 3.6 |
| −1 1 7 | 1.9232 | 47.22 | 2 | 142.4 | 2.7 | 29.5 | 5.0 |
| 1 2 −5 | 1.9032 | 47.75 | 2 | 49.1 | 0.3 | 38.8 | 8.5 |
| 0 1 −10 | 1.8927 | 48.03 | 2 | 35.0 | 0.2 | 30.4 | 5.2 |
| 1 −2 3 | 1.8883 | 48.15 | 2 | 2.1 | 0.0 | 17.1 | 1.6 |
| −1 2 3 | 1.8842 | 48.26 | 2 | 17.2 | 0.0 | 17.9 | 1.8 |
| 0 2 8 | 1.8835 | 48.28 | 2 | 204.6 | 5.4 | 63.1 | 22.1 |
| 1 2 6 | 1.8699 | 48.65 | 2 | 17.8 | 0.0 | 29.3 | 4.7 |
| 1 1 −8 | 1.8671 | 48.73 | 2 | 167.3 | 3.5 | 47.6 | 12.4 |
| 0 3 1 | 1.8326 | 49.71 | 2 | 7.8 | 0.0 | 26.1 | 3.6 |
| 1 −1 8 | 1.8296 | 49.80 | 2 | 219.6 | 5.8 | 87.0 | 40.0 |
| 0 3 −1 | 1.8265 | 49.89 | 2 | 29.4 | 0.1 | 17.4 | 1.6 |
| 0 3 2 | 1.8135 | 50.27 | 2 | 4.0 | 0.0 | 21.0 | 2.3 |
| 1 2 −6 | 1.8127 | 50.29 | 2 | 45.9 | 0.2 | 31.6 | 5.2 |
| 1 2 7 | 1.7788 | 51.32 | 2 | 14.6 | 0.0 | 21.7 | 2.4 |
| 1 −2 5 | 1.7708 | 51.57 | 2 | 4.8 | 0.0 | 22.8 | 2.6 |
| 1 2 −7 | 1.7215 | 53.16 | 2 | 3.3 | 0.0 | 15.3 | 1.1 |
| 1 −2 6 | 1.7015 | 53.84 | 2 | 2.3 | 0.0 | 26.7 | 3.3 |
| 0 0 12 | 1.6907 | 54.21 | 2 | 170.5 | 2.9 | 58.3 | 15.6 |
| 1 1 10 | 1.6837 | 54.45 | 2 | 219.1 | 4.7 | 78.3 | 28.0 |
| 1 0 −10 | 1.6822 | 54.50 | 2 | 72.3 | 0.5 | 26.2 | 3.1 |
| 1 3 0 | 1.6679 | 55.01 | 2 | 201.7 | 3.9 | 96.4 | 41.7 |
| 1 2 −8 | 1.6321 | 56.32 | 2 | 53.9 | 0.3 | 30.6 | 4.1 |
| 1 3 3 | 1.6314 | 56.35 | 2 | 124.9 | 1.4 | 27.0 | 3.1 |
| 0 2 −10 | 1.6196 | 56.80 | 2 | 213.3 | 4.0 | 78.8 | 26.5 |
| 1 3 −3 | 1.6077 | 57.26 | 2 | 144.6 | 1.8 | 37.3 | 5.8 |
| −1 1 10 | 1.5894 | 57.98 | 2 | 198.1 | 3.3 | 76.6 | 24.2 |
| 1 0 −11 | 1.5709 | 58.73 | 2 | 65.8 | 0.4 | 22.9 | 2.1 |
| 2 0 0 | 1.5674 | 58.87 | 2 | 166.6 | 2.3 | 78.5 | 24.9 |
| 1 2 −9 | 1.5463 | 59.76 | 2 | 49.5 | 0.2 | 18.8 | 1.4 |
| 0 2 11 | 1.5460 | 59.77 | 2 | 192.8 | 2.9 | 76.8 | 23.2 |
| 0 3 −7 | 1.5388 | 60.08 | 2 | 31.6 | 0.1 | 23.3 | 2.1 |
| 2 0 3 | 1.5363 | 60.18 | 2 | 108.9 | 0.9 | 36.6 | 5.2 |
| 1 1 −11 | 1.5269 | 60.60 | 2 | 175.6 | 2.4 | 58.7 | 13.3 |
| 2 0 −3 | 1.5178 | 61.00 | 2 | 158.7 | 1.9 | 49.9 | 9.5 |
| 1 −1 11 | 1.5152 | 61.11 | 2 | 175.4 | 2.3 | 70.7 | 19.1 |
| 1 3 6 | 1.5149 | 61.13 | 2 | 138.4 | 1.4 | 1.1 | 0.0 |
| 1 −3 0 | 1.5132 | 61.20 | 2 | 197.6 | 2.9 | 60.7 | 14.0 |
| 2 1 −3 | 1.5037 | 61.63 | 2 | 52.1 | 0.2 | 36.8 | 5.1 |
| 0 3 8 | 1.5010 | 61.76 | 2 | 3.2 | 0.0 | 17.7 | 1.2 |
| −1 2 9 | 1.4779 | 62.83 | 2 | 46.1 | 0.1 | 34.1 | 4.3 |
| 1 3 −6 | 1.4775 | 62.85 | 2 | 105.0 | 0.8 | 46.7 | 8.0 |
| −1 3 3 | 1.4773 | 62.85 | 2 | 164.9 | 1.9 | 53.9 | 10.6 |
| 1 −3 3 | 1.4761 | 62.91 | 2 | 122.5 | 1.1 | 7.7 | 0.2 |
| 0 3 −8 | 1.4749 | 62.97 | 2 | 30.7 | 0.1 | 27.6 | 2.8 |
| 2 1 −4 | 1.4723 | 63.09 | 2 | 54.9 | 0.2 | 31.7 | 3.7 |
| 2 1 5 | 1.4671 | 63.34 | 2 | 39.3 | 0.1 | 18.6 | 1.2 |
| 2 −1 1 | 1.4638 | 63.50 | 2 | 46.9 | 0.2 | 19.5 | 1.4 |
| −2 1 2 | 1.4461 | 64.37 | 2 | 49.7 | 0.2 | 32.9 | 3.8 |
| 2 0 6 | 1.4373 | 64.82 | 2 | 155.6 | 1.6 | 20.5 | 1.5 |
| 2 1 6 | 1.4296 | 65.21 | 2 | 32.0 | 0.1 | 20.8 | 1.5 |
| −2 1 3 | 1.4260 | 65.39 | 2 | 52.5 | 0.2 | 38.5 | 5.1 |
| 2 2 −1 | 1.4256 | 65.41 | 2 | 148.8 | 1.4 | 74.6 | 19.2 |
| 2 −1 4 | 1.4157 | 65.93 | 2 | 22.9 | 0.0 | 18.7 | 1.2 |
| −1 2 10 | 1.4083 | 66.32 | 2 | 43.9 | 0.1 | 32.9 | 3.7 |
| 2 0 −6 | 1.4073 | 66.37 | 2 | 96.9 | 0.6 | 33.8 | 3.9 |
| 1 2 −11 | 1.3888 | 67.37 | 2 | 66.2 | 0.3 | 39.1 | 5.1 |
| 1 −3 6 | 1.3803 | 67.85 | 2 | 147.6 | 1.3 | 18.6 | 1.1 |
| 0 4 1 | 1.3763 | 68.07 | 2 | 171.5 | 1.7 | 100.5 | 33.0 |
| −2 1 5 | 1.3692 | 68.47 | 2 | 39.5 | 0.1 | 27.2 | 2.4 |
| 2 2 −4 | 1.3663 | 68.64 | 2 | 117.8 | 0.8 | 18.2 | 1.1 |
| 0 4 −2 | 1.3619 | 68.89 | 2 | 144.1 | 1.2 | 12.9 | 0.5 |
| 1 3 9 | 1.3614 | 68.92 | 2 | 176.8 | 1.8 | 107.2 | 37.0 |
| 2 −1 6 | 1.3549 | 69.29 | 2 | 30.1 | 0.1 | 21.8 | 1.5 |

### Ordering F1-81

DFT's static cell, in P1, has a = 3.105, b = 5.572 and c = 20.232 Å, with α = 89.5°, β = 89.6° and γ = 81.6°. The thermal strain comes from the learned potential's phonons in twelve strained cells. To first order it is the elastic compliance times Σ E·γ/V, where E is a mode's energy with its zero-point part, γ its Grüneisen tensor and V the volume. At 300 K that gives 1.37%, 0.93% and 0.41% along a, b and c. The cell then has a = 3.148, b = 5.625 and c = 20.315 Å, with α = 89.3°, β = 89.2° and γ = 82.3°, which is 2.9% larger in volume. The fractional coordinates are left as DFT's.

#### Thermal motion

An atom of mass m has U = Σ E·e·e*/(m·ω²), averaged over the mesh's wave vectors and summed over the branches, where E is a mode's energy with its zero-point part and e the atom's part of its eigenvector. These come from the learned potential's harmonic phonons, on a mesh of 18×10×2. A finite mesh misses a little of the longest waves' motion. At 300 K the distinct sites have the following, in Å², with B = 8π²U for the mean.

| Element and Wyckoff letter | x | y | z | Least U | Middle | Greatest | Mean U | B |
| --- | --- | --- | --- | --- | --- | --- | --- | --- |
| Ag a | 0.0903 | 0.5100 | 0.4972 | 0.0107 | 0.0160 | 0.0215 | 0.0161 | 1.27 |
| Ag a | 0.5612 | 0.3467 | 0.1626 | 0.0105 | 0.0154 | 0.0216 | 0.0158 | 1.25 |
| H a | 0.3503 | 0.8621 | 0.2744 | 0.0254 | 0.0310 | 0.0552 | 0.0372 | 2.94 |
| H a | 0.3526 | 0.1874 | 0.3943 | 0.0207 | 0.0290 | 0.0423 | 0.0307 | 2.42 |
| H a | 0.7691 | 0.1606 | 0.2719 | 0.0210 | 0.0291 | 0.0417 | 0.0306 | 2.42 |
| H a | 0.4740 | 0.5238 | 0.3904 | 0.0261 | 0.0315 | 0.0487 | 0.0354 | 2.80 |
| Li a | 0.1064 | 0.4828 | 0.2954 | 0.0132 | 0.0179 | 0.0192 | 0.0168 | 1.32 |
| Li a | 0.9748 | 0.8682 | 0.3705 | 0.0136 | 0.0175 | 0.0199 | 0.0170 | 1.34 |
| O a | 0.6460 | 0.3294 | 0.2647 | 0.0124 | 0.0153 | 0.0194 | 0.0157 | 1.24 |
| O a | 0.4344 | 0.0141 | 0.4017 | 0.0128 | 0.0164 | 0.0179 | 0.0157 | 1.24 |
| O a | 0.0502 | 0.8314 | 0.2723 | 0.0106 | 0.0168 | 0.0231 | 0.0168 | 1.33 |
| O a | 0.1616 | 0.5256 | 0.3932 | 0.0107 | 0.0164 | 0.0236 | 0.0169 | 1.33 |
| Ag a | 0.9620 | 0.8274 | 0.1689 | 0.0107 | 0.0155 | 0.0219 | 0.0160 | 1.26 |
| Ag a | 0.9854 | 0.1637 | 0.8333 | 0.0139 | 0.0143 | 0.0238 | 0.0173 | 1.37 |
| Li a | 0.5800 | 0.3123 | 0.9616 | 0.0135 | 0.0167 | 0.0197 | 0.0167 | 1.32 |
| Li a | 0.4133 | 0.6830 | 0.0371 | 0.0138 | 0.0167 | 0.0194 | 0.0166 | 1.31 |
| H a | 0.8132 | 0.7072 | 0.9431 | 0.0237 | 0.0319 | 0.0606 | 0.0387 | 3.06 |
| H a | 0.7590 | 0.0112 | 0.0588 | 0.0207 | 0.0294 | 0.0420 | 0.0307 | 2.42 |
| H a | 0.2392 | 0.9805 | 0.9410 | 0.0214 | 0.0308 | 0.0427 | 0.0316 | 2.50 |
| H a | 0.1926 | 0.2863 | 0.0560 | 0.0246 | 0.0314 | 0.0578 | 0.0379 | 2.99 |
| O a | 0.1194 | 0.1503 | 0.9340 | 0.0140 | 0.0158 | 0.0205 | 0.0168 | 1.32 |
| O a | 0.8742 | 0.8412 | 0.0666 | 0.0127 | 0.0149 | 0.0188 | 0.0155 | 1.22 |
| O a | 0.5290 | 0.6569 | 0.9382 | 0.0098 | 0.0165 | 0.0230 | 0.0164 | 1.30 |
| O a | 0.4740 | 0.3397 | 0.0591 | 0.0105 | 0.0167 | 0.0228 | 0.0167 | 1.31 |
| Ag a | 0.4770 | 0.6622 | 0.8335 | 0.0088 | 0.0154 | 0.0258 | 0.0167 | 1.32 |
| Ag a | 0.4659 | 0.9867 | 0.5043 | 0.0107 | 0.0156 | 0.0211 | 0.0158 | 1.25 |
| H a | 0.2005 | 0.3091 | 0.6074 | 0.0207 | 0.0300 | 0.0420 | 0.0309 | 2.44 |
| H a | 0.1436 | 0.6166 | 0.7236 | 0.0239 | 0.0318 | 0.0608 | 0.0388 | 3.06 |
| Li a | 0.5445 | 0.6364 | 0.6295 | 0.0140 | 0.0170 | 0.0193 | 0.0168 | 1.32 |
| Li a | 0.3892 | 0.0105 | 0.7057 | 0.0139 | 0.0168 | 0.0199 | 0.0168 | 1.33 |
| H a | 0.7852 | 0.0331 | 0.6140 | 0.0239 | 0.0321 | 0.0630 | 0.0396 | 3.13 |
| H a | 0.7196 | 0.3429 | 0.7259 | 0.0213 | 0.0310 | 0.0428 | 0.0317 | 2.50 |
| O a | 0.5031 | 0.9814 | 0.6084 | 0.0107 | 0.0169 | 0.0238 | 0.0171 | 1.35 |
| O a | 0.4280 | 0.6660 | 0.7287 | 0.0099 | 0.0166 | 0.0231 | 0.0165 | 1.30 |
| O a | 0.0814 | 0.4787 | 0.6001 | 0.0128 | 0.0150 | 0.0187 | 0.0155 | 1.23 |
| O a | 0.8498 | 0.1747 | 0.7327 | 0.0140 | 0.0161 | 0.0204 | 0.0168 | 1.33 |

| T (K) | Mean U of Ag | Mean U of H | Mean U of Li | Mean U of O |
| --- | --- | --- | --- | --- |
| 0 | 0.0022 | 0.0200 | 0.0069 | 0.0046 |
| 100 | 0.0057 | 0.0228 | 0.0088 | 0.0071 |
| 200 | 0.0110 | 0.0281 | 0.0125 | 0.0115 |
| 300 | 0.0163 | 0.0345 | 0.0168 | 0.0164 |
| 400 | 0.0216 | 0.0415 | 0.0214 | 0.0214 |
| 600 | 0.0324 | 0.0568 | 0.0309 | 0.0316 |
| 900 | 0.0485 | 0.0810 | 0.0456 | 0.0470 |

#### The strongest X-ray line, worked through

For 0 0 3, d = 6.7707 Å, so 2θ = 13.07° and sin θ/λ = 0.0738 per Å. Each element's sum is over its atoms in the calculated cell of 36, and holds their phases and thermal factors.

| Element | f (electrons) | Sum, real part | Imaginary part |
| --- | --- | --- | --- |
| Ag | 45.22 | −5.964 | 0.005 |
| H | 0.92 | 5.420 | 0.012 |
| Li | 2.46 | 4.512 | −0.002 |
| O | 7.57 | 4.311 | −0.003 |

Adding f times each sum gives |F| = 221.0 electrons. The line's strength is |F|² times the number of equivalent reflections, 2, times the Lorentz and polarisation factor (1 + cos²2θ)/(sin²θ·cos θ) = 151.6. Neutrons have the same form without the factor 1 + cos²2θ.

#### Lines

From 2θ = 3.1° to 70°, 122 distinct reflections reach 1% of the strongest for X-rays or for neutrons. Reflections that overlap are listed apart.

| h k l | d (Å) | 2θ (°) | Equivalents | X-ray F (electrons) | X-ray strength (strongest = 100) | Neutron F (fm) | Neutron strength (strongest = 100) |
| --- | --- | --- | --- | --- | --- | --- | --- |
| 0 0 3 | 6.7707 | 13.07 | 2 | 221.0 | 100.0 | 39.1 | 100.0 |
| 0 1 0 | 5.5739 | 15.89 | 2 | 11.7 | 0.2 | 8.1 | 2.9 |
| 0 1 −1 | 5.3616 | 16.52 | 2 | 16.1 | 0.3 | 12.0 | 5.9 |
| 0 1 −2 | 4.8660 | 18.22 | 2 | 2.0 | 0.0 | 7.3 | 1.8 |
| 0 1 3 | 4.3245 | 20.52 | 2 | 1.3 | 0.0 | 6.2 | 1.0 |
| 0 1 −3 | 4.2824 | 20.73 | 2 | 13.3 | 0.1 | 9.2 | 2.2 |
| 0 0 6 | 3.3854 | 26.30 | 2 | 182.7 | 16.1 | 7.9 | 1.0 |
| 1 0 −1 | 3.0774 | 28.99 | 2 | 62.2 | 1.5 | 18.9 | 4.9 |
| 1 0 2 | 2.9928 | 29.83 | 2 | 42.3 | 0.7 | 10.4 | 1.4 |
| 1 0 −2 | 2.9713 | 30.05 | 2 | 70.1 | 1.8 | 20.2 | 5.3 |
| 1 1 1 | 2.8707 | 31.13 | 2 | 250.6 | 21.2 | 66.5 | 53.5 |
| 1 1 −2 | 2.7696 | 32.30 | 2 | 233.2 | 17.0 | 54.5 | 33.6 |
| 0 2 −1 | 2.7574 | 32.44 | 2 | 276.2 | 23.6 | 77.6 | 67.5 |
| 0 2 2 | 2.6945 | 33.22 | 2 | 241.7 | 17.1 | 62.1 | 41.4 |
| 1 1 −3 | 2.6438 | 33.88 | 2 | 32.9 | 0.3 | 10.2 | 1.1 |
| −1 1 1 | 2.5562 | 35.08 | 2 | 264.1 | 18.2 | 95.9 | 89.2 |
| 1 1 4 | 2.5322 | 35.42 | 2 | 149.3 | 5.7 | 16.9 | 2.7 |
| 1 −1 2 | 2.5029 | 35.85 | 2 | 193.0 | 9.3 | 55.1 | 28.3 |
| −1 1 2 | 2.4957 | 35.96 | 2 | 26.1 | 0.2 | 10.8 | 1.1 |
| 0 2 −4 | 2.4330 | 36.92 | 2 | 154.7 | 5.6 | 20.1 | 3.6 |
| 1 1 −5 | 2.3376 | 38.48 | 2 | 146.6 | 4.6 | 22.6 | 4.2 |
| 0 2 5 | 2.3089 | 38.98 | 2 | 159.1 | 5.2 | 37.3 | 11.1 |
| −1 1 4 | 2.2936 | 39.25 | 2 | 184.6 | 6.9 | 36.0 | 10.2 |
| 0 0 9 | 2.2569 | 39.91 | 2 | 272.8 | 14.6 | 47.0 | 16.9 |
| 1 2 0 | 2.2326 | 40.37 | 2 | 65.2 | 0.8 | 27.2 | 5.5 |
| 1 2 1 | 2.2234 | 40.54 | 2 | 57.6 | 0.6 | 39.8 | 11.8 |
| 1 2 2 | 2.1885 | 41.22 | 2 | 12.2 | 0.0 | 22.0 | 3.5 |
| 1 −1 5 | 2.1830 | 41.32 | 2 | 168.1 | 5.1 | 56.7 | 23.2 |
| 1 2 −2 | 2.1727 | 41.53 | 2 | 52.1 | 0.5 | 22.7 | 3.7 |
| 1 0 7 | 2.1384 | 42.23 | 2 | 26.8 | 0.1 | 17.6 | 2.2 |
| 1 2 3 | 2.1312 | 42.38 | 2 | 49.1 | 0.4 | 25.7 | 4.5 |
| 1 2 −3 | 2.1096 | 42.83 | 2 | 57.2 | 0.5 | 29.5 | 5.9 |
| 0 1 −9 | 2.0847 | 43.37 | 2 | 34.6 | 0.2 | 28.0 | 5.2 |
| 1 1 7 | 2.0664 | 43.77 | 2 | 194.3 | 6.0 | 32.0 | 6.6 |
| 1 2 4 | 2.0569 | 43.99 | 2 | 47.5 | 0.4 | 31.1 | 6.2 |
| 1 2 −4 | 2.0310 | 44.58 | 2 | 3.7 | 0.0 | 25.5 | 4.1 |
| 0 2 −7 | 2.0001 | 45.30 | 2 | 183.3 | 5.0 | 26.3 | 4.2 |
| 1 0 8 | 1.9817 | 45.75 | 2 | 17.1 | 0.0 | 13.2 | 1.1 |
| 1 2 5 | 1.9710 | 46.01 | 2 | 7.0 | 0.0 | 22.6 | 3.1 |
| 1 −2 0 | 1.9522 | 46.48 | 2 | 40.1 | 0.2 | 21.0 | 2.6 |
| −1 2 1 | 1.9430 | 46.71 | 2 | 44.2 | 0.3 | 23.4 | 3.2 |
| 1 2 −5 | 1.9426 | 46.72 | 2 | 54.5 | 0.4 | 38.9 | 8.8 |
| −1 1 7 | 1.9218 | 47.26 | 2 | 142.4 | 2.7 | 30.7 | 5.4 |
| 0 1 −10 | 1.9024 | 47.77 | 2 | 32.1 | 0.1 | 27.9 | 4.4 |
| 1 1 −8 | 1.8922 | 48.04 | 2 | 166.2 | 3.6 | 48.9 | 13.3 |
| 0 2 8 | 1.8863 | 48.20 | 2 | 202.6 | 5.3 | 61.0 | 20.5 |
| 1 2 6 | 1.8787 | 48.41 | 2 | 30.5 | 0.1 | 23.2 | 3.0 |
| 1 −2 3 | 1.8763 | 48.48 | 2 | 9.9 | 0.0 | 14.7 | 1.2 |
| −1 2 3 | 1.8752 | 48.51 | 2 | 17.9 | 0.0 | 14.8 | 1.2 |
| 0 3 1 | 1.8519 | 49.16 | 2 | 12.8 | 0.0 | 27.9 | 4.1 |
| 1 2 −6 | 1.8492 | 49.23 | 2 | 54.1 | 0.4 | 28.1 | 4.2 |
| 0 3 −1 | 1.8486 | 49.25 | 2 | 33.2 | 0.1 | 22.0 | 2.6 |
| 0 3 2 | 1.8309 | 49.76 | 2 | 10.2 | 0.0 | 21.8 | 2.5 |
| 0 3 −2 | 1.8244 | 49.95 | 2 | 31.2 | 0.1 | 17.3 | 1.5 |
| 1 −1 8 | 1.8147 | 50.24 | 2 | 212.4 | 5.3 | 86.9 | 38.8 |
| 1 2 7 | 1.7844 | 51.15 | 2 | 21.5 | 0.1 | 15.2 | 1.1 |
| 1 −2 5 | 1.7603 | 51.90 | 2 | 10.8 | 0.0 | 16.6 | 1.3 |
| 1 2 −7 | 1.7549 | 52.07 | 2 | 12.6 | 0.0 | 23.6 | 2.7 |
| 1 3 0 | 1.6998 | 53.90 | 2 | 192.7 | 3.7 | 91.5 | 38.4 |
| 1 3 1 | 1.6961 | 54.02 | 2 | 24.7 | 0.1 | 15.6 | 1.1 |
| 0 0 12 | 1.6927 | 54.14 | 2 | 172.6 | 2.9 | 59.1 | 15.9 |
| 1 0 −10 | 1.6922 | 54.15 | 2 | 76.3 | 0.6 | 29.4 | 3.9 |
| 1 −2 6 | 1.6919 | 54.17 | 2 | 2.7 | 0.0 | 23.2 | 2.4 |
| 1 3 −1 | 1.6916 | 54.18 | 2 | 34.3 | 0.1 | 18.8 | 1.6 |
| 1 1 10 | 1.6759 | 54.73 | 2 | 215.4 | 4.5 | 76.7 | 26.3 |
| 1 2 −8 | 1.6625 | 55.21 | 2 | 64.8 | 0.4 | 42.5 | 8.0 |
| 1 3 3 | 1.6549 | 55.48 | 2 | 127.6 | 1.5 | 13.8 | 0.8 |
| 1 3 −3 | 1.6424 | 55.94 | 2 | 133.2 | 1.6 | 23.9 | 2.5 |
| 0 2 −10 | 1.6338 | 56.26 | 2 | 214.6 | 4.2 | 79.5 | 27.0 |
| −1 1 10 | 1.5910 | 57.92 | 2 | 193.2 | 3.2 | 77.1 | 24.3 |
| 1 0 −11 | 1.5801 | 58.35 | 2 | 71.3 | 0.4 | 24.5 | 2.4 |
| 1 2 −9 | 1.5737 | 58.61 | 2 | 62.4 | 0.3 | 27.2 | 3.0 |
| 0 3 7 | 1.5718 | 58.69 | 2 | 8.8 | 0.0 | 18.0 | 1.3 |
| 2 0 0 | 1.5597 | 59.19 | 2 | 147.9 | 1.8 | 60.7 | 14.6 |
| 0 3 −7 | 1.5577 | 59.28 | 2 | 35.6 | 0.1 | 24.7 | 2.4 |
| 2 0 1 | 1.5567 | 59.32 | 2 | 29.8 | 0.1 | 19.4 | 1.5 |
| 2 0 −1 | 1.5536 | 59.45 | 2 | 35.6 | 0.1 | 28.5 | 3.2 |
| 2 1 −1 | 1.5509 | 59.56 | 2 | 85.2 | 0.6 | 19.7 | 1.5 |
| 0 2 11 | 1.5465 | 59.75 | 2 | 196.6 | 3.0 | 76.2 | 22.7 |
| 2 0 2 | 1.5447 | 59.83 | 2 | 21.4 | 0.0 | 24.4 | 2.3 |
| 1 1 −11 | 1.5445 | 59.83 | 2 | 168.4 | 2.2 | 54.0 | 11.3 |
| 2 1 2 | 1.5429 | 59.90 | 2 | 57.8 | 0.3 | 17.3 | 1.2 |
| 2 1 −2 | 1.5357 | 60.21 | 2 | 4.9 | 0.0 | 17.9 | 1.2 |
| 1 3 6 | 1.5290 | 60.50 | 2 | 129.1 | 1.3 | 10.7 | 0.4 |
| 2 0 3 | 1.5242 | 60.71 | 2 | 100.9 | 0.8 | 23.9 | 2.2 |
| 2 0 −3 | 1.5157 | 61.09 | 2 | 139.1 | 1.5 | 45.2 | 7.7 |
| 1 2 10 | 1.5155 | 61.10 | 2 | 28.4 | 0.1 | 21.1 | 1.7 |
| 2 1 −3 | 1.5125 | 61.23 | 2 | 49.6 | 0.2 | 25.9 | 2.5 |
| 1 −3 0 | 1.5097 | 61.36 | 2 | 193.4 | 2.8 | 65.6 | 16.1 |
| 1 3 −6 | 1.5093 | 61.38 | 2 | 106.6 | 0.8 | 36.1 | 4.9 |
| 0 3 8 | 1.5066 | 61.50 | 2 | 8.9 | 0.0 | 20.8 | 1.6 |
| 1 −1 11 | 1.5056 | 61.54 | 2 | 176.1 | 2.3 | 70.8 | 18.7 |
| 2 1 4 | 1.4954 | 62.01 | 2 | 7.2 | 0.0 | 17.0 | 1.1 |
| 0 3 −8 | 1.4923 | 62.15 | 2 | 32.1 | 0.1 | 27.5 | 2.8 |
| 2 1 −4 | 1.4824 | 62.62 | 2 | 64.7 | 0.3 | 18.2 | 1.2 |
| −1 2 9 | 1.4757 | 62.93 | 2 | 49.6 | 0.2 | 36.2 | 4.7 |
| −1 3 3 | 1.4741 | 63.01 | 2 | 162.6 | 1.9 | 51.5 | 9.6 |
| 1 −3 3 | 1.4729 | 63.07 | 2 | 122.2 | 1.0 | 11.2 | 0.5 |
| 2 −1 0 | 1.4523 | 64.07 | 2 | 65.0 | 0.3 | 24.5 | 2.1 |
| 2 −1 1 | 1.4496 | 64.20 | 2 | 56.5 | 0.2 | 29.7 | 3.1 |
| −2 1 1 | 1.4476 | 64.30 | 2 | 13.2 | 0.0 | 20.4 | 1.5 |
| 2 1 −5 | 1.4466 | 64.35 | 2 | 5.5 | 0.0 | 26.8 | 2.5 |
| 2 2 −1 | 1.4410 | 64.63 | 2 | 127.8 | 1.1 | 57.1 | 11.3 |
| 2 −1 2 | 1.4396 | 64.70 | 2 | 17.3 | 0.0 | 22.8 | 1.8 |
| −2 1 2 | 1.4358 | 64.89 | 2 | 50.2 | 0.2 | 20.1 | 1.4 |
| 2 2 −2 | 1.4285 | 65.26 | 2 | 39.5 | 0.1 | 27.0 | 2.5 |
| 2 0 6 | 1.4236 | 65.52 | 2 | 138.8 | 1.2 | 23.1 | 1.8 |
| 1 3 8 | 1.4231 | 65.54 | 2 | 26.6 | 0.0 | 21.0 | 1.5 |
| −2 1 3 | 1.4173 | 65.85 | 2 | 63.3 | 0.3 | 25.6 | 2.2 |
| 1 2 −11 | 1.4111 | 66.17 | 2 | 68.2 | 0.3 | 32.0 | 3.5 |
| 2 0 −6 | 1.4097 | 66.24 | 2 | 88.7 | 0.5 | 21.6 | 1.6 |
| −1 2 10 | 1.4068 | 66.40 | 2 | 48.5 | 0.1 | 30.4 | 3.1 |
| −2 1 4 | 1.3929 | 67.15 | 2 | 1.0 | 0.0 | 31.9 | 3.4 |
| 0 4 1 | 1.3912 | 67.24 | 2 | 173.6 | 1.8 | 96.7 | 30.7 |
| 2 2 −4 | 1.3848 | 67.59 | 2 | 102.1 | 0.6 | 21.5 | 1.5 |
| 0 4 −2 | 1.3787 | 67.93 | 2 | 140.4 | 1.2 | 7.0 | 0.2 |
| 1 −3 6 | 1.3778 | 67.98 | 2 | 147.2 | 1.3 | 16.7 | 0.9 |
| 2 −1 5 | 1.3716 | 68.33 | 2 | 1.7 | 0.0 | 24.1 | 1.9 |
| 1 3 9 | 1.3684 | 68.51 | 2 | 168.6 | 1.7 | 97.3 | 30.3 |
| 2 0 −7 | 1.3665 | 68.62 | 2 | 20.3 | 0.0 | 20.6 | 1.4 |
| −2 1 5 | 1.3635 | 68.80 | 2 | 42.3 | 0.1 | 23.9 | 1.8 |
| 1 3 −9 | 1.3474 | 69.74 | 2 | 138.1 | 1.1 | 70.1 | 15.4 |

### Limits

As a test, six supercells were drawn from the harmonic phonons' own distribution of displacements, with zero-point motion. This is the rms force that the harmonic constants miss in them, as a share of the whole, at the first of 100, 300 and 600 K where it passes 40%. A large share need not shift an element's mean frequency much.

| T (K) | All atoms of ordering F1-2 | H | Li | O | Ag |
| --- | --- | --- | --- | --- | --- |
| 100 | 48% | 49% | 28% | 49% | 21% |

| T (K) | All atoms of ordering F1-81 | Ag | H | Li | O |
| --- | --- | --- | --- | --- | --- |
| 100 | 48% | 20% | 49% | 27% | 48% |

Texture, absorption, anomalous scattering and diffuse scattering are left out. Each ordering is periodic, so lines that come only from its order would be weaker, broader or absent in a disordered sample. In ordering F1-2 48% of the rms force at 100 K isn't harmonic, so its values at that temperature and above are rough. In ordering F1-81 48% of the rms force at 100 K isn't harmonic, so its values at that temperature and above are rough. No separate long-range electric term is added to the phonons, so the splitting of longitudinal from transverse optical modes is missing at Γ and rough near it. Ordinary hydrogen gives neutrons a large incoherent background, and the deuteride's strengths would differ.

## Local structure and the atoms' vibrations of polymorph S1

The phonons here are calculated in the learned interatomic potential that was used for the structure search.

Total scattering and X-ray absorption fine structure see distances between atoms, blurred by vibration. Neighbours tend to move together, so the blur is less than their separate motions would give. For two atoms joined by the unit vector d, the mean square relative displacement is σ² = d·U₁·d + d·U₂·d − 2⟨(d·u₁)(d·u₂)⟩, where U is an atom's own mean square displacement and the last term is summed over all the phonons with their phases.

Polymorph S1 is an ensemble of orderings. This covers ordering F1-2 (P-1, 36 atoms) and ordering F1-81 (P1, 36 atoms), which stand for 54% and 46% of its weight at 300 K, each for itself and for any uncalculated orderings that are assigned to it. In DFT F1-4 relaxes to the same structure as F1-2, so their shares are added. In DFT F1-1 relaxes to the same structure as F1-2, so their shares are added.

### Ordering F1-2

The phonons are the learned potential's, from a supercell of 648 atoms and a mesh of 18×10×2 wave vectors. Distances are those of its static structure, with no thermal expansion.

#### Near contacts

Each row is a set of contacts that symmetry makes equal, in the first shell of its two elements. Two elements are listed if their shortest distance is within 1.25 times the larger of their nearest-neighbour distances. A shell ends at the widest gap in their distances that begins within 1.35 times the shortest. σ² is in Å². The last column is the share of the two atoms' separate motion at 300 K that their moving together removes.

| Pair | Length (Å) | In the primitive cell | σ² at 20 K | σ² at 100 K | σ² at 200 K | σ² at 300 K | σ² at 450 K | σ² at 600 K | Correlation |
| --- | --- | --- | --- | --- | --- | --- | --- | --- | --- |
| Li–H | 2.243 | 2 | 0.0226 | 0.0232 | 0.0253 | 0.0284 | 0.0344 | 0.0414 | 46% |
| Li–H | 2.266 | 2 | 0.0227 | 0.0233 | 0.0254 | 0.0285 | 0.0346 | 0.0417 | 45% |
| Li–H | 2.271 | 2 | 0.0234 | 0.0243 | 0.0269 | 0.0307 | 0.0378 | 0.0459 | 44% |
| Li–H | 2.306 | 2 | 0.0201 | 0.0204 | 0.0214 | 0.0233 | 0.0274 | 0.0324 | 53% |
| Li–H | 2.308 | 2 | 0.0201 | 0.0203 | 0.0213 | 0.0232 | 0.0273 | 0.0323 | 52% |
| Li–H | 2.310 | 2 | 0.0201 | 0.0204 | 0.0214 | 0.0233 | 0.0274 | 0.0325 | 52% |
| Li–H | 2.412 | 2 | 0.0238 | 0.0241 | 0.0256 | 0.0287 | 0.0352 | 0.0427 | 49% |
| Li–H | 2.416 | 2 | 0.0235 | 0.0237 | 0.0253 | 0.0283 | 0.0347 | 0.0421 | 49% |
| Li–H | 2.423 | 2 | 0.0242 | 0.0245 | 0.0263 | 0.0297 | 0.0367 | 0.0447 | 48% |
| Li–H | 2.536 | 2 | 0.0185 | 0.0190 | 0.0207 | 0.0234 | 0.0286 | 0.0346 | 52% |
| Li–H | 2.540 | 2 | 0.0183 | 0.0188 | 0.0205 | 0.0232 | 0.0283 | 0.0342 | 52% |
| Li–H | 2.575 | 2 | 0.0180 | 0.0186 | 0.0205 | 0.0234 | 0.0289 | 0.0352 | 52% |
| Li–H | 2.591 | 2 | 0.0186 | 0.0207 | 0.0253 | 0.0308 | 0.0402 | 0.0502 | 25% |
| Li–H | 2.639 | 2 | 0.0183 | 0.0202 | 0.0246 | 0.0300 | 0.0390 | 0.0486 | 25% |
| Li–H | 2.666 | 2 | 0.0184 | 0.0205 | 0.0249 | 0.0304 | 0.0396 | 0.0495 | 24% |
| Li–H | 2.684 | 2 | 0.0199 | 0.0221 | 0.0271 | 0.0332 | 0.0434 | 0.0544 | 24% |
| Li–H | 2.706 | 2 | 0.0205 | 0.0229 | 0.0281 | 0.0344 | 0.0451 | 0.0565 | 23% |
| Li–H | 2.708 | 2 | 0.0204 | 0.0229 | 0.0282 | 0.0347 | 0.0455 | 0.0570 | 23% |
| H–O | 0.967 | 2 | 0.0048 | 0.0048 | 0.0048 | 0.0048 | 0.0048 | 0.0048 | 90% |
| H–O | 0.967 | 2 | 0.0048 | 0.0048 | 0.0048 | 0.0048 | 0.0048 | 0.0048 | 90% |
| H–O | 0.967 | 2 | 0.0048 | 0.0048 | 0.0048 | 0.0048 | 0.0048 | 0.0048 | 90% |
| H–O | 0.970 | 2 | 0.0049 | 0.0049 | 0.0049 | 0.0049 | 0.0049 | 0.0049 | 88% |
| H–O | 0.970 | 2 | 0.0049 | 0.0049 | 0.0049 | 0.0049 | 0.0049 | 0.0049 | 88% |
| H–O | 0.970 | 2 | 0.0049 | 0.0049 | 0.0049 | 0.0049 | 0.0049 | 0.0049 | 88% |
| Ag–H | 2.464 | 2 | 0.0141 | 0.0143 | 0.0147 | 0.0154 | 0.0171 | 0.0195 | 63% |
| Ag–H | 2.473 | 2 | 0.0156 | 0.0157 | 0.0161 | 0.0170 | 0.0192 | 0.0220 | 57% |
| Ag–H | 2.475 | 2 | 0.0141 | 0.0143 | 0.0146 | 0.0154 | 0.0171 | 0.0194 | 59% |
| Ag–H | 2.479 | 2 | 0.0142 | 0.0143 | 0.0147 | 0.0155 | 0.0172 | 0.0196 | 59% |
| Ag–H | 2.483 | 2 | 0.0155 | 0.0156 | 0.0160 | 0.0169 | 0.0190 | 0.0219 | 60% |
| Ag–H | 2.484 | 2 | 0.0155 | 0.0156 | 0.0160 | 0.0169 | 0.0191 | 0.0219 | 60% |
| Ag–H | 2.816 | 2 | 0.0189 | 0.0214 | 0.0267 | 0.0328 | 0.0428 | 0.0536 | 24% |
| Ag–H | 2.829 | 2 | 0.0193 | 0.0219 | 0.0275 | 0.0340 | 0.0446 | 0.0559 | 23% |
| Ag–H | 2.878 | 2 | 0.0200 | 0.0228 | 0.0288 | 0.0357 | 0.0469 | 0.0589 | 22% |
| Ag–H | 2.912 | 2 | 0.0229 | 0.0275 | 0.0368 | 0.0472 | 0.0642 | 0.0819 | 15% |
| Ag–H | 2.919 | 2 | 0.0227 | 0.0270 | 0.0358 | 0.0458 | 0.0621 | 0.0791 | 16% |
| Ag–H | 3.044 | 2 | 0.0232 | 0.0284 | 0.0387 | 0.0502 | 0.0686 | 0.0878 | 11% |
| Li–O | 1.878 | 2 | 0.0066 | 0.0067 | 0.0072 | 0.0082 | 0.0103 | 0.0127 | 74% |
| Li–O | 1.881 | 2 | 0.0066 | 0.0067 | 0.0072 | 0.0082 | 0.0103 | 0.0127 | 74% |
| Li–O | 1.882 | 2 | 0.0067 | 0.0067 | 0.0072 | 0.0082 | 0.0104 | 0.0128 | 74% |
| Li–O | 1.895 | 2 | 0.0068 | 0.0069 | 0.0074 | 0.0084 | 0.0107 | 0.0132 | 75% |
| Li–O | 1.897 | 2 | 0.0068 | 0.0069 | 0.0074 | 0.0085 | 0.0108 | 0.0133 | 75% |
| Li–O | 1.899 | 2 | 0.0069 | 0.0070 | 0.0075 | 0.0086 | 0.0109 | 0.0136 | 76% |
| Li–O | 1.951 | 2 | 0.0079 | 0.0080 | 0.0089 | 0.0106 | 0.0139 | 0.0175 | 69% |
| Li–O | 1.960 | 2 | 0.0080 | 0.0081 | 0.0091 | 0.0109 | 0.0143 | 0.0180 | 68% |
| Li–O | 1.969 | 2 | 0.0082 | 0.0083 | 0.0094 | 0.0113 | 0.0148 | 0.0187 | 67% |
| Li–O | 1.995 | 2 | 0.0081 | 0.0086 | 0.0101 | 0.0123 | 0.0164 | 0.0208 | 54% |
| Li–O | 2.008 | 2 | 0.0084 | 0.0088 | 0.0104 | 0.0128 | 0.0171 | 0.0218 | 52% |
| Li–O | 2.043 | 2 | 0.0090 | 0.0096 | 0.0115 | 0.0145 | 0.0196 | 0.0251 | 46% |
| Ag–O | 2.066 | 2 | 0.0026 | 0.0026 | 0.0029 | 0.0033 | 0.0043 | 0.0054 | 89% |
| Ag–O | 2.070 | 2 | 0.0026 | 0.0027 | 0.0029 | 0.0034 | 0.0044 | 0.0055 | 87% |
| Ag–O | 2.073 | 2 | 0.0026 | 0.0027 | 0.0029 | 0.0034 | 0.0044 | 0.0056 | 87% |
| Ag–O | 2.088 | 2 | 0.0026 | 0.0027 | 0.0030 | 0.0036 | 0.0047 | 0.0059 | 85% |
| Ag–O | 2.092 | 2 | 0.0027 | 0.0027 | 0.0031 | 0.0036 | 0.0048 | 0.0060 | 85% |
| Ag–O | 2.104 | 2 | 0.0027 | 0.0028 | 0.0032 | 0.0038 | 0.0049 | 0.0062 | 82% |

Where a shell is narrow, a measurement sees its thermal σ² and the static variance of its lengths added together. By kind, and split at any gap of over 0.2 Å, these are:

| Pair | Contacts in the primitive cell | Mean length (Å) | Static variance (Å²) | Thermal σ² at 20 K (Å²) | At 300 K | Range of lengths (Å) | Range of σ² at 300 K |
| --- | --- | --- | --- | --- | --- | --- | --- |
| Li–H | 36 | 2.478 | 0.0266 | 0.0206 | 0.0282 | 2.243 to 2.708 | 0.0232 to 0.0347 |
| H–O | 12 | 0.968 | 0.0000 | 0.0048 | 0.0048 | 0.967 to 0.970 | 0.0048 to 0.0049 |
| Ag–H from 2.46 Å | 12 | 2.476 | 0.0000 | 0.0148 | 0.0162 | 2.464 to 2.484 | 0.0154 to 0.0170 |
| Ag–H from 2.82 Å | 12 | 2.900 | 0.0056 | 0.0211 | 0.0409 | 2.816 to 3.044 | 0.0328 to 0.0502 |
| Li–O | 24 | 1.938 | 0.0030 | 0.0075 | 0.0102 | 1.878 to 2.043 | 0.0082 to 0.0145 |
| Ag–O | 12 | 2.082 | 0.0002 | 0.0026 | 0.0035 | 2.066 to 2.104 | 0.0033 to 0.0038 |

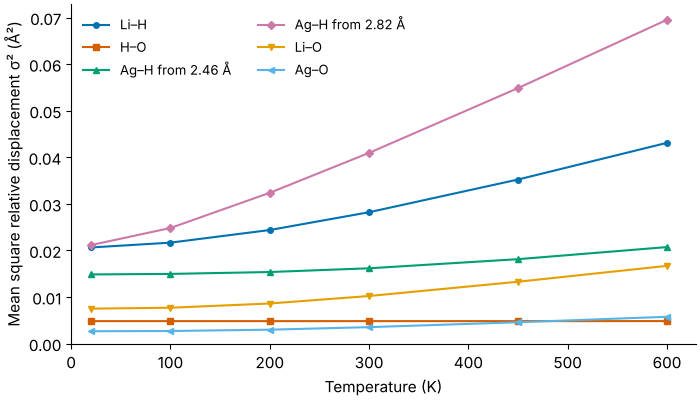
The mean σ² of each kind of near contact in ordering F1-2. A stiff bond has a small value that rises slowly.

#### Pair distribution

Every pair within 13.5 Å adds a Gaussian of variance σ² at its distance. With ρᵢⱼ(r) the pairs of two elements per Å and per atom, each counted from both of its atoms, ρ the atoms per Å³ and w an element's weight, G(r) = Σ wᵢ·wⱼ·ρᵢⱼ(r)/(⟨w⟩²·r) − 4πr·ρ. Here ρ = 1/9.804. For X-rays w is taken as the atomic number, and for neutrons it is the natural element's scattering length in pymatgen's table. That length is negative for H and Li, whose pairs with the other elements give negative peaks. At 300 K, in 1/Å²:

| r (Å) | X-rays | neutrons |
| --- | --- | --- |
| 1.20 | −1.54 | −1.68 |
| 1.30 | −1.67 | −1.67 |
| 1.40 | −1.79 | −1.81 |
| 1.50 | −1.92 | −2.02 |
| 1.60 | −2.05 | −2.58 |
| 1.70 | −2.12 | −5.09 |
| 1.80 | −2.04 | −13.36 |
| 1.90 | −1.87 | −20.96 |
| 2.00 | 0.42 | −0.84 |
| 2.10 | 3.31 | 28.62 |
| 2.20 | −1.80 | 3.00 |
| 2.30 | −2.75 | −3.07 |
| 2.40 | −2.74 | −7.77 |
| 2.50 | −2.79 | −10.53 |
| 2.60 | −2.92 | −9.21 |
| 2.70 | −2.65 | −7.24 |
| 2.80 | −0.93 | −3.85 |
| 2.90 | 3.01 | 4.92 |
| 3.00 | 7.41 | 16.48 |
| 3.10 | 8.76 | 21.57 |
| 3.20 | 6.63 | 16.98 |
| 3.30 | 3.70 | 9.25 |
| 3.40 | 1.91 | 5.33 |
| 3.50 | 1.30 | 5.74 |
| 3.60 | 1.23 | 7.55 |
| 3.70 | 1.18 | 8.19 |
| 3.80 | 0.75 | 5.82 |
| 3.90 | −0.05 | 0.88 |
| 4.00 | −0.92 | −2.92 |
| 4.10 | −1.73 | −1.98 |
| 4.20 | −2.63 | −4.10 |
| 4.30 | −3.48 | −12.47 |
| 4.40 | −4.00 | −17.76 |
| 4.50 | −4.24 | −18.06 |
| 4.60 | −4.15 | −14.76 |
| 4.70 | −3.47 | −9.46 |
| 4.80 | −2.14 | −3.52 |
| 4.90 | −0.74 | 0.27 |
| 5.00 | −0.10 | −0.85 |
| 5.10 | −0.44 | −6.19 |
| 5.20 | −1.16 | −11.21 |
| 5.30 | −1.47 | −11.74 |
| 5.40 | −1.14 | −6.77 |
| 5.50 | −0.40 | 1.72 |
| 5.60 | 0.18 | 8.97 |
| 5.70 | 0.25 | 11.14 |
| 5.80 | 0.25 | 9.63 |
| 5.90 | 0.80 | 8.11 |
| 6.00 | 1.47 | 6.86 |
| 6.10 | 1.43 | 4.69 |
| 6.20 | 0.80 | 2.64 |
| 6.30 | 0.09 | 1.34 |
| 6.40 | −0.56 | −0.18 |
| 6.50 | −1.03 | −1.27 |
| 6.60 | −0.74 | 0.09 |
| 6.70 | 0.74 | 4.24 |
| 6.80 | 2.78 | 8.78 |
| 6.90 | 3.95 | 10.14 |
| 7.00 | 3.12 | 5.77 |
| 7.10 | 0.31 | −4.02 |
| 7.20 | −2.72 | −14.23 |
| 7.30 | −4.08 | −18.62 |
| 7.40 | −3.41 | −15.03 |
| 7.50 | −1.65 | −6.43 |
| 7.60 | −0.13 | 1.41 |
| 7.70 | 0.47 | 4.46 |
| 7.80 | 0.37 | 3.00 |
| 7.90 | 0.09 | 0.06 |
| 8.00 | 0.17 | −1.06 |

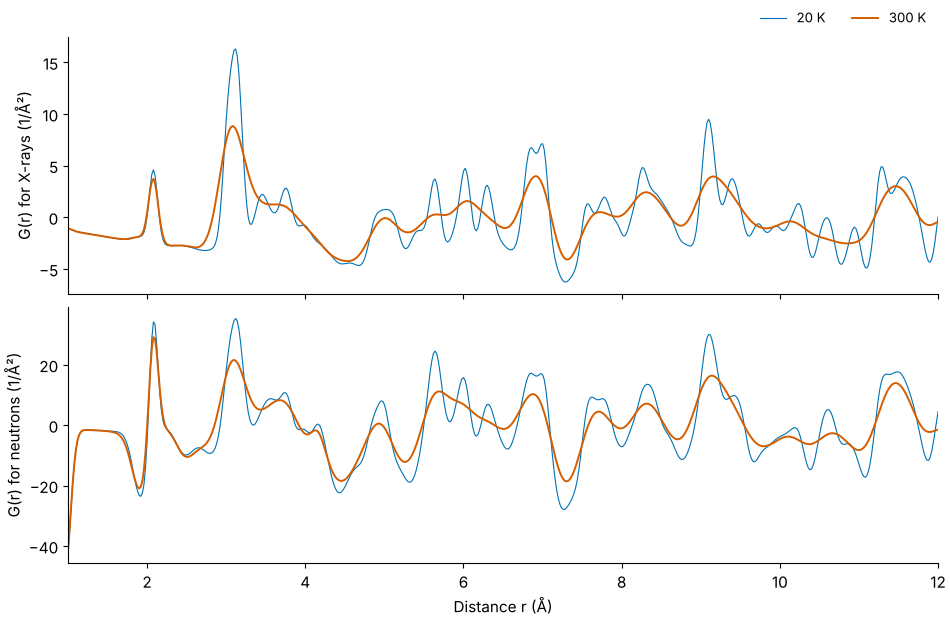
The reduced pair distribution function of ordering F1-2 at 20 and 300 K, weighted for X-rays and for neutrons. The peaks' widths come from harmonic vibration alone, with no instrument's blur.

#### Kinetic energies and isotopes

An atom's kinetic energy K is half of its share of every mode's energy, and its mean force constant is its mass times its mean square angular frequency. K exceeds the classical 3kT/2 by an amount that, when hot, goes as the force constant over the mass, so among one element's sites the stiffest draws the heavy isotopes most. Modes too soft to count elsewhere are given their classical energy here. For a nominal isotope one unit heavier than the element's mean mass m, whether or not it has one, ln β = (K/kT − 3/2)/(m + 1), to first order in the mass. For the first site below at 300 K that is (162.231/25.852 − 1.5)/(1.01 + 1) = 2378.17×10⁻³. Between two phases at equilibrium the difference of their 1000 ln β is the vibrational part of the fractionation, per thousand. In the heaviest elements the nucleus's size matters more.

| Element | Atoms | Nearest neighbour (Å) | K at 20 K (meV) | K at 300 K | K at 600 K | Force constant (N/m) | 1000 ln β at 300 K | At 600 K |
| --- | --- | --- | --- | --- | --- | --- | --- | --- |
| H | 2 | 0.970 | 159.333 | 162.231 | 177.038 | 278 | 2378.17 | 958.20 |
| H | 2 | 0.967 | 155.235 | 159.376 | 176.213 | 285 | 2323.18 | 950.26 |
| H | 2 | 0.967 | 154.755 | 159.016 | 175.936 | 284 | 2316.23 | 947.59 |
| H | 2 | 0.970 | 159.380 | 162.280 | 177.128 | 278 | 2379.12 | 959.07 |
| H | 2 | 0.967 | 155.207 | 159.331 | 176.171 | 285 | 2322.32 | 949.85 |
| H | 2 | 0.970 | 159.565 | 162.400 | 177.117 | 278 | 2381.44 | 958.96 |
| Li | 2 | 1.878 | 41.529 | 53.655 | 85.560 | 91 | 72.48 | 19.50 |
| Li | 2 | 1.882 | 41.079 | 53.425 | 85.437 | 89 | 71.36 | 19.20 |
| Li | 2 | 1.881 | 41.491 | 53.636 | 85.549 | 90 | 72.38 | 19.47 |
| O | 2 | 0.967 | 34.646 | 52.736 | 87.017 | 364 | 31.76 | 10.76 |
| O | 2 | 0.967 | 35.587 | 53.308 | 87.342 | 373 | 33.06 | 11.13 |
| O | 2 | 0.970 | 37.650 | 54.414 | 87.934 | 384 | 35.58 | 11.81 |
| O | 2 | 0.970 | 37.542 | 54.314 | 87.878 | 382 | 35.35 | 11.74 |
| O | 2 | 0.970 | 37.594 | 54.339 | 87.887 | 382 | 35.41 | 11.75 |
| O | 2 | 0.967 | 35.338 | 53.152 | 87.255 | 371 | 32.71 | 11.04 |
| Ag | 2 | 2.073 | 9.953 | 40.398 | 78.407 | 148 | 0.58 | 0.15 |
| Ag | 1 | 2.104 | 9.675 | 40.261 | 78.333 | 135 | 0.53 | 0.14 |
| Ag | 1 | 2.066 | 10.046 | 40.512 | 78.471 | 160 | 0.62 | 0.16 |
| Ag | 2 | 2.070 | 10.009 | 40.420 | 78.419 | 151 | 0.58 | 0.15 |

### Ordering F1-81

The phonons are the learned potential's, from a supercell of 648 atoms and a mesh of 18×10×2 wave vectors. Distances are those of its static structure, with no thermal expansion.

#### Near contacts

Each row is a set of contacts that symmetry makes equal, in the first shell of its two elements. Two elements are listed if their shortest distance is within 1.25 times the larger of their nearest-neighbour distances. A shell ends at the widest gap in their distances that begins within 1.35 times the shortest. σ² is in Å². The last column is the share of the two atoms' separate motion at 300 K that their moving together removes.

| Pair | Length (Å) | In the primitive cell | σ² at 20 K | σ² at 100 K | σ² at 200 K | σ² at 300 K | σ² at 450 K | σ² at 600 K | Correlation |
| --- | --- | --- | --- | --- | --- | --- | --- | --- | --- |
| Li–H | 2.218 | 1 | 0.0228 | 0.0236 | 0.0260 | 0.0293 | 0.0358 | 0.0432 | 47% |
| Li–H | 2.235 | 1 | 0.0224 | 0.0230 | 0.0248 | 0.0277 | 0.0334 | 0.0400 | 44% |
| Li–H | 2.245 | 1 | 0.0224 | 0.0230 | 0.0249 | 0.0279 | 0.0336 | 0.0403 | 42% |
| Li–H | 2.247 | 1 | 0.0225 | 0.0231 | 0.0251 | 0.0281 | 0.0340 | 0.0409 | 45% |
| Li–H | 2.268 | 1 | 0.0235 | 0.0243 | 0.0269 | 0.0307 | 0.0377 | 0.0457 | 42% |
| Li–H | 2.270 | 1 | 0.0234 | 0.0242 | 0.0268 | 0.0305 | 0.0374 | 0.0454 | 43% |
| Li–H | 2.319 | 1 | 0.0198 | 0.0201 | 0.0211 | 0.0230 | 0.0271 | 0.0320 | 53% |
| Li–H | 2.324 | 1 | 0.0201 | 0.0203 | 0.0214 | 0.0233 | 0.0275 | 0.0326 | 53% |
| Li–H | 2.326 | 1 | 0.0201 | 0.0203 | 0.0214 | 0.0233 | 0.0276 | 0.0327 | 53% |
| Li–H | 2.330 | 1 | 0.0200 | 0.0202 | 0.0213 | 0.0232 | 0.0274 | 0.0324 | 53% |
| Li–H | 2.336 | 1 | 0.0203 | 0.0206 | 0.0216 | 0.0236 | 0.0279 | 0.0331 | 52% |
| Li–H | 2.338 | 1 | 0.0253 | 0.0258 | 0.0279 | 0.0315 | 0.0389 | 0.0475 | 46% |
| Li–H | 2.344 | 1 | 0.0197 | 0.0200 | 0.0211 | 0.0230 | 0.0272 | 0.0323 | 54% |
| Li–H | 2.414 | 1 | 0.0243 | 0.0246 | 0.0262 | 0.0294 | 0.0360 | 0.0438 | 48% |
| Li–H | 2.418 | 1 | 0.0234 | 0.0237 | 0.0251 | 0.0281 | 0.0343 | 0.0417 | 49% |
| Li–H | 2.425 | 1 | 0.0235 | 0.0237 | 0.0253 | 0.0284 | 0.0348 | 0.0423 | 49% |
| Li–H | 2.426 | 1 | 0.0242 | 0.0244 | 0.0262 | 0.0295 | 0.0363 | 0.0442 | 48% |
| Li–H | 2.430 | 1 | 0.0240 | 0.0243 | 0.0260 | 0.0293 | 0.0361 | 0.0439 | 48% |
| Li–H | 2.476 | 1 | 0.0187 | 0.0190 | 0.0201 | 0.0222 | 0.0265 | 0.0317 | 55% |
| Li–H | 2.521 | 1 | 0.0183 | 0.0188 | 0.0204 | 0.0229 | 0.0279 | 0.0336 | 54% |
| Li–H | 2.522 | 1 | 0.0186 | 0.0191 | 0.0206 | 0.0231 | 0.0282 | 0.0340 | 53% |
| Li–H | 2.523 | 1 | 0.0188 | 0.0192 | 0.0208 | 0.0233 | 0.0284 | 0.0343 | 53% |
| Li–H | 2.560 | 1 | 0.0181 | 0.0187 | 0.0204 | 0.0231 | 0.0284 | 0.0343 | 52% |
| Li–H | 2.562 | 1 | 0.0180 | 0.0186 | 0.0203 | 0.0230 | 0.0282 | 0.0341 | 53% |
| Li–H | 2.585 | 1 | 0.0186 | 0.0206 | 0.0252 | 0.0307 | 0.0400 | 0.0500 | 23% |
| Li–H | 2.592 | 1 | 0.0186 | 0.0207 | 0.0253 | 0.0309 | 0.0403 | 0.0504 | 23% |
| Li–H | 2.630 | 1 | 0.0183 | 0.0202 | 0.0245 | 0.0299 | 0.0388 | 0.0484 | 23% |
| Li–H | 2.642 | 1 | 0.0184 | 0.0203 | 0.0247 | 0.0301 | 0.0392 | 0.0489 | 22% |
| Li–H | 2.654 | 1 | 0.0184 | 0.0203 | 0.0245 | 0.0298 | 0.0387 | 0.0483 | 22% |
| Li–H | 2.660 | 1 | 0.0191 | 0.0212 | 0.0260 | 0.0318 | 0.0416 | 0.0520 | 24% |
| Li–H | 2.670 | 1 | 0.0194 | 0.0215 | 0.0262 | 0.0320 | 0.0417 | 0.0522 | 22% |
| Li–H | 2.675 | 1 | 0.0187 | 0.0206 | 0.0251 | 0.0306 | 0.0398 | 0.0497 | 22% |
| Li–H | 2.680 | 1 | 0.0195 | 0.0217 | 0.0266 | 0.0325 | 0.0425 | 0.0532 | 22% |
| Li–H | 2.706 | 1 | 0.0201 | 0.0226 | 0.0277 | 0.0340 | 0.0445 | 0.0558 | 21% |
| Li–H | 2.729 | 1 | 0.0258 | 0.0280 | 0.0337 | 0.0413 | 0.0544 | 0.0686 | 27% |
| Li–H | 2.759 | 1 | 0.0192 | 0.0217 | 0.0270 | 0.0333 | 0.0438 | 0.0550 | 23% |
| Li–H | 2.791 | 1 | 0.0199 | 0.0224 | 0.0278 | 0.0342 | 0.0449 | 0.0563 | 21% |
| H–O | 0.967 | 1 | 0.0048 | 0.0048 | 0.0048 | 0.0048 | 0.0048 | 0.0048 | 90% |
| H–O | 0.967 | 1 | 0.0048 | 0.0048 | 0.0048 | 0.0048 | 0.0048 | 0.0048 | 90% |
| H–O | 0.967 | 1 | 0.0048 | 0.0048 | 0.0048 | 0.0048 | 0.0048 | 0.0048 | 90% |
| H–O | 0.967 | 1 | 0.0048 | 0.0048 | 0.0048 | 0.0048 | 0.0048 | 0.0048 | 90% |
| H–O | 0.967 | 1 | 0.0048 | 0.0048 | 0.0048 | 0.0048 | 0.0048 | 0.0048 | 90% |
| H–O | 0.968 | 1 | 0.0048 | 0.0048 | 0.0048 | 0.0048 | 0.0048 | 0.0048 | 91% |
| H–O | 0.969 | 1 | 0.0049 | 0.0049 | 0.0049 | 0.0049 | 0.0049 | 0.0049 | 87% |
| H–O | 0.969 | 1 | 0.0049 | 0.0049 | 0.0049 | 0.0049 | 0.0049 | 0.0049 | 88% |
| H–O | 0.969 | 1 | 0.0049 | 0.0049 | 0.0049 | 0.0049 | 0.0049 | 0.0049 | 88% |
| H–O | 0.969 | 1 | 0.0049 | 0.0049 | 0.0049 | 0.0049 | 0.0049 | 0.0049 | 88% |
| H–O | 0.970 | 1 | 0.0049 | 0.0049 | 0.0049 | 0.0049 | 0.0049 | 0.0049 | 87% |
| H–O | 0.970 | 1 | 0.0049 | 0.0049 | 0.0049 | 0.0049 | 0.0049 | 0.0049 | 88% |
| Ag–H | 2.453 | 1 | 0.0156 | 0.0157 | 0.0161 | 0.0170 | 0.0192 | 0.0220 | 58% |
| Ag–H | 2.458 | 1 | 0.0154 | 0.0155 | 0.0159 | 0.0168 | 0.0189 | 0.0217 | 57% |
| Ag–H | 2.462 | 1 | 0.0141 | 0.0143 | 0.0147 | 0.0154 | 0.0171 | 0.0194 | 61% |
| Ag–H | 2.464 | 1 | 0.0141 | 0.0143 | 0.0147 | 0.0154 | 0.0171 | 0.0194 | 61% |
| Ag–H | 2.470 | 1 | 0.0156 | 0.0157 | 0.0161 | 0.0169 | 0.0191 | 0.0219 | 56% |
| Ag–H | 2.471 | 1 | 0.0156 | 0.0157 | 0.0161 | 0.0170 | 0.0191 | 0.0219 | 56% |
| Ag–H | 2.474 | 1 | 0.0154 | 0.0155 | 0.0160 | 0.0168 | 0.0190 | 0.0218 | 58% |
| Ag–H | 2.476 | 1 | 0.0141 | 0.0142 | 0.0146 | 0.0153 | 0.0170 | 0.0194 | 57% |
| Ag–H | 2.477 | 1 | 0.0140 | 0.0142 | 0.0145 | 0.0152 | 0.0169 | 0.0192 | 57% |
| Ag–H | 2.478 | 1 | 0.0142 | 0.0143 | 0.0147 | 0.0154 | 0.0172 | 0.0195 | 57% |
| Ag–H | 2.479 | 1 | 0.0142 | 0.0143 | 0.0147 | 0.0154 | 0.0171 | 0.0195 | 57% |
| Ag–H | 2.482 | 1 | 0.0154 | 0.0155 | 0.0160 | 0.0169 | 0.0190 | 0.0219 | 58% |
| Ag–H | 2.808 | 1 | 0.0187 | 0.0211 | 0.0262 | 0.0320 | 0.0417 | 0.0521 | 24% |
| Ag–H | 2.826 | 1 | 0.0190 | 0.0216 | 0.0270 | 0.0333 | 0.0435 | 0.0545 | 22% |
| Ag–H | 2.830 | 1 | 0.0192 | 0.0218 | 0.0273 | 0.0336 | 0.0440 | 0.0552 | 22% |
| Ag–H | 2.837 | 1 | 0.0192 | 0.0218 | 0.0274 | 0.0337 | 0.0442 | 0.0554 | 21% |
| Ag–H | 2.882 | 1 | 0.0212 | 0.0250 | 0.0329 | 0.0419 | 0.0564 | 0.0717 | 18% |
| Ag–H | 2.883 | 1 | 0.0199 | 0.0227 | 0.0287 | 0.0355 | 0.0466 | 0.0585 | 20% |
| Ag–H | 2.883 | 1 | 0.0200 | 0.0228 | 0.0288 | 0.0357 | 0.0470 | 0.0590 | 20% |
| Ag–H | 2.895 | 1 | 0.0222 | 0.0264 | 0.0350 | 0.0447 | 0.0605 | 0.0770 | 16% |
| Ag–H | 2.937 | 1 | 0.0194 | 0.0230 | 0.0303 | 0.0385 | 0.0516 | 0.0654 | 18% |
| Ag–H | 3.045 | 1 | 0.0227 | 0.0276 | 0.0373 | 0.0481 | 0.0655 | 0.0837 | 12% |
| Ag–H | 3.046 | 1 | 0.0231 | 0.0287 | 0.0393 | 0.0512 | 0.0701 | 0.0899 | 11% |
| Ag–H | 3.049 | 1 | 0.0228 | 0.0277 | 0.0374 | 0.0484 | 0.0659 | 0.0842 | 12% |
| Li–O | 1.873 | 1 | 0.0064 | 0.0065 | 0.0070 | 0.0079 | 0.0099 | 0.0122 | 77% |
| Li–O | 1.873 | 1 | 0.0065 | 0.0066 | 0.0070 | 0.0080 | 0.0100 | 0.0123 | 75% |
| Li–O | 1.877 | 1 | 0.0066 | 0.0067 | 0.0071 | 0.0081 | 0.0102 | 0.0126 | 75% |
| Li–O | 1.878 | 1 | 0.0066 | 0.0066 | 0.0070 | 0.0080 | 0.0099 | 0.0123 | 77% |
| Li–O | 1.878 | 1 | 0.0066 | 0.0067 | 0.0071 | 0.0081 | 0.0102 | 0.0126 | 74% |
| Li–O | 1.881 | 1 | 0.0067 | 0.0067 | 0.0072 | 0.0082 | 0.0103 | 0.0128 | 74% |
| Li–O | 1.885 | 1 | 0.0066 | 0.0067 | 0.0071 | 0.0081 | 0.0102 | 0.0126 | 76% |
| Li–O | 1.886 | 1 | 0.0067 | 0.0068 | 0.0073 | 0.0083 | 0.0104 | 0.0129 | 74% |
| Li–O | 1.893 | 1 | 0.0068 | 0.0068 | 0.0073 | 0.0084 | 0.0105 | 0.0131 | 75% |
| Li–O | 1.899 | 1 | 0.0069 | 0.0069 | 0.0075 | 0.0086 | 0.0109 | 0.0135 | 76% |
| Li–O | 1.899 | 1 | 0.0069 | 0.0069 | 0.0075 | 0.0086 | 0.0109 | 0.0135 | 75% |
| Li–O | 1.899 | 1 | 0.0068 | 0.0069 | 0.0075 | 0.0086 | 0.0109 | 0.0135 | 76% |
| Li–O | 1.955 | 1 | 0.0080 | 0.0081 | 0.0090 | 0.0108 | 0.0141 | 0.0178 | 68% |
| Li–O | 1.957 | 1 | 0.0080 | 0.0081 | 0.0091 | 0.0109 | 0.0142 | 0.0180 | 68% |
| Li–O | 1.971 | 1 | 0.0082 | 0.0084 | 0.0095 | 0.0115 | 0.0151 | 0.0191 | 67% |
| Li–O | 1.974 | 1 | 0.0083 | 0.0084 | 0.0095 | 0.0115 | 0.0152 | 0.0192 | 66% |
| Li–O | 1.975 | 1 | 0.0084 | 0.0085 | 0.0097 | 0.0117 | 0.0154 | 0.0196 | 66% |
| Li–O | 1.978 | 1 | 0.0084 | 0.0085 | 0.0097 | 0.0117 | 0.0155 | 0.0196 | 65% |
| Li–O | 1.996 | 1 | 0.0081 | 0.0086 | 0.0101 | 0.0123 | 0.0164 | 0.0208 | 51% |
| Li–O | 2.000 | 1 | 0.0082 | 0.0087 | 0.0102 | 0.0126 | 0.0168 | 0.0214 | 51% |
| Li–O | 2.010 | 1 | 0.0084 | 0.0089 | 0.0104 | 0.0129 | 0.0172 | 0.0219 | 48% |
| Li–O | 2.010 | 1 | 0.0084 | 0.0089 | 0.0105 | 0.0130 | 0.0174 | 0.0221 | 48% |
| Li–O | 2.042 | 1 | 0.0089 | 0.0095 | 0.0114 | 0.0143 | 0.0193 | 0.0247 | 43% |
| Li–O | 2.046 | 1 | 0.0090 | 0.0096 | 0.0116 | 0.0145 | 0.0196 | 0.0251 | 42% |
| Ag–O | 2.067 | 1 | 0.0026 | 0.0026 | 0.0029 | 0.0034 | 0.0043 | 0.0054 | 89% |
| Ag–O | 2.068 | 1 | 0.0026 | 0.0026 | 0.0029 | 0.0034 | 0.0043 | 0.0054 | 86% |
| Ag–O | 2.068 | 1 | 0.0026 | 0.0026 | 0.0029 | 0.0034 | 0.0043 | 0.0054 | 89% |
| Ag–O | 2.069 | 1 | 0.0026 | 0.0026 | 0.0029 | 0.0034 | 0.0043 | 0.0054 | 86% |
| Ag–O | 2.070 | 1 | 0.0026 | 0.0027 | 0.0029 | 0.0034 | 0.0044 | 0.0055 | 86% |
| Ag–O | 2.072 | 1 | 0.0026 | 0.0027 | 0.0029 | 0.0034 | 0.0044 | 0.0055 | 86% |
| Ag–O | 2.087 | 1 | 0.0026 | 0.0027 | 0.0030 | 0.0036 | 0.0047 | 0.0059 | 83% |
| Ag–O | 2.089 | 1 | 0.0026 | 0.0027 | 0.0030 | 0.0036 | 0.0047 | 0.0059 | 83% |
| Ag–O | 2.092 | 1 | 0.0027 | 0.0027 | 0.0031 | 0.0037 | 0.0048 | 0.0060 | 83% |
| Ag–O | 2.093 | 1 | 0.0027 | 0.0027 | 0.0031 | 0.0037 | 0.0048 | 0.0060 | 83% |
| Ag–O | 2.102 | 1 | 0.0027 | 0.0028 | 0.0031 | 0.0037 | 0.0049 | 0.0062 | 80% |
| Ag–O | 2.102 | 1 | 0.0027 | 0.0028 | 0.0031 | 0.0037 | 0.0049 | 0.0062 | 80% |

Where a shell is narrow, a measurement sees its thermal σ² and the static variance of its lengths added together. By kind, and split at any gap of over 0.2 Å, these are:

| Pair | Contacts in the primitive cell | Mean length (Å) | Static variance (Å²) | Thermal σ² at 20 K (Å²) | At 300 K | Range of lengths (Å) | Range of σ² at 300 K |
| --- | --- | --- | --- | --- | --- | --- | --- |
| Li–H | 37 | 2.482 | 0.0285 | 0.0207 | 0.0283 | 2.218 to 2.791 | 0.0222 to 0.0413 |
| H–O | 12 | 0.968 | 0.0000 | 0.0048 | 0.0048 | 0.967 to 0.970 | 0.0048 to 0.0049 |
| Ag–H from 2.45 Å | 12 | 2.470 | 0.0001 | 0.0148 | 0.0161 | 2.453 to 2.482 | 0.0152 to 0.0170 |
| Ag–H from 2.81 Å | 12 | 2.910 | 0.0074 | 0.0206 | 0.0397 | 2.808 to 3.049 | 0.0320 to 0.0512 |
| Li–O | 24 | 1.939 | 0.0034 | 0.0075 | 0.0103 | 1.873 to 2.046 | 0.0079 to 0.0145 |
| Ag–O | 12 | 2.082 | 0.0002 | 0.0026 | 0.0035 | 2.067 to 2.102 | 0.0034 to 0.0037 |

#### Pair distribution

Every pair within 13.5 Å adds a Gaussian of variance σ² at its distance. With ρᵢⱼ(r) the pairs of two elements per Å and per atom, each counted from both of its atoms, ρ the atoms per Å³ and w an element's weight, G(r) = Σ wᵢ·wⱼ·ρᵢⱼ(r)/(⟨w⟩²·r) − 4πr·ρ. Here ρ = 1/9.867. For X-rays w is taken as the atomic number, and for neutrons it is the natural element's scattering length in pymatgen's table. That length is negative for H and Li, whose pairs with the other elements give negative peaks. At 300 K, in 1/Å²:

| r (Å) | X-rays | neutrons |
| --- | --- | --- |
| 1.20 | −1.53 | −1.67 |
| 1.30 | −1.66 | −1.66 |
| 1.40 | −1.78 | −1.79 |
| 1.50 | −1.91 | −1.99 |
| 1.60 | −2.03 | −2.52 |
| 1.70 | −2.11 | −5.05 |
| 1.80 | −2.02 | −13.38 |
| 1.90 | −1.86 | −20.80 |
| 2.00 | 0.45 | −0.93 |
| 2.10 | 3.33 | 27.64 |
| 2.20 | −1.79 | 1.84 |
| 2.30 | −2.72 | −3.79 |
| 2.40 | −2.71 | −7.81 |
| 2.50 | −2.78 | −9.82 |
| 2.60 | −2.91 | −8.15 |
| 2.70 | −2.61 | −6.18 |
| 2.80 | −0.85 | −2.65 |
| 2.90 | 3.09 | 6.41 |
| 3.00 | 7.39 | 17.39 |
| 3.10 | 8.65 | 20.95 |
| 3.20 | 6.44 | 15.41 |
| 3.30 | 3.31 | 7.62 |
| 3.40 | 1.34 | 3.20 |
| 3.50 | 0.77 | 3.49 |
| 3.60 | 1.02 | 7.45 |
| 3.70 | 1.43 | 11.07 |
| 3.80 | 1.28 | 9.22 |
| 3.90 | 0.39 | 1.72 |
| 4.00 | −0.79 | −4.88 |
| 4.10 | −1.82 | −4.61 |
| 4.20 | −2.74 | −5.69 |
| 4.30 | −3.45 | −12.79 |
| 4.40 | −3.74 | −17.46 |
| 4.50 | −3.79 | −17.54 |
| 4.60 | −3.60 | −13.86 |
| 4.70 | −2.95 | −8.25 |
| 4.80 | −1.80 | −2.48 |
| 4.90 | −0.73 | 0.59 |
| 5.00 | −0.35 | −0.43 |
| 5.10 | −0.68 | −3.63 |
| 5.20 | −1.27 | −6.74 |
| 5.30 | −1.61 | −8.33 |
| 5.40 | −1.47 | −7.02 |
| 5.50 | −0.96 | −2.03 |
| 5.60 | −0.41 | 4.12 |
| 5.70 | −0.07 | 7.21 |
| 5.80 | 0.27 | 7.08 |
| 5.90 | 0.97 | 7.10 |
| 6.00 | 1.61 | 7.76 |
| 6.10 | 1.51 | 7.07 |
| 6.20 | 0.82 | 5.03 |
| 6.30 | 0.09 | 2.56 |
| 6.40 | −0.54 | −0.16 |
| 6.50 | −1.06 | −2.33 |
| 6.60 | −1.06 | −2.45 |
| 6.70 | 0.09 | 0.22 |
| 6.80 | 2.22 | 4.55 |
| 6.90 | 3.79 | 7.09 |
| 7.00 | 3.30 | 4.90 |
| 7.10 | 0.87 | −1.59 |
| 7.20 | −1.73 | −8.76 |
| 7.30 | −2.82 | −12.17 |
| 7.40 | −2.17 | −9.70 |
| 7.50 | −0.74 | −3.16 |
| 7.60 | 0.29 | 3.12 |
| 7.70 | 0.36 | 5.52 |
| 7.80 | −0.28 | 3.59 |
| 7.90 | −0.84 | 0.03 |
| 8.00 | −0.62 | −1.80 |

#### Kinetic energies and isotopes

An atom's kinetic energy K is half of its share of every mode's energy, and its mean force constant is its mass times its mean square angular frequency. K exceeds the classical 3kT/2 by an amount that, when hot, goes as the force constant over the mass, so among one element's sites the stiffest draws the heavy isotopes most. Modes too soft to count elsewhere are given their classical energy here. For a nominal isotope one unit heavier than the element's mean mass m, whether or not it has one, ln β = (K/kT − 3/2)/(m + 1), to first order in the mass. For the first site below at 300 K that is (159.391/25.852 − 1.5)/(1.01 + 1) = 2323.46×10⁻³. Between two phases at equilibrium the difference of their 1000 ln β is the vibrational part of the fractionation, per thousand. In the heaviest elements the nucleus's size matters more.

| Element | Atoms | Nearest neighbour (Å) | K at 20 K (meV) | K at 300 K | K at 600 K | Force constant (N/m) | 1000 ln β at 300 K | At 600 K |
| --- | --- | --- | --- | --- | --- | --- | --- | --- |
| H | 1 | 0.967 | 155.358 | 159.391 | 176.092 | 283 | 2323.46 | 949.09 |
| H | 1 | 0.970 | 159.322 | 162.212 | 177.026 | 278 | 2377.80 | 958.09 |
| H | 1 | 0.970 | 159.442 | 162.321 | 177.121 | 278 | 2379.91 | 959.00 |
| H | 1 | 0.968 | 156.068 | 159.868 | 176.279 | 283 | 2332.65 | 950.89 |
| H | 1 | 0.967 | 154.907 | 159.087 | 175.936 | 283 | 2317.61 | 947.59 |
| H | 1 | 0.969 | 159.285 | 162.206 | 177.108 | 279 | 2377.70 | 958.87 |
| H | 1 | 0.969 | 159.212 | 162.138 | 177.017 | 278 | 2376.38 | 958.00 |
| H | 1 | 0.967 | 155.336 | 159.400 | 176.174 | 284 | 2323.65 | 949.88 |
| H | 1 | 0.969 | 159.321 | 162.237 | 177.157 | 279 | 2378.30 | 959.34 |
| H | 1 | 0.967 | 154.871 | 159.052 | 175.908 | 283 | 2316.93 | 947.32 |
| H | 1 | 0.967 | 155.486 | 159.594 | 176.294 | 284 | 2327.37 | 951.04 |
| H | 1 | 0.969 | 159.211 | 162.131 | 177.006 | 278 | 2376.25 | 957.90 |
| Li | 1 | 1.885 | 41.266 | 53.529 | 85.494 | 90 | 71.87 | 19.34 |
| Li | 1 | 1.873 | 41.744 | 53.910 | 85.723 | 93 | 73.72 | 19.89 |
| Li | 1 | 1.878 | 41.456 | 53.613 | 85.536 | 90 | 72.27 | 19.44 |
| Li | 1 | 1.881 | 41.118 | 53.452 | 85.453 | 89 | 71.49 | 19.24 |
| Li | 1 | 1.873 | 40.981 | 53.387 | 85.419 | 89 | 71.17 | 19.15 |
| Li | 1 | 1.877 | 41.507 | 53.655 | 85.563 | 91 | 72.48 | 19.50 |
| O | 1 | 0.970 | 37.686 | 54.402 | 87.922 | 383 | 35.55 | 11.79 |
| O | 1 | 0.970 | 38.178 | 54.645 | 88.048 | 386 | 36.11 | 11.94 |
| O | 1 | 0.967 | 35.042 | 52.995 | 87.165 | 368 | 32.35 | 10.93 |
| O | 1 | 0.968 | 34.974 | 52.906 | 87.108 | 366 | 32.15 | 10.87 |
| O | 1 | 0.969 | 37.645 | 54.407 | 87.931 | 384 | 35.56 | 11.80 |
| O | 1 | 0.969 | 37.610 | 54.350 | 87.899 | 383 | 35.44 | 11.77 |
| O | 1 | 0.967 | 34.601 | 52.711 | 87.003 | 364 | 31.71 | 10.75 |
| O | 1 | 0.967 | 35.491 | 53.243 | 87.305 | 372 | 32.91 | 11.09 |
| O | 1 | 0.967 | 35.407 | 53.231 | 87.292 | 371 | 32.89 | 11.08 |
| O | 1 | 0.967 | 34.576 | 52.698 | 86.996 | 364 | 31.68 | 10.74 |
| O | 1 | 0.969 | 37.692 | 54.398 | 87.929 | 384 | 35.54 | 11.80 |
| O | 1 | 0.969 | 37.668 | 54.420 | 87.938 | 384 | 35.59 | 11.81 |
| Ag | 1 | 2.070 | 9.957 | 40.404 | 78.411 | 149 | 0.58 | 0.15 |
| Ag | 1 | 2.069 | 10.003 | 40.419 | 78.419 | 150 | 0.58 | 0.15 |
| Ag | 1 | 2.072 | 9.947 | 40.400 | 78.408 | 149 | 0.58 | 0.15 |
| Ag | 1 | 2.067 | 10.029 | 40.507 | 78.467 | 159 | 0.61 | 0.16 |
| Ag | 1 | 2.102 | 9.706 | 40.272 | 78.338 | 136 | 0.53 | 0.14 |
| Ag | 1 | 2.068 | 10.041 | 40.432 | 78.426 | 152 | 0.59 | 0.15 |

### Limits

As a test, six supercells were drawn from the harmonic phonons' own distribution of displacements, with zero-point motion. This is the rms force that the harmonic constants miss in them, as a share of the whole, at the first of 100, 300 and 600 K where it passes 40%. A large share need not shift an element's mean frequency much.

| T (K) | All atoms of ordering F1-2 | H | Li | O | Ag |
| --- | --- | --- | --- | --- | --- |
| 100 | 48% | 49% | 28% | 49% | 21% |

| T (K) | All atoms of ordering F1-81 | Ag | H | Li | O |
| --- | --- | --- | --- | --- | --- |
| 100 | 48% | 20% | 49% | 27% | 48% |

The motion is harmonic, so the peaks are symmetric. These values have no error bar of their own. In ordering F1-2 48% of the rms force at 100 K isn't harmonic, so its values at that temperature and above are rough. In ordering F1-81 48% of the rms force at 100 K isn't harmonic, so its values at that temperature and above are rough. No separate long-range electric term is added to the phonons, so the splitting of longitudinal from transverse optical modes is missing at Γ and rough near it. A shell ends at the widest gap in its distances that begins within 1.35 times the shortest. For loose contacts a small change of structure can move that end far, so their counts and means can't be compared between polymorphs. The Li–H contacts stop at 2.708 Å, and the next is at 3.040 Å. The Ag–H contacts stop at 3.044 Å, and the next is at 3.432 Å. Hydrogen's ln β is rough, since it is first order in a mass that doubles.

## Optical properties of LiAgH2O2 in polymorph S1

Values are weighted means over 2 orderings of this polymorph, ordering F1-4 (P-1) (54%) and ordering F1-81 (P1) (46%), which together stand for 100% of its weight at 300 K. Each one's share includes the orderings that it stands for, which have no DFT of their own or relax to nearly the same structure.

### Ordering F1-4 (P-1)

#### Set-up

The cell has 36 atoms, and these vectors in Å, which fix the axes x, y and z and all fractional coordinates: a₁ = (3.1219, -0.0016, 0.0007); a₂ = (0.6925, 5.4532, 0.0003); a₃ = (0.5242, 0.2887, 20.2163). The ground state is that of r²SCAN+rVV10 in VASP, at 600 eV on an 8×4×1 mesh, with 216 valence electrons.

```
       N       E                     dE             d eps       ncg     rms          rms(c)
DAV:   1    -0.288756053213E+03   -0.28876E+03   -0.43420E+00  6975   0.137E+01    0.299E+00
DAV:   2    -0.288716344887E+03    0.39708E-01   -0.28272E-01  8895   0.399E+00    0.176E+00
DAV:   3    -0.288710937662E+03    0.54072E-02   -0.46848E-02  8595   0.108E+00    0.554E-01
DAV:   4    -0.288709811076E+03    0.11266E-02   -0.83618E-03  8220   0.681E-01    0.157E-01
DAV:   5    -0.288709871029E+03   -0.59953E-04   -0.61214E-04  8895   0.158E-01    0.605E-02
DAV:   6    -0.288709944482E+03   -0.73454E-04   -0.15554E-04  8025   0.838E-02    0.233E-02
DAV:   7    -0.288709942161E+03    0.23214E-05   -0.14095E-05  4470   0.513E-02
   1 F= -.28870994E+03 E0= -.28870994E+03  d E =-.424804E-68
```

Its density was then held while many empty bands were found on other meshes. ε₂ is the sum of the squared dipoles of all the vertical transitions at each energy, broadened by Gaussians of 0.1 eV, since tetrahedra need too much memory in so large a cell. This treats electrons and holes as independent, so it has no excitons, no local fields and no transitions that need a phonon. These are the optical run's main settings.

```
ENCUT = 600
NBANDS = 217
ISMEAR = 0
SIGMA = 0.1
METAGGA = R2SCAN
LUSE_VDW = True
BPARAM = 11.95
CPARAM = 0.0093
ICHARG = 11
LOPTICS = True
OMEGAMAX = 120
NEDOS = 12001
CSHIFT = 1e-06
```

#### Convergence

Both meshes are moved off Γ by half a step, along each axis that has more than one point. A point that lies right on a light band's edge gives that edge too much weight, and here the edge is at Γ.

On the 8×4×1 mesh VASP's real part begins with the static tensor:

```
  frequency dependent      REAL DIELECTRIC FUNCTION (independent particle, no local field effects) density-density
     E(ev)        X           Y           Z
    0.000000    4.027241    4.213289    3.708653
```

On the 11×6×2 mesh VASP's real part begins with the static tensor:

```
  frequency dependent      REAL DIELECTRIC FUNCTION (independent particle, no local field effects) density-density
     E(ev)        X           Y           Z
    0.000000    4.057767    4.238795    3.718346
```

| Mesh | Distinct points | Bands | Complete to (eV) | Least direct gap (eV) | ε₁(0) along x | Along y | Along z | Mean |
| --- | --- | --- | --- | --- | --- | --- | --- | --- |
| 8×4×1 | 16 | 225 | 26.64 | 2.350 | 4.026 | 4.212 | 3.708 | 3.982 |
| 11×6×2 | 66 | 240 | 28.25 | 2.262 | 4.057 | 4.238 | 3.718 | 4.005 |

A run is complete up to its top band's lowest level, measured from the valence top. VASP rounds the number of bands up to suit its processors, so two meshes can have unlike numbers. The finer mesh is the one used from here on. As a check, the static limit was also summed directly from the dipoles at the mesh's points, as ε = 1 + (8π e²/V) Σ w r²/ΔE, where r² is the squared dipole as a mean over x, y and z, with e² = 14.400 eV Å, V = 344.19 Å³ and w each point's weight with its spins. That gives 4.004, against 4.005 from VASP. Up to 24 eV, where both runs are complete, this sum is 3.872 on the coarser mesh and 3.867 on the finer. The table shows how this sum and the oscillator strengths build up with the transitions' energy.

| Up to (eV) | ε₁(0) so far | Electrons' worth of strength |
| --- | --- | --- |
| 3 | 1.007 | 0.01 |
| 4 | 1.231 | 0.79 |
| 5 | 2.159 | 5.39 |
| 6 | 2.563 | 8.48 |
| 7 | 2.787 | 10.79 |
| 8 | 2.867 | 11.89 |
| 9 | 2.945 | 13.32 |
| 10 | 3.041 | 15.48 |
| 12 | 3.222 | 20.97 |
| 14 | 3.408 | 28.82 |
| 16 | 3.565 | 37.62 |
| 18 | 3.689 | 46.53 |
| 20 | 3.769 | 53.67 |
| 22 | 3.825 | 59.82 |
| 24 | 3.867 | 65.39 |
| 26 | 3.902 | 70.76 |
| 28 | 3.934 | 76.56 |
| 30 | 3.962 | 82.58 |
| all | 4.004 | 100.02 |

A complete set of bands would give about the cell's 216 electrons, so 116 are missing, all in transitions above 28.25 eV. One electron's strength at the energy ΔE adds (4π e² ħ²/mV)/ΔE² = 4.01 eV²/ΔE² to the static permittivity. So the permittivity here is too low, by at most 116 × 4.01/28.25² = 0.58, and by less as far as those transitions lie higher.

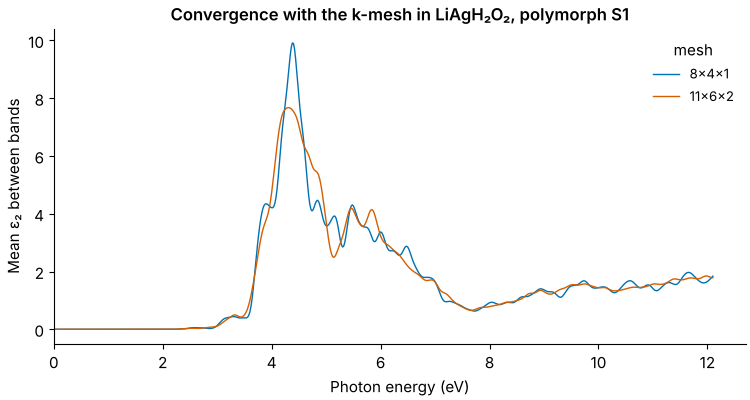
Ordering F1-4 (P-1). The mean ε₂ of transitions between bands on each k-mesh, as calculated, with no shift and no further smoothing.

#### The gap

The band edges were sought on the finer mesh and in a further run at the held density, at Γ and at the band edges' own points. These are VASP's levels in eV round the gap, where the edges and the least direct gap lie.

```
 k-point     2 :       0.5000    0.5000    0.0000
  band No.  band energies     occupation
    107       1.8907      2.00000
    108       2.0823      2.00000
    109       5.1575      0.00000
    110       5.3280      0.00000
 k-point     3 :       0.0000    0.0000    0.0000
  band No.  band energies     occupation
    107       1.6944      2.00000
    108       1.8305      2.00000
    109       3.9449      0.00000
    110       4.7690      0.00000
```

So r²SCAN+rVV10 has the valence top at (0.5, 0.5, 0) and the conduction bottom at Γ, and its gap is 3.9449 − 2.0823 = 1.863 eV. The least direct gap is 2.114 eV, at Γ.

A semilocal functional tends to make gaps too narrow, so the levels were calculated again in the hybrid HSE06. A gap needs fewer k-points than a spectrum does. It was run at 500 eV on a 5×3×1 mesh, with the band edges' own points added at no weight where the mesh lacks them. r²SCAN was run first with the same settings and no rVV10, to give the starting orbitals and a gap to compare with.

```
 k-point     9 :       0.5000    0.5000    0.0000
  band No.  band energies     occupation
    107       1.9046      2.00000
    108       2.0960      2.00000
    109       5.2184      0.00000
    110       5.3836      0.00000
 k-point     1 :       0.0000    0.0000    0.0000
  band No.  band energies     occupation
    107       1.7066      2.00000
    108       1.8431      2.00000
    109       3.9948      0.00000
    110       4.8085      0.00000
```

Its gap is 3.9948 − 2.0960 = 1.899 eV, and its least direct gap among these few points 2.152 eV. The hybrid then took these settings and cycles.

```
ENCUT = 500
NBANDS = 120
GGA = PE
LHFCALC = True
HFSCREEN = 0.20787
PRECFOCK = Fast
```

```
       N       E                     dE             d eps       ncg     rms          rms(c)
DAV:   1    -0.187179196319E+03   -0.18718E+03   -0.19164E+00  2898   0.986E+00    0.141E+00
DAV:   2    -0.187206747273E+03   -0.27551E-01   -0.19042E-01  3342   0.409E+00    0.108E+00
DAV:   3    -0.187199539763E+03    0.72075E-02   -0.19371E-02  2916   0.132E+00    0.742E-01
DAV:   4    -0.187197377668E+03    0.21621E-02   -0.47782E-03  2430   0.617E-01    0.520E-01
DAV:   5    -0.187196643877E+03    0.73379E-03   -0.13123E-03  1482   0.256E-01    0.381E-01
DAV:   6    -0.187196252996E+03    0.39088E-03   -0.78544E-04  1440   0.220E-01    0.282E-01
DAV:   7    -0.187196076116E+03    0.17688E-03   -0.58973E-04  1242   0.151E-01
   1 F= -.18719608E+03 E0= -.18719608E+03  d E =-.141481E-76
```

These are its levels at every point that was run.

```
 k-point     1 :       0.0000    0.0000    0.0000
  band No.  band energies     occupation
    107       1.0158      2.00000
    108       1.1656      2.00000
    109       4.3247      0.00000
    110       5.1522      0.00000
 k-point     2 :       0.2000    0.0000    0.0000
  band No.  band energies     occupation
    107       1.0147      2.00000
    108       1.1246      2.00000
    109       4.7434      0.00000
    110       5.2847      0.00000
 k-point     3 :       0.4000    0.0000    0.0000
  band No.  band energies     occupation
    107       1.0409      2.00000
    108       1.1281      2.00000
    109       5.5894      0.00000
    110       5.6324      0.00000
 k-point     4 :       0.0000    0.3333    0.0000
  band No.  band energies     occupation
    107      -0.0256      2.00000
    108       0.0144      2.00000
    109       4.6440      0.00000
    110       5.1296      0.00000
 k-point     5 :       0.2000    0.3333    0.0000
  band No.  band energies     occupation
    107       0.5895      2.00000
    108       0.6949      2.00000
    109       4.9213      0.00000
    110       5.2537      0.00000
 k-point     6 :       0.4000    0.3333    0.0000
  band No.  band energies     occupation
    107       1.2131      2.00000
    108       1.3947      2.00000
    109       5.3227      0.00000
    110       5.3571      0.00000
 k-point     7 :      -0.4000    0.3333    0.0000
  band No.  band energies     occupation
    107       0.8023      2.00000
    108       0.8852      2.00000
    109       5.6109      0.00000
    110       5.7668      0.00000
 k-point     8 :      -0.2000    0.3333    0.0000
  band No.  band energies     occupation
    107       0.1298      2.00000
    108       0.1866      2.00000
    109       5.0147      0.00000
    110       5.3723      0.00000
 k-point     9 :       0.5000    0.5000    0.0000
  band No.  band energies     occupation
    107       1.2438      2.00000
    108       1.4524      2.00000
    109       5.3457      0.00000
    110       5.5146      0.00000
```

The valence top lies at (0.5, 0.5, 0) and the conduction bottom at Γ, so the gap is 4.3247 − 1.4524 = 2.872 eV. Among these points the least direct gap is 3.159 eV, at Γ. At the same settings the hybrid thus changes the gap by +0.974 eV. Those settings, with no rVV10, a lower cutoff and fewer points, take the gap from r²SCAN+rVV10's 1.863 to 1.899 eV, which no error bar here covers. Against the gap of the spectrum's own bands, HSE06's lies 2.8723 − 1.8626 = 1.0097 eV higher. Moving all their empty levels up by that puts their least direct gap at 2.114 + 1.010 = 3.12 eV.

For an error bar both were run again on a 4×2×1 mesh. First r²SCAN, then HSE06:

```
 k-point     6 :       0.5000    0.5000    0.0000
  band No.  band energies     occupation
    107       1.9103      2.00000
    108       2.1018      2.00000
    109       5.2120      0.00000
    110       5.3780      0.00000
 k-point     1 :       0.0000    0.0000    0.0000
  band No.  band energies     occupation
    107       1.7114      2.00000
    108       1.8482      2.00000
    109       4.0002      0.00000
    110       4.8134      0.00000
```

```
 k-point     6 :       0.5000    0.5000    0.0000
  band No.  band energies     occupation
    107       1.2416      2.00000
    108       1.4505      2.00000
    109       5.3508      0.00000
    110       5.5192      0.00000
 k-point     1 :       0.0000    0.0000    0.0000
  band No.  band energies     occupation
    107       1.0122      2.00000
    108       1.1625      2.00000
    109       4.3279      0.00000
    110       5.1558      0.00000
```

Here the gaps are 4.0002 − 2.1018 = 1.898 eV and 4.3279 − 1.4505 = 2.877 eV, so the hybrid's change is +0.979 eV. HSE06's gaps on the two meshes differ by |2.8723 − 2.8774| = 0.0051 eV.

Heavy atoms' orbitals make up part of the band edges, so r²SCAN was also run with spinors and spin–orbit coupling, self-consistently on a 4×2×1 mesh with the band edges' own points added. Without the coupling it gave edges that are already printed above. These are the edges with it, where each level holds one electron.

```
 k-point     6 :       0.5000    0.5000    0.0000
  band No.  band energies     occupation
    213       1.9244      1.00000
    214       1.9244      1.00000
    215       2.1135      1.00000
    216       2.1135      1.00000
    217       5.2086      0.00000
    218       5.2086      0.00000
    219       5.3748      0.00000
    220       5.3748      0.00000
 k-point     1 :       0.0000    0.0000    0.0000
  band No.  band energies     occupation
    213       1.7271      1.00000
    214       1.7271      1.00000
    215       1.8617      1.00000
    216       1.8617      1.00000
    217       4.0035      0.00000
    218       4.0035      0.00000
    219       4.8153      0.00000
    220       4.8153      0.00000
```

The gap goes from 4.0002 − 2.1018 = 1.898 eV to 4.0035 − 2.1135 = 1.890 eV, a change of -0.008 eV. Added to HSE06's gap, that gives 2.86 eV. The spectrum below leaves the coupling out.

#### Which transitions are allowed

A transition's oscillator strength along an axis is f = ΔE |r|² / (ħ²/2m), with r the dipole between its two states, read from VASP's file WAVEDER. It is added up over degenerate levels, for one spin. ħ²/2m is 3.810 eV Å². Here and below, physical constants are CODATA's. V1 is the highest filled band and C1 the lowest empty one. Here a transition counts as allowed if f reaches 0.05 along some axis, as forbidden if it stays under 0.001, and as weak in between. These are the lowest at the points of the further run, among those from at most the 11 highest filled bands to at most the 7 lowest empty ones, with r²SCAN+rVV10's own energies.

At (-0.045, -0.083, 0.25):

| ΔE (eV) | From | To | r² along x, y, z (Å²) | f along x | f along y | f along z | Kind |
| --- | --- | --- | --- | --- | --- | --- | --- |
| 2.262 | V1 (Ag d 63% and O p 32%) | C1 (Ag d 45%, O p 24%, O s 16% and Ag s 10%) | 0.0000, 0.0108, 0.0004 | 0.0000 | 0.0064 | 0.0002 | weak |
| 2.407 | V2 (Ag d 67% and O p 28%) | C1 (Ag d 45%, O p 24%, O s 16% and Ag s 10%) | 0.0000, 0.0040, 0.0165 | 0.0000 | 0.0025 | 0.0104 | weak |
| 2.443 | V3 (Ag d 68% and O p 27%) | C1 (Ag d 45%, O p 24%, O s 16% and Ag s 10%) | 0.0003, 0.0457, 0.0231 | 0.0002 | 0.0293 | 0.0148 | weak |
| 2.738 | V1 (Ag d 63% and O p 32%) | C2 (Ag d 40%, O p 34% and O s 13%) | 0.0000, 0.0239, 0.0041 | 0.0000 | 0.0172 | 0.0029 | weak |
| 2.883 | V2 (Ag d 67% and O p 28%) | C2 (Ag d 40%, O p 34% and O s 13%) | 0.0002, 0.0826, 0.0058 | 0.0001 | 0.0625 | 0.0043 | allowed |
| 2.919 | V3 (Ag d 68% and O p 27%) | C2 (Ag d 40%, O p 34% and O s 13%) | 0.0001, 0.0097, 0.0000 | 0.0000 | 0.0074 | 0.0000 | weak |
| 3.155 | V4 (O p 67% and Ag d 31%) | C1 (Ag d 45%, O p 24%, O s 16% and Ag s 10%) | 0.0030, 0.0005, 0.0031 | 0.0024 | 0.0004 | 0.0026 | weak |
| 3.225 | V1 (Ag d 63% and O p 32%) | C3 (O p 42% and Ag d 36%) | 0.0061, 0.5167, 0.0088 | 0.0052 | 0.4374 | 0.0074 | allowed |
| 3.370 | V2 (Ag d 67% and O p 28%) | C3 (O p 42% and Ag d 36%) | 0.0012, 0.0738, 0.0000 | 0.0010 | 0.0653 | 0.0000 | allowed |
| 3.405 | V5 (O p 70% and Ag d 27%) | C1 (Ag d 45%, O p 24%, O s 16% and Ag s 10%) | 0.0110, 0.0051, 0.0006 | 0.0098 | 0.0046 | 0.0005 | weak |
| 3.406 | V3 (Ag d 68% and O p 27%) | C3 (O p 42% and Ag d 36%) | 0.0011, 0.0165, 0.0000 | 0.0010 | 0.0147 | 0.0000 | weak |
| 3.443 | V6 (O p 71% and Ag d 27%) | C1 (Ag d 45%, O p 24%, O s 16% and Ag s 10%) | 0.0408, 0.0154, 0.0023 | 0.0369 | 0.0139 | 0.0021 | weak |

At (0.5, 0.5, 0):

| ΔE (eV) | From | To | r² along x, y, z (Å²) | f along x | f along y | f along z | Kind |
| --- | --- | --- | --- | --- | --- | --- | --- |
| 3.075 | V1 (Ag d 60% and O p 35%) | C1 (Ag p 64% and O p 27%) | 0.0005, 0.2100, 0.0014 | 0.0004 | 0.1695 | 0.0012 | allowed |
| 3.246 | V1 (Ag d 60% and O p 35%) | C2 (Ag p 56% and O p 32%) | 0.0012, 0.0120, 0.0024 | 0.0010 | 0.0102 | 0.0021 | weak |
| 3.267 | V2 (Ag d 64% and O p 31%) | C1 (Ag p 64% and O p 27%) | 0.0429, 0.2574, 0.0003 | 0.0368 | 0.2207 | 0.0003 | allowed |
| 3.296 | V1 (Ag d 60% and O p 35%) | C3 (Ag p 53% and O p 35%) | 0.0000, 0.0000, 0.0000 | 0.0000 | 0.0000 | 0.0000 | forbidden |
| 3.338 | V3 (Ag d 64% and O p 31%) | C1 (Ag p 64% and O p 27%) | 0.0000, 0.0000, 0.0000 | 0.0000 | 0.0000 | 0.0000 | forbidden |
| 3.437 | V2 (Ag d 64% and O p 31%) | C2 (Ag p 56% and O p 32%) | 0.0024, 0.0186, 0.0128 | 0.0021 | 0.0168 | 0.0115 | weak |
| 3.487 | V2 (Ag d 64% and O p 31%) | C3 (Ag p 53% and O p 35%) | 0.0000, 0.0000, 0.0000 | 0.0000 | 0.0000 | 0.0000 | forbidden |
| 3.509 | V3 (Ag d 64% and O p 31%) | C2 (Ag p 56% and O p 32%) | 0.0000, 0.0000, 0.0000 | 0.0000 | 0.0000 | 0.0000 | forbidden |
| 3.559 | V3 (Ag d 64% and O p 31%) | C3 (Ag p 53% and O p 35%) | 0.0049, 0.0026, 0.0015 | 0.0045 | 0.0024 | 0.0014 | weak |
| 3.677 | V4 (Ag d 68% and O p 26%) | C1 (Ag p 64% and O p 27%) | 0.0000, 0.0000, 0.0000 | 0.0000 | 0.0000 | 0.0000 | forbidden |
| 3.679 | V5 (Ag d 67% and O p 28%) | C1 (Ag p 64% and O p 27%) | 0.1951, 0.0286, 0.0450 | 0.1884 | 0.0277 | 0.0435 | allowed |
| 3.754 | V6 (Ag d 68% and O p 27%) | C1 (Ag p 64% and O p 27%) | 2.4507, 0.1899, 0.0253 | 2.4148 | 0.1871 | 0.0250 | allowed |

At Γ:

| ΔE (eV) | From | To | r² along x, y, z (Å²) | f along x | f along y | f along z | Kind |
| --- | --- | --- | --- | --- | --- | --- | --- |
| 2.114 | V1 (Ag d 64% and O p 32%) | C1 (Ag d 46%, O p 21%, O s 17% and Ag s 10%) | 0.0000, 0.0000, 0.0000 | 0.0000 | 0.0000 | 0.0000 | forbidden |
| 2.251 | V2 (Ag d 67% and O p 28%) | C1 (Ag d 46%, O p 21%, O s 17% and Ag s 10%) | 0.0000, 0.0571, 0.0571 | 0.0000 | 0.0338 | 0.0337 | weak |
| 2.265 | V3 (Ag d 68% and O p 28%) | C1 (Ag d 46%, O p 21%, O s 17% and Ag s 10%) | 0.0000, 0.0000, 0.0000 | 0.0000 | 0.0000 | 0.0000 | forbidden |
| 2.939 | V1 (Ag d 64% and O p 32%) | C2 (O p 38%, Ag d 38% and O s 11%) | 0.0013, 0.2795, 0.0004 | 0.0010 | 0.2156 | 0.0003 | allowed |
| 2.941 | V1 (Ag d 64% and O p 32%) | C3 (O p 38%, Ag d 38% and O s 11%) | 0.0000, 0.0000, 0.0000 | 0.0000 | 0.0000 | 0.0000 | forbidden |
| 3.036 | V4 (O p 68% and Ag d 30%) | C1 (Ag d 46%, O p 21%, O s 17% and Ag s 10%) | 0.0000, 0.0000, 0.0000 | 0.0000 | 0.0000 | 0.0000 | forbidden |
| 3.075 | V2 (Ag d 67% and O p 28%) | C2 (O p 38%, Ag d 38% and O s 11%) | 0.0000, 0.0000, 0.0000 | 0.0000 | 0.0000 | 0.0000 | forbidden |
| 3.077 | V2 (Ag d 67% and O p 28%) | C3 (O p 38%, Ag d 38% and O s 11%) | 0.0008, 0.1096, 0.0010 | 0.0006 | 0.0886 | 0.0008 | allowed |
| 3.090 | V3 (Ag d 68% and O p 28%) | C2 (O p 38%, Ag d 38% and O s 11%) | 0.0003, 0.0527, 0.0005 | 0.0003 | 0.0427 | 0.0004 | weak |
| 3.092 | V3 (Ag d 68% and O p 28%) | C3 (O p 38%, Ag d 38% and O s 11%) | 0.0000, 0.0000, 0.0000 | 0.0000 | 0.0000 | 0.0000 | forbidden |
| 3.286 | V5 (O p 71% and Ag d 26%) | C1 (Ag d 46%, O p 21%, O s 17% and Ag s 10%) | 0.0230, 0.0113, 0.0001 | 0.0198 | 0.0098 | 0.0001 | weak |
| 3.327 | V6 (O p 72% and Ag d 26%) | C1 (Ag d 46%, O p 21%, O s 17% and Ag s 10%) | 0.0595, 0.0270, 0.0004 | 0.0519 | 0.0236 | 0.0003 | allowed |

The lowest transition, at Γ, goes from Ag d 64% and O p 32% to Ag d 46%, O p 21%, O s 17% and Ag s 10%. It is forbidden. The lowest allowed one at the points listed lies 0.769 eV higher, at (-0.045, -0.083, 0.25).

#### The spectrum

These are rows of VASP's imaginary part, every 0.1 eV and then every 0.5, on the 11×6×2 mesh, from just under the gap, before any shift.

```
  frequency dependent IMAGINARY DIELECTRIC FUNCTION (independent particle, no local field effects) density-density
     E(ev)      X         Y         Z
    1.900000    0.000000    0.000000    0.000000
    2.000000    0.000000    0.000003    0.000000
    2.100000    0.000000    0.000247    0.000050
    2.200000    0.000015    0.003164    0.001617
    2.300000    0.000196    0.012965    0.011366
    2.400000    0.000767    0.035460    0.030353
    2.500000    0.001094    0.059689    0.043424
    2.600000    0.000931    0.057494    0.034742
    2.700000    0.002045    0.075611    0.024754
    2.800000    0.003443    0.148595    0.029067
    2.900000    0.005683    0.201993    0.025455
    3.000000    0.010486    0.291574    0.033544
    3.100000    0.026742    0.618686    0.055400
    3.200000    0.053022    0.977193    0.051008
    3.300000    0.093278    1.331420    0.047215
    3.400000    0.163735    1.131182    0.047290
    3.500000    0.176927    1.246461    0.055122
    3.600000    0.286809    2.502939    0.083315
    3.700000    1.140456    4.708692    0.142053
    3.800000    3.528276    5.846235    0.200839
    3.900000    5.274038    5.818561    0.248246
    4.000000    6.853728    7.149513    0.342506
    4.100000    9.550718    9.150376    0.529752
    4.200000   10.472158   10.803733    0.802197
    4.300000   11.313504   10.696967    1.185470
    4.400000   11.821862    8.728835    1.979840
    4.500000   10.811963    7.164406    3.082632
    4.600000    8.954794    5.598739    4.392987
    4.700000    6.724699    5.585923    5.414735
    4.800000    4.852378    6.461825    5.281553
    4.900000    3.479375    6.335981    5.302052
    5.000000    1.866352    4.652950    4.637140
    5.100000    1.279473    2.634649    3.844595
    5.200000    1.943462    1.753778    4.325893
    5.300000    2.932556    1.844931    4.814563
    5.400000    3.415468    2.327761    6.177973
    5.500000    3.193813    2.624487    6.567971
    5.600000    2.104878    2.571651    6.387327
    5.700000    1.884519    2.478619    6.486161
    5.800000    2.513065    3.001787    6.684855
    5.900000    2.561681    2.766078    6.421419
    6.000000    1.856363    1.844992    5.990069
    6.100000    1.358957    1.494083    6.004919
    6.200000    1.348961    1.419997    5.666485
    6.300000    1.422653    1.476109    5.059872
    6.400000    1.496100    1.444399    4.376457
    6.500000    1.569692    1.137149    3.852180
    6.600000    1.288636    0.885914    3.817804
    6.700000    0.912949    0.801166    3.910083
    6.800000    0.810092    0.843081    3.488236
    6.900000    0.802431    0.768935    3.551599
    7.000000    0.761288    0.781661    3.375347
    7.100000    0.693650    0.864860    2.474235
    7.200000    0.844643    0.905848    1.932908
    7.300000    0.905275    0.720802    1.513440
    7.400000    0.809044    0.640591    1.178195
    7.500000    0.792028    0.572590    0.953004
    7.600000    0.762278    0.438264    0.848699
    7.700000    0.669915    0.426537    0.886928
    7.800000    0.663670    0.625657    0.907514
    7.900000    0.729998    0.685586    0.870618
    8.000000    0.799682    0.651422    0.905516
    8.100000    0.827164    0.681078    0.979237
    8.200000    0.837792    0.793564    0.970825
    8.300000    0.909793    0.926924    0.952921
    8.400000    0.950265    0.945894    0.951518
    8.500000    0.914105    0.982713    1.091528
    8.600000    0.917268    1.068247    1.218549
    8.700000    1.027663    1.194742    1.405878
    8.800000    1.028078    1.117801    1.588617
    8.900000    1.019315    1.110818    1.866725
    9.000000    1.052382    1.107245    1.746843
    9.100000    1.000752    1.089674    1.564221
    9.200000    1.006735    1.153964    1.666344
    9.300000    1.137567    1.242051    1.776586
    9.400000    1.285453    1.206744    1.856118
    9.500000    1.286093    1.296255    2.021033
    9.600000    1.244327    1.350892    1.980663
    9.700000    1.317980    1.347620    2.014018
    9.800000    1.350071    1.317099    1.993584
    9.900000    1.329212    1.312112    1.791346
   10.000000    1.300044    1.273096    1.724245
   10.100000    1.384261    1.318073    1.629777
   10.200000    1.301808    1.288400    1.558555
   10.300000    1.206965    1.252135    1.534449
   10.400000    1.322021    1.238852    1.486095
   10.500000    1.437505    1.281008    1.463161
   10.600000    1.577113    1.388352    1.389289
   10.700000    1.464716    1.473391    1.422639
   10.800000    1.421153    1.423000    1.524547
   10.900000    1.530742    1.418055    1.521034
   11.000000    1.686676    1.500026    1.499029
   11.100000    1.635140    1.596895    1.439497
   11.200000    1.706364    1.623321    1.386504
   11.300000    1.938891    1.668803    1.395682
   11.400000    2.007069    1.699538    1.515723
   11.500000    1.878344    1.696300    1.549024
   11.600000    1.947506    1.719595    1.552222
   11.700000    2.030258    1.768409    1.544913
   11.800000    1.956392    1.800771    1.479389
   11.900000    2.150588    1.826265    1.378335
   12.000000    2.222536    1.894030    1.416648
   12.100000    2.031121    1.894335    1.439775
   12.500000    2.340809    2.127165    1.526381
   13.000000    2.190606    2.113352    1.358989
   13.500000    1.966143    2.082338    1.361291
   14.000000    1.704058    2.239218    1.335878
   14.500000    1.840851    2.276134    1.494403
   15.000000    1.770352    2.164377    1.484556
   15.500000    2.106927    2.123376    1.636691
   16.000000    1.847884    2.063437    1.571253
   16.500000    1.690365    1.963756    1.469966
   17.000000    1.904388    1.900440    1.341078
   17.500000    1.763384    1.724757    1.269656
   18.000000    1.491511    1.414281    1.203734
   18.500000    1.388909    1.300422    1.156204
   19.000000    1.349204    1.278474    0.975939
   19.500000    1.147376    1.127347    0.955110
   20.000000    0.979035    1.109911    0.929774
   20.500000    0.982952    1.052778    0.924478
   21.000000    0.930982    0.987738    0.902979
   21.500000    0.854827    0.908188    0.776228
   22.000000    0.876591    0.867176    0.725750
   22.500000    0.801430    0.813443    0.755159
   23.000000    0.786623    0.767487    0.705541
   23.500000    0.714164    0.714060    0.773496
```

Every transition under 30 eV was moved up by the 1.010 eV that brings the gap to HSE06's, with its dipole kept, and ε₁ was found again. That takes the mean static permittivity from 4.00 to 3.61, with principal values from 3.38 to 3.81.

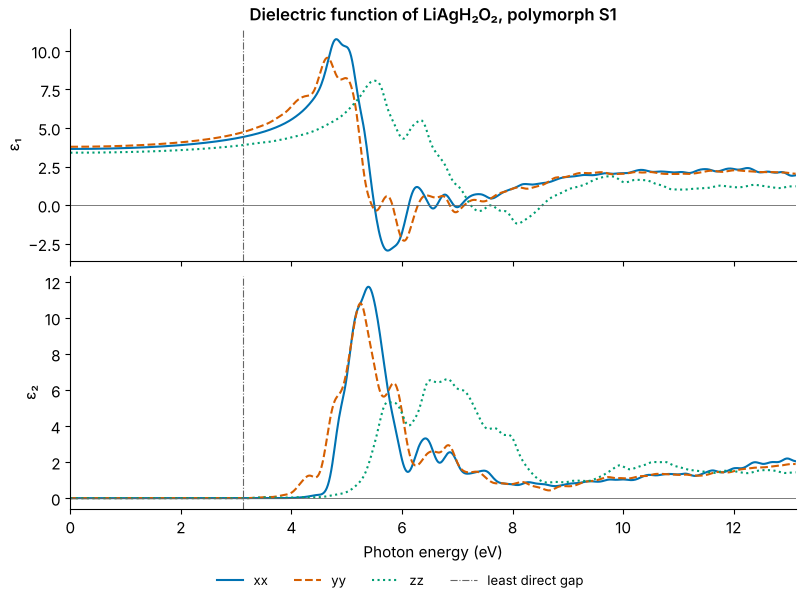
Ordering F1-4 (P-1). The real (top) and imaginary (bottom) diagonal parts of the dielectric tensor from independent transitions in r²SCAN+rVV10, moved up by 1.01 eV to HSE06's gap, smoothed by 0.05 eV.

The table gives the tensor that results, in the axes above, each value as a mean over 0.02 eV. The complex index is n + ik = √ε, the absorption coefficient is α = 4πk/λ, and the reflectance face on is |(√ε − 1)/(√ε + 1)|². In the table n, k and α are those of the mean of the tensor's diagonal, and R is the mean over its three principal polarisations.

| Energy (eV) | ε₁ xx | ε₁ yy | ε₁ zz | ε₁ xy | ε₁ xz | ε₁ yz | ε₂ xx | ε₂ yy | ε₂ zz | ε₂ xy | ε₂ xz | ε₂ yz | n | k | α (1/µm) | R (%) |
| --- | --- | --- | --- | --- | --- | --- | --- | --- | --- | --- | --- | --- | --- | --- | --- | --- |
| 0.0 | 3.64 | 3.78 | 3.40 | -0.07 | -0.05 | 0.04 | 0.00 | 0.00 | 0.00 | 0.00 | 0.00 | 0.00 | 1.899 | 0.000 | 0.00 | 9.6 |
| 0.5 | 3.65 | 3.80 | 3.41 | -0.07 | -0.05 | 0.04 | 0.00 | 0.00 | 0.00 | 0.00 | 0.00 | 0.00 | 1.902 | 0.000 | 0.00 | 9.7 |
| 1.0 | 3.70 | 3.84 | 3.43 | -0.07 | -0.06 | 0.04 | 0.00 | 0.00 | 0.00 | 0.00 | 0.00 | 0.00 | 1.913 | 0.000 | 0.00 | 9.8 |
| 1.5 | 3.77 | 3.93 | 3.49 | -0.07 | -0.06 | 0.05 | 0.00 | 0.00 | 0.00 | 0.00 | 0.00 | 0.00 | 1.931 | 0.000 | 0.00 | 10.1 |
| 2.0 | 3.89 | 4.07 | 3.56 | -0.08 | -0.07 | 0.05 | 0.00 | 0.00 | 0.00 | 0.00 | 0.00 | 0.00 | 1.960 | 0.000 | 0.00 | 10.5 |
| 2.2 | 3.95 | 4.14 | 3.60 | -0.08 | -0.08 | 0.05 | 0.00 | 0.00 | 0.00 | 0.00 | 0.00 | 0.00 | 1.974 | 0.000 | 0.00 | 10.7 |
| 2.3 | 3.98 | 4.18 | 3.63 | -0.08 | -0.08 | 0.05 | 0.00 | 0.00 | 0.00 | 0.00 | 0.00 | 0.00 | 1.983 | 0.000 | 0.00 | 10.8 |
| 2.4 | 4.02 | 4.23 | 3.65 | -0.08 | -0.08 | 0.06 | 0.00 | 0.00 | 0.00 | 0.00 | 0.00 | 0.00 | 1.992 | 0.000 | 0.00 | 11.0 |
| 2.5 | 4.06 | 4.28 | 3.68 | -0.09 | -0.09 | 0.06 | 0.00 | 0.00 | 0.00 | 0.00 | 0.00 | 0.00 | 2.001 | 0.000 | 0.00 | 11.1 |
| 2.6 | 4.11 | 4.33 | 3.70 | -0.09 | -0.09 | 0.06 | 0.00 | 0.00 | 0.00 | 0.00 | 0.00 | 0.00 | 2.012 | 0.000 | 0.00 | 11.3 |
| 2.7 | 4.16 | 4.39 | 3.73 | -0.09 | -0.09 | 0.06 | 0.00 | 0.00 | 0.00 | 0.00 | 0.00 | 0.00 | 2.023 | 0.000 | 0.00 | 11.4 |
| 2.8 | 4.21 | 4.46 | 3.76 | -0.09 | -0.10 | 0.06 | 0.00 | 0.00 | 0.00 | 0.00 | 0.00 | 0.00 | 2.035 | 0.000 | 0.00 | 11.6 |
| 2.9 | 4.27 | 4.53 | 3.80 | -0.09 | -0.11 | 0.06 | 0.00 | 0.00 | 0.00 | 0.00 | 0.00 | 0.00 | 2.049 | 0.000 | 0.00 | 11.8 |
| 3.0 | 4.33 | 4.61 | 3.84 | -0.10 | -0.11 | 0.06 | 0.00 | 0.00 | 0.00 | 0.00 | 0.00 | 0.00 | 2.064 | 0.000 | 0.00 | 12.0 |
| 3.1 | 4.40 | 4.70 | 3.88 | -0.10 | -0.12 | 0.06 | 0.00 | 0.00 | 0.00 | 0.00 | 0.00 | 0.00 | 2.080 | 0.000 | 0.00 | 12.3 |
| 3.2 | 4.47 | 4.81 | 3.92 | -0.11 | -0.13 | 0.06 | 0.00 | 0.00 | 0.00 | 0.00 | 0.00 | 0.00 | 2.098 | 0.000 | 0.01 | 12.5 |
| 3.3 | 4.56 | 4.93 | 3.98 | -0.11 | -0.13 | 0.06 | 0.00 | 0.01 | 0.01 | 0.00 | 0.00 | -0.01 | 2.118 | 0.002 | 0.06 | 12.8 |
| 3.4 | 4.65 | 5.06 | 4.03 | -0.12 | -0.14 | 0.06 | 0.00 | 0.03 | 0.03 | 0.00 | 0.00 | -0.02 | 2.140 | 0.005 | 0.17 | 13.1 |
| 3.5 | 4.75 | 5.19 | 4.06 | -0.12 | -0.15 | 0.08 | 0.00 | 0.06 | 0.04 | 0.00 | 0.00 | -0.04 | 2.160 | 0.008 | 0.28 | 13.4 |
| 3.6 | 4.87 | 5.34 | 4.10 | -0.13 | -0.17 | 0.10 | 0.00 | 0.06 | 0.04 | 0.00 | 0.00 | -0.04 | 2.184 | 0.007 | 0.26 | 13.8 |
| 3.7 | 5.01 | 5.55 | 4.16 | -0.14 | -0.18 | 0.11 | 0.00 | 0.07 | 0.03 | -0.01 | 0.00 | -0.03 | 2.215 | 0.007 | 0.28 | 14.2 |
| 3.8 | 5.16 | 5.78 | 4.23 | -0.15 | -0.20 | 0.12 | 0.00 | 0.14 | 0.03 | -0.02 | 0.00 | -0.04 | 2.249 | 0.013 | 0.50 | 14.7 |
| 3.9 | 5.33 | 6.02 | 4.30 | -0.16 | -0.22 | 0.14 | 0.01 | 0.19 | 0.03 | -0.02 | 0.00 | -0.03 | 2.285 | 0.016 | 0.65 | 15.2 |
| 4.0 | 5.54 | 6.39 | 4.39 | -0.17 | -0.24 | 0.14 | 0.01 | 0.27 | 0.03 | -0.03 | 0.00 | -0.04 | 2.333 | 0.022 | 0.91 | 15.9 |
| 4.1 | 5.79 | 6.80 | 4.48 | -0.19 | -0.27 | 0.18 | 0.02 | 0.58 | 0.05 | -0.06 | 0.01 | -0.08 | 2.386 | 0.046 | 1.92 | 16.6 |
| 4.2 | 6.09 | 7.01 | 4.55 | -0.18 | -0.31 | 0.27 | 0.05 | 0.97 | 0.05 | -0.11 | 0.00 | -0.04 | 2.427 | 0.074 | 3.13 | 17.2 |
| 4.3 | 6.44 | 7.10 | 4.66 | -0.12 | -0.35 | 0.27 | 0.09 | 1.30 | 0.05 | -0.14 | 0.00 | 0.03 | 2.465 | 0.097 | 4.24 | 17.8 |
| 4.4 | 6.87 | 7.23 | 4.79 | -0.04 | -0.41 | 0.25 | 0.16 | 1.14 | 0.05 | -0.09 | 0.00 | 0.03 | 2.512 | 0.089 | 3.98 | 18.4 |
| 4.5 | 7.43 | 8.32 | 4.94 | -0.08 | -0.50 | 0.31 | 0.18 | 1.20 | 0.05 | -0.04 | -0.01 | 0.02 | 2.628 | 0.091 | 4.14 | 19.9 |
| 4.6 | 8.41 | 9.54 | 5.12 | 0.01 | -0.63 | 0.38 | 0.27 | 2.43 | 0.08 | -0.09 | -0.04 | 0.13 | 2.778 | 0.167 | 7.78 | 21.9 |
| 4.7 | 9.94 | 9.54 | 5.32 | 0.24 | -0.81 | 0.29 | 1.02 | 4.53 | 0.14 | 0.10 | -0.16 | 0.22 | 2.894 | 0.328 | 15.61 | 23.9 |
| 4.8 | 10.99 | 8.40 | 5.51 | 0.23 | -0.90 | 0.22 | 3.27 | 5.62 | 0.19 | 0.80 | -0.42 | 0.12 | 2.927 | 0.517 | 25.16 | 25.1 |
| 4.9 | 10.36 | 8.06 | 5.75 | -0.80 | -0.86 | 0.42 | 5.17 | 5.82 | 0.24 | 1.38 | -0.57 | 0.03 | 2.910 | 0.644 | 31.97 | 25.8 |
| 5.0 | 10.36 | 8.37 | 6.07 | -2.25 | -1.02 | 0.67 | 6.52 | 6.97 | 0.33 | 0.78 | -0.75 | 0.28 | 2.977 | 0.774 | 39.22 | 27.5 |
| 5.1 | 9.57 | 7.62 | 6.45 | -2.89 | -1.01 | 0.56 | 9.20 | 8.97 | 0.51 | -1.22 | -1.24 | 0.70 | 2.994 | 1.040 | 53.76 | 29.6 |
| 5.2 | 6.97 | 5.53 | 6.83 | -1.30 | -0.69 | 0.21 | 10.63 | 10.77 | 0.78 | -3.03 | -1.57 | 0.83 | 2.851 | 1.297 | 68.36 | 31.0 |
| 5.3 | 5.37 | 2.11 | 7.35 | 0.55 | -0.51 | 0.01 | 11.11 | 10.76 | 1.13 | -2.74 | -1.83 | 0.78 | 2.652 | 1.445 | 77.64 | 32.7 |
| 5.4 | 2.65 | 0.42 | 7.91 | 1.56 | 0.02 | -0.20 | 11.98 | 8.84 | 1.88 | -2.09 | -2.28 | 0.76 | 2.457 | 1.540 | 84.29 | 34.2 |
| 5.5 | -0.13 | -0.45 | 8.09 | 2.47 | 0.84 | -0.44 | 10.97 | 7.41 | 2.98 | -0.70 | -2.26 | 0.53 | 2.242 | 1.587 | 88.49 | 35.9 |
| 5.6 | -2.12 | -0.17 | 7.99 | 1.48 | 1.43 | -0.25 | 9.15 | 5.73 | 4.24 | 1.14 | -1.78 | 0.15 | 2.067 | 1.542 | 87.50 | 36.2 |
| 5.7 | -3.02 | 0.64 | 6.68 | -0.16 | 1.64 | 0.06 | 6.90 | 5.57 | 5.43 | 0.72 | -1.29 | 0.37 | 1.946 | 1.533 | 88.59 | 35.0 |
| 5.8 | -2.86 | 0.48 | 5.71 | -0.24 | 1.70 | -0.11 | 4.95 | 6.32 | 5.25 | -0.39 | -0.83 | 0.65 | 1.834 | 1.502 | 88.27 | 35.6 |
| 5.9 | -2.65 | -1.12 | 4.93 | 0.68 | 1.62 | -0.45 | 3.66 | 6.40 | 5.32 | -0.65 | -0.57 | 0.60 | 1.662 | 1.542 | 92.20 | 37.1 |
| 6.0 | -1.91 | -2.39 | 4.20 | 0.92 | 1.66 | -0.57 | 2.01 | 4.83 | 4.74 | 0.11 | -0.36 | 0.33 | 1.383 | 1.395 | 84.86 | 38.0 |
| 6.1 | -0.30 | -2.21 | 4.54 | 0.53 | 1.63 | -0.47 | 1.30 | 2.83 | 3.88 | 0.37 | -0.06 | 0.15 | 1.309 | 1.019 | 62.99 | 33.0 |
| 6.2 | 1.07 | -0.90 | 5.22 | 0.42 | 1.51 | -0.42 | 1.86 | 1.78 | 4.26 | 0.39 | 0.18 | 0.13 | 1.579 | 0.834 | 52.43 | 24.7 |
| 6.3 | 1.21 | 0.16 | 5.47 | 0.19 | 1.39 | -0.36 | 2.91 | 1.82 | 4.72 | 0.57 | 0.33 | 0.02 | 1.756 | 0.897 | 57.25 | 20.4 |
| 6.4 | 0.67 | 0.67 | 5.47 | -0.19 | 1.28 | -0.21 | 3.37 | 2.28 | 6.02 | 0.47 | 0.48 | 0.04 | 1.841 | 1.057 | 68.56 | 21.9 |
| 6.5 | -0.13 | 0.59 | 4.13 | -0.31 | 1.18 | -0.19 | 3.19 | 2.59 | 6.65 | 0.11 | 0.57 | 0.18 | 1.724 | 1.202 | 79.16 | 24.9 |
| 6.6 | -0.27 | 0.45 | 3.46 | -0.24 | 1.12 | -0.31 | 2.20 | 2.59 | 6.41 | -0.07 | 0.72 | 0.24 | 1.603 | 1.165 | 77.91 | 25.1 |
| 6.7 | 0.51 | 0.58 | 3.02 | -0.15 | 0.96 | -0.40 | 1.86 | 2.47 | 6.43 | -0.28 | 0.90 | 0.16 | 1.614 | 1.111 | 75.42 | 20.7 |
| 6.8 | 0.77 | 0.54 | 2.51 | 0.14 | 0.74 | -0.40 | 2.44 | 2.97 | 6.64 | -0.42 | 1.06 | 0.14 | 1.656 | 1.213 | 83.61 | 22.1 |
| 6.9 | 0.14 | -0.38 | 1.59 | 0.47 | 0.34 | -0.53 | 2.61 | 2.84 | 6.47 | -0.22 | 1.04 | 0.11 | 1.491 | 1.332 | 93.14 | 26.4 |
| 7.0 | -0.24 | -0.50 | 1.28 | 0.45 | 0.25 | -0.56 | 1.95 | 1.91 | 6.01 | 0.08 | 0.75 | -0.08 | 1.317 | 1.248 | 88.55 | 27.7 |
| 7.1 | 0.14 | -0.08 | 0.89 | 0.39 | 0.30 | -0.49 | 1.38 | 1.50 | 6.03 | 0.19 | 0.78 | -0.22 | 1.285 | 1.155 | 83.13 | 24.2 |
| 7.2 | 0.51 | 0.21 | 0.18 | 0.29 | 0.16 | -0.39 | 1.35 | 1.41 | 5.72 | 0.37 | 0.77 | -0.29 | 1.253 | 1.127 | 82.26 | 20.7 |
| 7.3 | 0.69 | 0.37 | -0.26 | 0.08 | 0.13 | -0.30 | 1.42 | 1.47 | 5.11 | 0.42 | 0.70 | -0.36 | 1.213 | 1.098 | 81.27 | 18.4 |
| 7.4 | 0.72 | 0.26 | -0.43 | -0.07 | 0.08 | -0.11 | 1.48 | 1.46 | 4.43 | 0.33 | 0.73 | -0.37 | 1.150 | 1.068 | 80.07 | 18.1 |
| 7.5 | 0.63 | 0.22 | -0.24 | -0.12 | -0.06 | -0.02 | 1.56 | 1.17 | 3.88 | 0.24 | 0.69 | -0.21 | 1.099 | 1.003 | 76.25 | 17.2 |
| 7.6 | 0.38 | 0.40 | 0.06 | -0.14 | -0.09 | -0.09 | 1.33 | 0.91 | 3.83 | 0.18 | 0.59 | -0.14 | 1.077 | 0.939 | 72.30 | 15.6 |
| 7.7 | 0.51 | 0.66 | -0.20 | -0.17 | -0.08 | -0.10 | 0.94 | 0.80 | 3.94 | 0.11 | 0.58 | -0.18 | 1.060 | 0.893 | 69.72 | 13.8 |
| 7.8 | 0.78 | 0.82 | -0.42 | -0.14 | -0.15 | -0.09 | 0.82 | 0.84 | 3.53 | 0.02 | 0.60 | -0.15 | 1.040 | 0.831 | 65.70 | 12.4 |
| 7.9 | 0.95 | 0.89 | -0.36 | -0.04 | -0.29 | -0.12 | 0.80 | 0.77 | 3.52 | 0.00 | 0.59 | -0.20 | 1.063 | 0.798 | 63.90 | 11.7 |
| 8.0 | 1.05 | 1.08 | -0.98 | 0.02 | -0.43 | -0.02 | 0.77 | 0.77 | 3.43 | 0.07 | 0.42 | -0.26 | 1.021 | 0.812 | 65.83 | 13.2 |
| 8.1 | 1.22 | 1.16 | -1.28 | -0.01 | -0.39 | 0.06 | 0.70 | 0.86 | 2.55 | 0.15 | 0.23 | -0.18 | 0.945 | 0.724 | 59.42 | 14.5 |
| 8.2 | 1.39 | 1.08 | -1.02 | -0.11 | -0.30 | 0.07 | 0.83 | 0.92 | 1.97 | 0.20 | 0.16 | -0.14 | 0.954 | 0.651 | 54.07 | 14.3 |
| 8.3 | 1.33 | 1.05 | -0.80 | -0.18 | -0.23 | 0.09 | 0.91 | 0.74 | 1.56 | 0.12 | 0.14 | -0.08 | 0.927 | 0.576 | 48.42 | 13.4 |
| 8.4 | 1.33 | 1.18 | -0.50 | -0.17 | -0.22 | 0.06 | 0.82 | 0.64 | 1.21 | 0.08 | 0.16 | -0.04 | 0.945 | 0.471 | 40.12 | 11.5 |
| 8.5 | 1.41 | 1.25 | -0.16 | -0.20 | -0.27 | 0.06 | 0.79 | 0.58 | 0.97 | 0.06 | 0.13 | -0.03 | 0.995 | 0.393 | 33.83 | 9.1 |
| 8.6 | 1.44 | 1.38 | 0.21 | -0.19 | -0.25 | 0.05 | 0.77 | 0.45 | 0.85 | 0.02 | 0.02 | 0.01 | 1.056 | 0.326 | 28.39 | 5.9 |
| 8.7 | 1.52 | 1.66 | 0.50 | -0.22 | -0.17 | 0.02 | 0.68 | 0.42 | 0.88 | 0.01 | -0.02 | 0.04 | 1.143 | 0.289 | 25.45 | 4.2 |
| 8.8 | 1.67 | 1.82 | 0.66 | -0.21 | -0.14 | -0.03 | 0.66 | 0.61 | 0.91 | -0.08 | -0.02 | 0.05 | 1.214 | 0.299 | 26.71 | 4.1 |
| 8.9 | 1.79 | 1.79 | 0.81 | -0.11 | -0.09 | -0.07 | 0.72 | 0.69 | 0.87 | -0.09 | -0.04 | 0.03 | 1.247 | 0.305 | 27.50 | 3.9 |
| 9.0 | 1.83 | 1.85 | 1.02 | -0.10 | -0.04 | -0.11 | 0.80 | 0.65 | 0.90 | -0.02 | -0.01 | -0.04 | 1.288 | 0.303 | 27.68 | 3.8 |
| 9.1 | 1.85 | 1.97 | 1.12 | -0.16 | -0.04 | -0.05 | 0.82 | 0.68 | 0.98 | 0.02 | 0.00 | -0.10 | 1.322 | 0.312 | 28.80 | 4.1 |
| 9.2 | 1.91 | 2.09 | 1.20 | -0.26 | -0.03 | -0.01 | 0.83 | 0.78 | 0.97 | -0.04 | -0.03 | -0.08 | 1.354 | 0.318 | 29.63 | 4.4 |
| 9.3 | 1.96 | 2.08 | 1.31 | -0.21 | 0.03 | 0.03 | 0.91 | 0.92 | 0.96 | -0.15 | -0.02 | -0.10 | 1.378 | 0.337 | 31.76 | 4.7 |
| 9.4 | 1.93 | 2.06 | 1.50 | -0.15 | 0.06 | 0.12 | 0.95 | 0.94 | 0.94 | -0.13 | 0.03 | -0.04 | 1.395 | 0.338 | 32.19 | 4.7 |
| 9.5 | 1.94 | 2.10 | 1.68 | -0.18 | 0.02 | 0.10 | 0.91 | 0.98 | 1.08 | -0.13 | 0.06 | 0.09 | 1.424 | 0.347 | 33.42 | 5.0 |
| 9.6 | 2.03 | 2.14 | 1.78 | -0.18 | 0.04 | 0.00 | 0.91 | 1.06 | 1.20 | -0.20 | 0.03 | 0.13 | 1.456 | 0.364 | 35.39 | 5.6 |
| 9.7 | 2.07 | 2.09 | 1.87 | -0.12 | 0.08 | -0.05 | 1.02 | 1.19 | 1.39 | -0.26 | 0.07 | 0.10 | 1.474 | 0.407 | 39.97 | 6.3 |
| 9.8 | 2.01 | 1.97 | 1.87 | -0.02 | 0.08 | -0.08 | 1.04 | 1.13 | 1.57 | -0.22 | 0.14 | 0.09 | 1.460 | 0.427 | 42.41 | 6.4 |
| 9.9 | 2.06 | 2.03 | 1.76 | -0.03 | -0.01 | -0.10 | 1.01 | 1.11 | 1.84 | -0.15 | 0.18 | 0.09 | 1.467 | 0.450 | 45.14 | 7.0 |
| 10.0 | 2.06 | 2.02 | 1.44 | -0.06 | -0.07 | -0.16 | 1.05 | 1.11 | 1.77 | -0.11 | 0.10 | 0.05 | 1.431 | 0.458 | 46.41 | 7.0 |
| 10.1 | 2.08 | 2.07 | 1.50 | -0.15 | 0.00 | -0.13 | 1.00 | 1.09 | 1.57 | -0.14 | 0.05 | -0.02 | 1.437 | 0.425 | 43.51 | 6.4 |
| 10.2 | 2.19 | 2.15 | 1.65 | -0.15 | 0.03 | -0.11 | 1.00 | 1.14 | 1.65 | -0.27 | 0.13 | -0.01 | 1.477 | 0.428 | 44.21 | 6.8 |
| 10.3 | 2.29 | 2.11 | 1.63 | -0.04 | -0.06 | -0.14 | 1.12 | 1.24 | 1.77 | -0.34 | 0.14 | -0.03 | 1.491 | 0.461 | 48.11 | 7.5 |
| 10.4 | 2.26 | 2.11 | 1.62 | 0.07 | -0.07 | -0.11 | 1.27 | 1.21 | 1.84 | -0.28 | 0.05 | -0.07 | 1.494 | 0.482 | 50.79 | 7.7 |
| 10.5 | 2.15 | 2.16 | 1.53 | 0.06 | -0.01 | -0.08 | 1.30 | 1.29 | 2.01 | -0.23 | 0.06 | -0.04 | 1.487 | 0.515 | 54.85 | 8.2 |
| 10.6 | 2.16 | 2.09 | 1.34 | 0.05 | -0.01 | -0.14 | 1.25 | 1.35 | 1.99 | -0.22 | 0.07 | -0.02 | 1.462 | 0.524 | 56.28 | 8.3 |
| 10.7 | 2.18 | 2.03 | 1.30 | 0.05 | 0.01 | -0.18 | 1.31 | 1.35 | 2.00 | -0.24 | 0.11 | -0.15 | 1.457 | 0.533 | 57.77 | 8.3 |
| 10.8 | 2.15 | 2.01 | 1.09 | 0.08 | -0.06 | -0.03 | 1.35 | 1.32 | 2.01 | -0.28 | 0.14 | -0.23 | 1.430 | 0.544 | 59.57 | 8.5 |
| 10.9 | 2.11 | 2.01 | 1.00 | 0.18 | -0.07 | 0.09 | 1.34 | 1.32 | 1.81 | -0.29 | 0.08 | -0.14 | 1.409 | 0.528 | 58.36 | 8.3 |
| 11.0 | 2.13 | 2.01 | 1.02 | 0.25 | -0.06 | 0.08 | 1.30 | 1.28 | 1.73 | -0.20 | 0.08 | -0.03 | 1.408 | 0.511 | 56.99 | 8.0 |
| 11.1 | 2.15 | 2.05 | 0.99 | 0.23 | -0.07 | 0.01 | 1.38 | 1.31 | 1.65 | -0.13 | 0.06 | 0.02 | 1.411 | 0.512 | 57.63 | 8.0 |
| 11.2 | 2.05 | 2.01 | 1.04 | 0.21 | -0.06 | -0.04 | 1.32 | 1.29 | 1.56 | -0.12 | 0.06 | -0.03 | 1.394 | 0.498 | 56.49 | 7.5 |
| 11.3 | 2.18 | 2.05 | 1.06 | 0.24 | -0.08 | 0.01 | 1.20 | 1.25 | 1.54 | -0.12 | 0.04 | -0.06 | 1.410 | 0.472 | 54.06 | 7.3 |
| 11.4 | 2.32 | 2.11 | 1.08 | 0.28 | -0.05 | 0.06 | 1.31 | 1.24 | 1.49 | -0.05 | 0.02 | -0.04 | 1.434 | 0.469 | 54.19 | 7.4 |
| 11.5 | 2.34 | 2.19 | 1.10 | 0.27 | -0.05 | 0.08 | 1.43 | 1.28 | 1.46 | 0.03 | 0.04 | 0.04 | 1.452 | 0.479 | 55.85 | 7.6 |
| 11.6 | 2.27 | 2.24 | 1.14 | 0.20 | -0.07 | 0.00 | 1.56 | 1.37 | 1.40 | 0.10 | 0.03 | 0.11 | 1.459 | 0.495 | 58.16 | 7.7 |
| 11.7 | 2.14 | 2.19 | 1.26 | 0.12 | -0.06 | -0.07 | 1.48 | 1.47 | 1.41 | 0.07 | 0.00 | 0.07 | 1.454 | 0.500 | 59.31 | 7.6 |
| 11.8 | 2.28 | 2.14 | 1.25 | 0.15 | -0.05 | -0.05 | 1.41 | 1.43 | 1.52 | 0.05 | 0.00 | 0.03 | 1.462 | 0.497 | 59.42 | 7.7 |
| 11.9 | 2.38 | 2.20 | 1.20 | 0.15 | -0.03 | -0.07 | 1.52 | 1.42 | 1.52 | 0.10 | -0.01 | 0.07 | 1.476 | 0.503 | 60.69 | 8.0 |
| 12.0 | 2.35 | 2.27 | 1.16 | 0.08 | -0.03 | -0.12 | 1.68 | 1.49 | 1.51 | 0.15 | 0.00 | 0.04 | 1.483 | 0.525 | 63.91 | 8.4 |
| 12.1 | 2.27 | 2.25 | 1.14 | 0.02 | -0.05 | -0.13 | 1.65 | 1.59 | 1.44 | 0.09 | -0.01 | -0.01 | 1.472 | 0.530 | 64.99 | 8.3 |
| 12.2 | 2.39 | 2.20 | 1.19 | 0.04 | -0.03 | -0.09 | 1.69 | 1.62 | 1.39 | 0.09 | -0.06 | -0.04 | 1.485 | 0.527 | 65.17 | 8.3 |
| 12.3 | 2.41 | 2.20 | 1.29 | -0.03 | 0.03 | -0.07 | 1.91 | 1.66 | 1.39 | 0.12 | -0.06 | -0.04 | 1.505 | 0.549 | 68.47 | 8.7 |
| 12.4 | 2.18 | 2.15 | 1.32 | -0.10 | 0.05 | -0.07 | 2.03 | 1.70 | 1.50 | 0.04 | -0.05 | -0.02 | 1.492 | 0.584 | 73.39 | 9.1 |
| 12.5 | 2.10 | 2.14 | 1.25 | -0.04 | 0.10 | -0.08 | 1.89 | 1.70 | 1.55 | -0.04 | -0.03 | -0.02 | 1.472 | 0.582 | 73.74 | 9.0 |
| 12.6 | 2.19 | 2.14 | 1.20 | 0.00 | 0.11 | -0.07 | 1.92 | 1.72 | 1.56 | -0.01 | 0.02 | -0.03 | 1.479 | 0.586 | 74.82 | 9.1 |
| 12.7 | 2.11 | 2.14 | 1.14 | -0.03 | 0.09 | -0.06 | 2.03 | 1.76 | 1.55 | -0.01 | 0.04 | -0.02 | 1.472 | 0.604 | 77.81 | 9.4 |
| 12.8 | 2.10 | 2.11 | 1.09 | -0.01 | 0.10 | -0.06 | 1.97 | 1.80 | 1.49 | -0.05 | 0.04 | 0.00 | 1.459 | 0.601 | 77.99 | 9.3 |
| 12.9 | 2.17 | 2.12 | 1.13 | 0.01 | 0.14 | -0.10 | 2.13 | 1.82 | 1.38 | -0.02 | 0.09 | 0.01 | 1.473 | 0.604 | 79.02 | 9.3 |
| 13.0 | 1.90 | 2.08 | 1.22 | -0.04 | 0.09 | -0.12 | 2.23 | 1.89 | 1.41 | -0.01 | 0.15 | -0.01 | 1.460 | 0.631 | 83.19 | 9.6 |
| 13.1 | 1.92 | 2.03 | 1.21 | -0.04 | 0.06 | -0.15 | 2.03 | 1.89 | 1.43 | -0.07 | 0.15 | -0.03 | 1.449 | 0.616 | 81.75 | 9.2 |
| 13.5 | 1.87 | 1.97 | 1.16 | 0.10 | -0.06 | -0.01 | 2.31 | 2.12 | 1.52 | -0.06 | 0.12 | -0.13 | 1.458 | 0.681 | 93.17 | 10.4 |
| 14.0 | 1.28 | 1.77 | 1.01 | -0.02 | -0.06 | -0.05 | 2.18 | 2.11 | 1.36 | -0.03 | 0.06 | -0.06 | 1.355 | 0.695 | 98.67 | 10.2 |
| 14.5 | 1.04 | 1.52 | 1.05 | -0.01 | -0.08 | -0.09 | 1.97 | 2.08 | 1.36 | -0.06 | 0.06 | -0.14 | 1.299 | 0.695 | 102.15 | 10.0 |
| 15.0 | 0.95 | 1.40 | 1.15 | 0.04 | -0.09 | 0.01 | 1.71 | 2.23 | 1.33 | -0.11 | 0.05 | -0.11 | 1.280 | 0.687 | 104.45 | 9.7 |
| 15.5 | 1.14 | 1.22 | 1.14 | 0.17 | -0.08 | 0.00 | 1.84 | 2.28 | 1.49 | -0.17 | 0.03 | -0.18 | 1.299 | 0.720 | 113.04 | 10.4 |
| 16.0 | 1.21 | 0.94 | 1.11 | 0.16 | -0.12 | 0.06 | 1.76 | 2.17 | 1.48 | -0.08 | -0.02 | -0.15 | 1.265 | 0.714 | 115.82 | 10.4 |
| 16.5 | 0.96 | 0.66 | 0.92 | 0.18 | -0.08 | 0.01 | 2.10 | 2.13 | 1.64 | -0.02 | -0.16 | -0.05 | 1.221 | 0.801 | 133.91 | 12.5 |
| 17.0 | 0.69 | 0.76 | 0.75 | 0.13 | 0.07 | 0.06 | 1.85 | 2.06 | 1.57 | 0.12 | -0.14 | -0.10 | 1.163 | 0.786 | 135.40 | 12.2 |
| 17.5 | 0.68 | 0.57 | 0.63 | -0.02 | 0.09 | 0.05 | 1.69 | 1.95 | 1.47 | 0.09 | 0.02 | -0.13 | 1.104 | 0.771 | 136.82 | 12.0 |
| 18.0 | 0.82 | 0.42 | 0.60 | 0.07 | 0.07 | 0.19 | 1.90 | 1.90 | 1.34 | 0.13 | 0.06 | 0.00 | 1.103 | 0.777 | 141.70 | 12.3 |
| 18.5 | 0.29 | 0.27 | 0.58 | -0.06 | 0.03 | 0.08 | 1.78 | 1.72 | 1.27 | 0.14 | 0.10 | 0.02 | 1.004 | 0.792 | 148.47 | 13.4 |
| 19.0 | 0.20 | 0.17 | 0.57 | -0.10 | -0.04 | 0.09 | 1.50 | 1.42 | 1.20 | 0.05 | 0.06 | 0.02 | 0.928 | 0.741 | 142.76 | 13.1 |
| 19.5 | 0.28 | 0.30 | 0.49 | -0.07 | -0.04 | 0.10 | 1.39 | 1.29 | 1.15 | -0.05 | 0.07 | -0.01 | 0.918 | 0.696 | 137.65 | 11.9 |
| 20.0 | 0.23 | 0.26 | 0.52 | -0.03 | -0.06 | 0.10 | 1.35 | 1.28 | 0.97 | -0.06 | -0.02 | 0.04 | 0.889 | 0.677 | 137.16 | 11.7 |
| 20.5 | 0.19 | 0.29 | 0.59 | 0.04 | 0.00 | 0.07 | 1.15 | 1.12 | 0.95 | 0.03 | 0.02 | 0.09 | 0.864 | 0.623 | 129.55 | 10.7 |
| 21.0 | 0.24 | 0.33 | 0.52 | -0.01 | -0.05 | 0.02 | 0.98 | 1.11 | 0.93 | 0.00 | 0.05 | 0.11 | 0.847 | 0.594 | 126.52 | 10.1 |
| 21.5 | 0.33 | 0.31 | 0.61 | -0.01 | -0.03 | 0.00 | 0.98 | 1.05 | 0.92 | 0.00 | -0.01 | 0.07 | 0.863 | 0.571 | 124.33 | 9.2 |
| 22.0 | 0.31 | 0.25 | 0.48 | 0.03 | -0.06 | -0.02 | 0.93 | 0.99 | 0.90 | -0.03 | 0.01 | 0.03 | 0.820 | 0.573 | 127.80 | 10.0 |
| 22.5 | 0.37 | 0.31 | 0.52 | 0.05 | -0.03 | -0.02 | 0.85 | 0.90 | 0.78 | 0.00 | -0.04 | 0.02 | 0.816 | 0.517 | 117.84 | 8.5 |
| 23.0 | 0.38 | 0.31 | 0.56 | 0.02 | -0.05 | -0.03 | 0.88 | 0.87 | 0.73 | 0.00 | -0.03 | 0.02 | 0.820 | 0.503 | 117.20 | 8.1 |
| 23.5 | 0.36 | 0.29 | 0.58 | 0.03 | 0.00 | -0.04 | 0.80 | 0.82 | 0.76 | 0.01 | -0.03 | 0.01 | 0.807 | 0.490 | 116.76 | 8.2 |
| 24.0 | 0.34 | 0.28 | 0.62 | 0.02 | -0.02 | -0.03 | 0.79 | 0.77 | 0.71 | 0.00 | -0.02 | 0.00 | 0.797 | 0.474 | 115.22 | 8.0 |
| 24.5 | 0.40 | 0.31 | 0.60 | 0.00 | 0.01 | 0.00 | 0.71 | 0.71 | 0.77 | 0.03 | -0.04 | -0.02 | 0.803 | 0.456 | 113.16 | 7.4 |
| 25.0 | 0.38 | 0.34 | 0.58 | 0.00 | 0.02 | 0.00 | 0.69 | 0.67 | 0.76 | 0.02 | -0.01 | -0.02 | 0.794 | 0.446 | 113.03 | 7.3 |

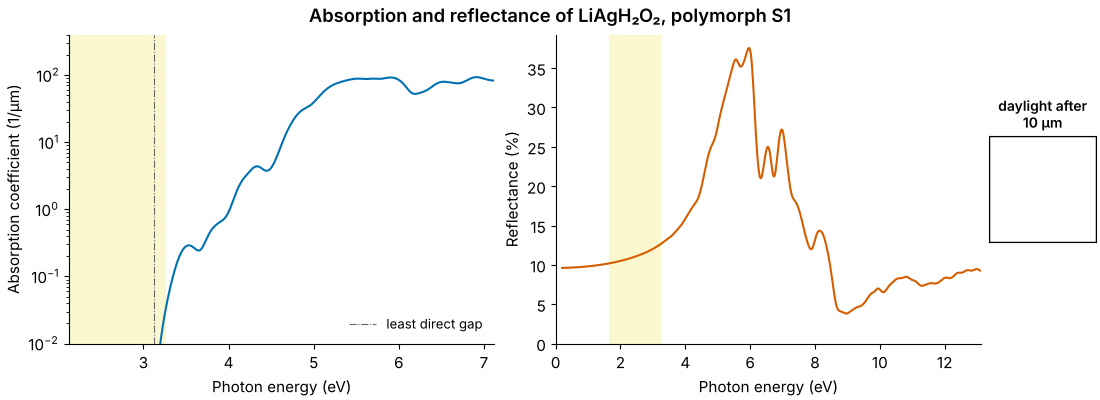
Ordering F1-4 (P-1). The absorption coefficient of the mean permittivity (left), and the reflectance face on as a mean over polarisations, smoothed by 0.05 eV (middle), moved up by 1.01 eV to HSE06's gap. Yellow marks the visible range. The square is the colour of daylight after 10 µm of the crystal, with no loss to reflection.

Daylight that has passed 10 µm of the crystal has the CIELAB coordinates L* 100, a* 0, b* 0, which is colourless. With no shift it has L* 88, a* 12, b* 90, which is yellow. Daylight and the eye are the CIE's standards, D65 and the observer of 1931. Excitons, which are left out, absorb below the gap, and so could colour it.

These are the most prominent peaks of the mean ε₂ between bands below 13 eV, after smoothing by 0.1 eV. The shares are those of the transitions within 0.25 eV of each, by the shells on which they start and end.

| Energy (eV) | ε₂ | Largest shares |
| --- | --- | --- |
| 5.34 | 7.48 | Ag d → O p 20%, Ag d → Ag p 16% and Ag d → Ag d 14% |
| 6.50 | 3.89 | Ag d → O p 19%, Ag d → Ag d 17% and O p → O p 14% |

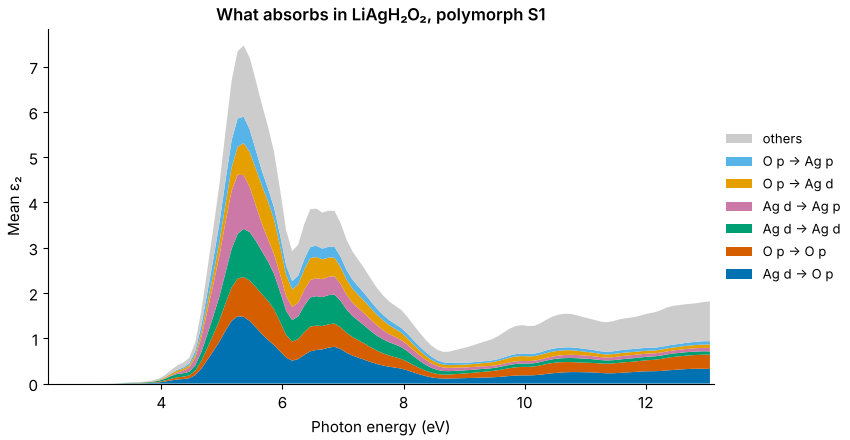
Ordering F1-4 (P-1). The mean ε₂, moved up by 1.01 eV to HSE06's gap, smoothed by 0.1 eV and split by the shells on which its transitions start and end. The shares are those at the coarser mesh's points, by the states' weights in the atoms' spheres.

#### Energy loss and films

A fast electron loses energy in proportion to −Im(1/ε), which peaks at a plasmon, where ε₁ passes through zero. A peak at which ε₁ stays far from zero comes from transitions between bands, and the main plasmon can lie above the range shown. Local fields, which are left out, move such peaks, and transitions above 30 eV count here only by their static part. The curve is highest near the end of its range, and isn't reliable there, since local fields can damp such a rise strongly and the calculated bands are running out.

A free-standing film of thickness d passes the share |(1 − r²) e^(iδ) / (1 − r² e^(2iδ))|² of the light, with r = (√ε − 1)/(√ε + 1) and δ = 2π √ε d/λ. The table gives it in %, for the mean permittivity.

| Wavelength (nm) | 50 nm | 200 nm | 1000 nm |
| --- | --- | --- | --- |
| 193 | 2.4 | 0.0 | 0.0 |
| 248 | 7.9 | 0.0 | 0.0 |
| 355 | 60.4 | 56.7 | 62.7 |
| 405 | 61.3 | 98.6 | 77.3 |
| 486 | 65.5 | 69.0 | 77.0 |
| 589 | 71.4 | 71.3 | 72.5 |
| 656 | 74.9 | 85.9 | 98.9 |
| 1064 | 87.7 | 77.6 | 69.6 |
| 1550 | 93.6 | 67.7 | 68.0 |
| 2500 | 97.4 | 76.0 | 68.0 |

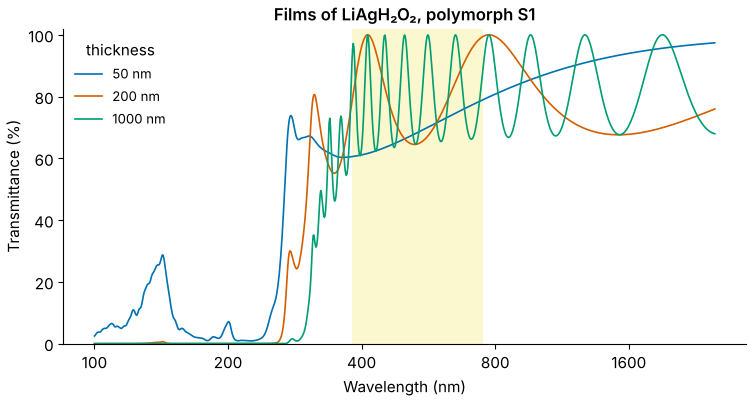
Ordering F1-4 (P-1). The transmittance of free-standing films of fine grains, with their interference fringes, moved up by 1.01 eV to HSE06's gap. Yellow marks the visible range.

#### Refractive index

Under the gap the principal indices are the roots of the tensor's eigenvalues, and the birefringence is the greatest less the least. The lattice's part, which lowers the index in the infrared, is left out.

| Wavelength (nm) | Least | Middle | Greatest | Mean | Birefringence |
| --- | --- | --- | --- | --- | --- |
| 486 | 1.915 | 2.017 | 2.085 | 2.005 | 0.170 |
| 589 | 1.888 | 1.975 | 2.036 | 1.966 | 0.147 |
| 656 | 1.878 | 1.959 | 2.018 | 1.952 | 0.140 |
| 1064 | 1.853 | 1.922 | 1.976 | 1.917 | 0.123 |
| 1550 | 1.846 | 1.911 | 1.964 | 1.907 | 0.118 |
| 2500 | 1.842 | 1.906 | 1.957 | 1.902 | 0.115 |
| 5000 | 1.840 | 1.903 | 1.954 | 1.899 | 0.114 |

The Abbe number is (n₅₈₉ − 1)/(n₄₈₆ − n₆₅₆) = 0.9662/0.05386 = 18. Infrared phonons and excitons, which are missing, would both lower it.

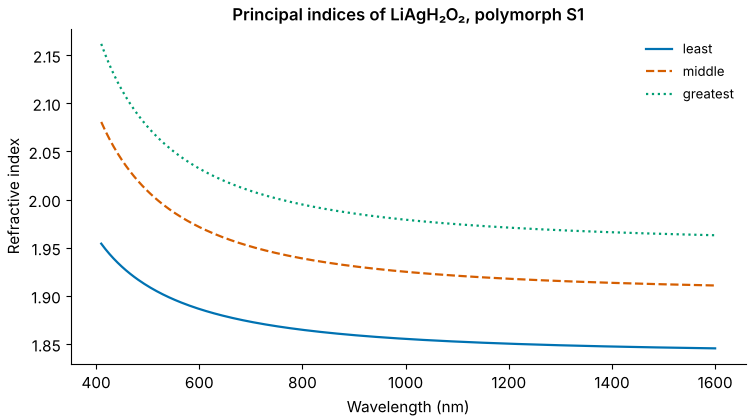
Ordering F1-4 (P-1). The three principal refractive indices where the crystal doesn't absorb by direct transitions, moved up by 1.01 eV to HSE06's gap. The lattice's part is left out.

Up to 2.34 eV the mean permittivity fits Sellmeier's form n² = 1.9884 + 1.6170 λ²/(λ² − 0.04874), with λ in µm, and misses by 4.4e-05 as a root mean square. From it come the group index, n − λ dn/dλ, and the dispersion of the group velocity, λ³/(2πc²) d²n/dλ². The lattice's part, which turns the dispersion negative in the infrared, is left out.

| Wavelength (nm) | Index | Group index | Dispersion (fs²/mm) |
| --- | --- | --- | --- |
| 589 | 1.967 | 2.123 | 583 |
| 656 | 1.952 | 2.072 | 478 |
| 1064 | 1.918 | 1.958 | 236 |
| 1550 | 1.908 | 1.926 | 151 |
| 2500 | 1.902 | 1.909 | 90 |

#### Excitons

The gap is indirect, so this is the exciton between the two band edges, and not the one that light makes directly. The band structure's run gave the edges' curvatures along x, y and z, as inverse masses in units of the free electron's: 1.470, 0.871, 0.630 for holes and 0.861, 0.756, 3.024 for electrons. Their means are 0.990 and 1.547, so the reduced mass is μ = 1/(0.990 + 1.547) = 0.394. With the electronic permittivity ε = 3.61, the hydrogen model binds an exciton by 13.606 eV × μ/ε² = 413 meV, at a radius of 0.529 Å × ε/μ = 4.8 Å. That radius is under 8 Å, the least at which the model is trusted here, so the number only says that the exciton is tightly bound.

#### As a solar absorber

A film of thickness d with a mirror behind it absorbs the share 1 − exp(−2αd) of each energy in the standard spectrum AM1.5G (ASTM G173, 1000 W/m²), which gives its short-circuit current J. Its dark current is taken as the emission of a perfect absorber with its gap of 2.8723 eV, without spin–orbit coupling, at 300 K: J₀ = 2πq (kT)³ (x² + 2x + 2) exp(−x)/(h³c²) = 1.92e-42 mA/cm², with q the electron's charge and x the gap over kT. So a weak edge lowers the current, and isn't allowed to raise the open-circuit voltage, V = kT ln(J/J₀ + 1)/q. The efficiency is the greatest power on the diode's curve, J × V × the fill factor, over the sunlight's. All the sunlight above the gap would give 2.6 mA/cm² and 6.1%, which is Shockley and Queisser's limit. Defects, reflection and transport are left out.

| Thickness (nm) | J (mA/cm²) | Share of the light above the gap (%) | V (V) | Fill factor | Efficiency (%) |
| --- | --- | --- | --- | --- | --- |
| 50 | 0.02 | 1 | 2.385 | 0.941 | 0.1 |
| 100 | 0.04 | 2 | 2.403 | 0.941 | 0.1 |
| 200 | 0.09 | 3 | 2.420 | 0.941 | 0.2 |
| 500 | 0.19 | 7 | 2.441 | 0.942 | 0.4 |
| 1000 | 0.34 | 13 | 2.455 | 0.942 | 0.8 |
| 2000 | 0.52 | 20 | 2.467 | 0.942 | 1.2 |
| 5000 | 0.77 | 30 | 2.477 | 0.942 | 1.8 |

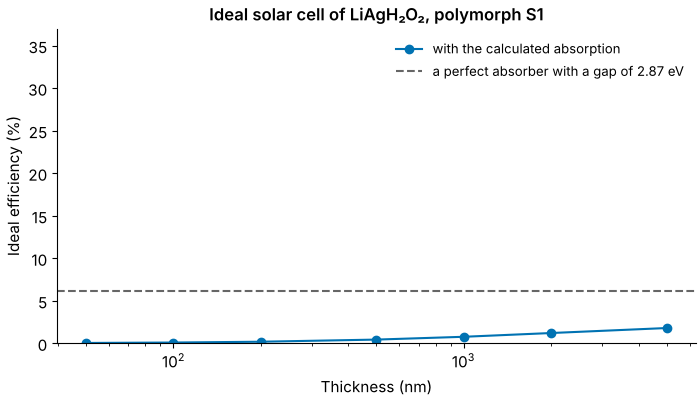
Ordering F1-4 (P-1). An ideal solar cell's efficiency against the film's thickness, with two passes of the light and a perfect absorber's dark current.

#### Error bars

Each value was found again from the coarser mesh's spectrum, and with the gap raised by its own error bar. Its error bar is the root of the sum of the two changes' squares. That covers the sampling of the Brillouin zone alone. The last column has each value with r²SCAN+rVV10's own gap, and so shows how much it hangs on the functional. Neither covers excitons, local fields or the lattice's motion.

|  | Finer mesh | Coarser mesh | Gap raised by its error bar | ± | With no shift |
| --- | --- | --- | --- | --- | --- |
| Mean electronic permittivity after the shift | 3.605 | 3.609 | 3.604 | 0.004 | 4.005 |
| Least principal permittivity | 3.383 | 3.396 | 3.382 | 0.013 | 3.699 |
| Greatest principal permittivity | 3.815 | 3.815 | 3.813 | 0.002 | 4.280 |
| Mean index at 589 nm | 1.9662 | 1.9675 | 1.9656 | 0.0014 | – |
| Birefringence at 589 nm without local fields | 0.1473 | 0.1430 | 0.1471 | 0.0044 | – |
| Abbe number | 17.9 | 17.9 | 18.0 | 0.1 | – |
| Energy at which absorption first reaches 1 per µm (eV) | 4.014 | 4.000 | 4.020 | 0.015 | 3.044 |
| Absorption 0.5 eV above the least direct gap (1/µm) | 0.25 | 0.45 | 0.25 | 0.20 | 0.18 |
| Absorption 1 eV above the least direct gap (1/µm) | 2.24 | 3.03 | 2.24 | 0.79 | 1.67 |
| Ideal solar efficiency of a 500 nm film (%) | 0.45 | 0.46 | 0.44 | 0.02 | 4.24 |
| Ideal solar efficiency of a 2 µm film (%) | 1.22 | 1.22 | 1.20 | 0.02 | 8.30 |
| Solar limit of a perfect absorber with the same gap (%) | 6.14 | 6.14 | 6.09 | 0.06 | 25.80 |
| Reflectance at 589 nm (%) | 10.61 | 10.63 | 10.60 | 0.02 | 12.99 |

The error bar of HSE06's gaps is the 0.0051 eV between its two meshes, and covers the mesh alone.

### Ordering F1-81 (P1)

#### Set-up

The cell has 36 atoms, and these vectors in Å, which fix the axes x, y and z and all fractional coordinates: a₁ = (3.0945, -0.2376, -0.0934); a₂ = (-0.3926, 5.5585, -0.0345); a₃ = (0.7593, -0.0035, 20.2177). The ground state is that of r²SCAN+rVV10 in VASP, at 600 eV on an 8×4×1 mesh, with 216 valence electrons.

```
       N       E                     dE             d eps       ncg     rms          rms(c)
DAV:   1    -0.288647985343E+03   -0.28865E+03   -0.44358E+00  7020   0.139E+01    0.303E+00
DAV:   2    -0.288607471621E+03    0.40514E-01   -0.29482E-01  8895   0.406E+00    0.178E+00
DAV:   3    -0.288601649155E+03    0.58225E-02   -0.42732E-02  8625   0.114E+00    0.569E-01
DAV:   4    -0.288600574167E+03    0.10750E-02   -0.76899E-03  8040   0.651E-01    0.160E-01
DAV:   5    -0.288600626586E+03   -0.52418E-04   -0.60154E-04  8865   0.181E-01    0.634E-02
DAV:   6    -0.288600670845E+03   -0.44259E-04   -0.10519E-04  7695   0.785E-02    0.176E-02
DAV:   7    -0.288600679181E+03   -0.83358E-05   -0.22622E-05  5550   0.495E-02
   1 F= -.28860068E+03 E0= -.28860068E+03  d E =-.297581E-43
```

Its density was then held while many empty bands were found on other meshes. ε₂ is the sum of the squared dipoles of all the vertical transitions at each energy, broadened by Gaussians of 0.1 eV, since tetrahedra need too much memory in so large a cell. This treats electrons and holes as independent, so it has no excitons, no local fields and no transitions that need a phonon. These are the optical run's main settings.

```
ENCUT = 600
NBANDS = 218
ISMEAR = 0
SIGMA = 0.1
METAGGA = R2SCAN
LUSE_VDW = True
BPARAM = 11.95
CPARAM = 0.0093
ICHARG = 11
LOPTICS = True
OMEGAMAX = 120
NEDOS = 12001
CSHIFT = 1e-06
```

#### Convergence

Both meshes are moved off Γ by half a step, along each axis that has more than one point. A point that lies right on a light band's edge gives that edge too much weight, and here the edge is at Γ.

On the 8×4×1 mesh VASP's real part begins with the static tensor:

```
  frequency dependent      REAL DIELECTRIC FUNCTION (independent particle, no local field effects) density-density
     E(ev)        X           Y           Z
    0.000000    4.025369    4.173485    3.691461
```

On the 11×6×2 mesh VASP's real part begins with the static tensor:

```
  frequency dependent      REAL DIELECTRIC FUNCTION (independent particle, no local field effects) density-density
     E(ev)        X           Y           Z
    0.000000    4.057012    4.199056    3.701934
```

| Mesh | Distinct points | Bands | Complete to (eV) | Least direct gap (eV) | ε₁(0) along x | Along y | Along z | Mean |
| --- | --- | --- | --- | --- | --- | --- | --- | --- |
| 8×4×1 | 16 | 225 | 26.44 | 2.370 | 4.025 | 4.173 | 3.691 | 3.963 |
| 11×6×2 | 66 | 240 | 28.2 | 2.292 | 4.056 | 4.198 | 3.702 | 3.985 |

A run is complete up to its top band's lowest level, measured from the valence top. VASP rounds the number of bands up to suit its processors, so two meshes can have unlike numbers. The finer mesh is the one used from here on. As a check, the static limit was also summed directly from the dipoles at the mesh's points, as ε = 1 + (8π e²/V) Σ w r²/ΔE, where r² is the squared dipole as a mean over x, y and z, with e² = 14.400 eV Å, V = 346.28 Å³ and w each point's weight with its spins. That gives 3.986, against 3.986 from VASP. Up to 24 eV, where both runs are complete, this sum is 3.854 on the coarser mesh and 3.849 on the finer. The table shows how this sum and the oscillator strengths build up with the transitions' energy.

| Up to (eV) | ε₁(0) so far | Electrons' worth of strength |
| --- | --- | --- |
| 3 | 1.007 | 0.01 |
| 4 | 1.262 | 0.91 |
| 5 | 2.150 | 5.36 |
| 6 | 2.553 | 8.44 |
| 7 | 2.778 | 10.78 |
| 8 | 2.858 | 11.89 |
| 9 | 2.936 | 13.32 |
| 10 | 3.029 | 15.44 |
| 12 | 3.206 | 20.85 |
| 14 | 3.393 | 28.76 |
| 16 | 3.549 | 37.57 |
| 18 | 3.672 | 46.45 |
| 20 | 3.752 | 53.68 |
| 22 | 3.808 | 59.80 |
| 24 | 3.849 | 65.24 |
| 26 | 3.883 | 70.63 |
| 28 | 3.916 | 76.51 |
| 30 | 3.945 | 82.64 |
| all | 3.986 | 99.75 |

A complete set of bands would give about the cell's 216 electrons, so 116 are missing, all in transitions above 28.2 eV. One electron's strength at the energy ΔE adds (4π e² ħ²/mV)/ΔE² = 3.98 eV²/ΔE² to the static permittivity. So the permittivity here is too low, by at most 116 × 3.98/28.2² = 0.58, and by less as far as those transitions lie higher.

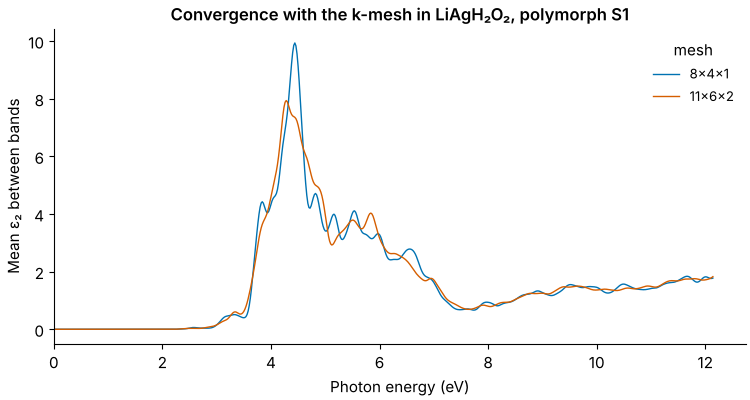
Ordering F1-81 (P1). The mean ε₂ of transitions between bands on each k-mesh, as calculated, with no shift and no further smoothing.

#### The gap

The band edges were sought on the finer mesh and in a further run at the held density, at Γ and at the band edges' own points. These are VASP's levels in eV round the gap, where the edges and the least direct gap lie.

```
 k-point     2 :       0.5000    0.5000    0.0000
  band No.  band energies     occupation
    107       1.8353      2.00000
    108       2.0445      2.00000
    109       5.1014      0.00000
    110       5.2949      0.00000
 k-point     3 :       0.0000    0.0000    0.0000
  band No.  band energies     occupation
    107       1.6505      2.00000
    108       1.7535      2.00000
    109       3.8995      0.00000
    110       4.7169      0.00000
```

So r²SCAN+rVV10 has the valence top at (0.5, 0.5, 0) and the conduction bottom at Γ, and its gap is 3.8995 − 2.0445 = 1.855 eV. The least direct gap is 2.146 eV, at Γ.

A semilocal functional tends to make gaps too narrow, so the levels were calculated again in the hybrid HSE06. A gap needs fewer k-points than a spectrum does. It was run at 500 eV on a 5×3×1 mesh, with the band edges' own points added at no weight where the mesh lacks them. r²SCAN was run first with the same settings and no rVV10, to give the starting orbitals and a gap to compare with.

```
 k-point     9 :       0.5000    0.5000    0.0000
  band No.  band energies     occupation
    107       1.8487      2.00000
    108       2.0593      2.00000
    109       5.1631      0.00000
    110       5.3504      0.00000
 k-point     1 :       0.0000    0.0000    0.0000
  band No.  band energies     occupation
    107       1.6633      2.00000
    108       1.7663      2.00000
    109       3.9506      0.00000
    110       4.7568      0.00000
```

Its gap is 3.9506 − 2.0593 = 1.891 eV, and its least direct gap among these few points 2.184 eV. The hybrid then took these settings and cycles.

```
ENCUT = 500
NBANDS = 120
GGA = PE
LHFCALC = True
HFSCREEN = 0.20787
PRECFOCK = Fast
```

```
       N       E                     dE             d eps       ncg     rms          rms(c)
DAV:   1    -0.187134687353E+03   -0.18713E+03   -0.19203E+00  2898   0.987E+00    0.141E+00
DAV:   2    -0.187162426094E+03   -0.27739E-01   -0.19237E-01  3342   0.414E+00    0.108E+00
DAV:   3    -0.187155063250E+03    0.73628E-02   -0.19711E-02  2910   0.133E+00    0.744E-01
DAV:   4    -0.187152845040E+03    0.22182E-02   -0.49108E-03  2484   0.623E-01    0.520E-01
DAV:   5    -0.187152089419E+03    0.75562E-03   -0.12829E-03  1464   0.253E-01    0.382E-01
DAV:   6    -0.187151685752E+03    0.40367E-03   -0.73667E-04  1440   0.220E-01    0.283E-01
DAV:   7    -0.187151499892E+03    0.18586E-03   -0.59357E-04  1242   0.151E-01
   1 F= -.18715150E+03 E0= -.18715150E+03  d E =-.802628E-46
```

These are its levels at every point that was run.

```
 k-point     1 :       0.0000    0.0000    0.0000
  band No.  band energies     occupation
    107       0.9725      2.00000
    108       1.0855      2.00000
    109       4.2842      0.00000
    110       5.0993      0.00000
 k-point     2 :       0.2000    0.0000    0.0000
  band No.  band energies     occupation
    107       0.9717      2.00000
    108       1.0578      2.00000
    109       4.7037      0.00000
    110       5.2546      0.00000
 k-point     3 :       0.4000    0.0000    0.0000
  band No.  band energies     occupation
    107       1.0433      2.00000
    108       1.1211      2.00000
    109       5.5030      0.00000
    110       5.5775      0.00000
 k-point     4 :       0.0000    0.3333    0.0000
  band No.  band energies     occupation
    107      -0.0753      2.00000
    108      -0.0154      2.00000
    109       4.5989      0.00000
    110       5.0866      0.00000
 k-point     5 :       0.2000    0.3333    0.0000
  band No.  band energies     occupation
    107       0.0585      2.00000
    108       0.0804      2.00000
    109       4.9989      0.00000
    110       5.3507      0.00000
 k-point     6 :       0.4000    0.3333    0.0000
  band No.  band energies     occupation
    107       0.7651      2.00000
    108       0.8545      2.00000
    109       5.5863      0.00000
    110       5.7224      0.00000
 k-point     7 :      -0.4000    0.3333    0.0000
  band No.  band energies     occupation
    107       1.1883      2.00000
    108       1.3556      2.00000
    109       5.2683      0.00000
    110       5.3194      0.00000
 k-point     8 :      -0.2000    0.3333    0.0000
  band No.  band energies     occupation
    107       0.5455      2.00000
    108       0.6552      2.00000
    109       4.8700      0.00000
    110       5.2291      0.00000
 k-point     9 :       0.5000    0.5000    0.0000
  band No.  band energies     occupation
    107       1.1877      2.00000
    108       1.4188      2.00000
    109       5.2935      0.00000
    110       5.4869      0.00000
```

The valence top lies at (0.5, 0.5, 0) and the conduction bottom at Γ, so the gap is 4.2842 − 1.4188 = 2.865 eV. Among these points the least direct gap is 3.199 eV, at Γ. At the same settings the hybrid thus changes the gap by +0.974 eV. Those settings, with no rVV10, a lower cutoff and fewer points, take the gap from r²SCAN+rVV10's 1.855 to 1.891 eV, which no error bar here covers. Against the gap of the spectrum's own bands, HSE06's lies 2.8654 − 1.8550 = 1.0104 eV higher. Moving all their empty levels up by that puts their least direct gap at 2.146 + 1.010 = 3.16 eV.

For an error bar both were run again on a 4×2×1 mesh. First r²SCAN, then HSE06:

```
 k-point     6 :       0.5000    0.5000    0.0000
  band No.  band energies     occupation
    107       1.8546      2.00000
    108       2.0655      2.00000
    109       5.1568      0.00000
    110       5.3448      0.00000
 k-point     1 :       0.0000    0.0000    0.0000
  band No.  band energies     occupation
    107       1.6677      2.00000
    108       1.7712      2.00000
    109       3.9560      0.00000
    110       4.7619      0.00000
```

```
 k-point     6 :       0.5000    0.5000    0.0000
  band No.  band energies     occupation
    107       1.1858      2.00000
    108       1.4171      2.00000
    109       5.2992      0.00000
    110       5.4917      0.00000
 k-point     1 :       0.0000    0.0000    0.0000
  band No.  band energies     occupation
    107       0.9688      2.00000
    108       1.0825      2.00000
    109       4.2874      0.00000
    110       5.1028      0.00000
```

Here the gaps are 3.9560 − 2.0655 = 1.890 eV and 4.2874 − 1.4171 = 2.870 eV, so the hybrid's change is +0.980 eV. HSE06's gaps on the two meshes differ by |2.8654 − 2.8703| = 0.0049 eV.

Heavy atoms' orbitals make up part of the band edges, so r²SCAN was also run with spinors and spin–orbit coupling, self-consistently on a 4×2×1 mesh with the band edges' own points added. Without the coupling it gave edges that are already printed above. These are the edges with it, where each level holds one electron.

```
 k-point     7 :       0.5000    0.5000    0.0000
  band No.  band energies     occupation
    213       1.8685      1.00000
    214       1.8685      1.00000
    215       2.0773      1.00000
    216       2.0773      1.00000
    217       5.1533      0.00000
    218       5.1533      0.00000
    219       5.3418      0.00000
    220       5.3418      0.00000
 k-point     1 :       0.0000    0.0000    0.0000
  band No.  band energies     occupation
    213       1.6834      1.00000
    214       1.6834      1.00000
    215       1.7851      1.00000
    216       1.7851      1.00000
    217       3.9593      0.00000
    218       3.9593      0.00000
    219       4.7637      0.00000
    220       4.7637      0.00000
```

The gap goes from 3.9560 − 2.0655 = 1.890 eV to 3.9593 − 2.0773 = 1.882 eV, a change of -0.009 eV. Added to HSE06's gap, that gives 2.86 eV. The spectrum below leaves the coupling out.

#### Which transitions are allowed

A transition's oscillator strength along an axis is f = ΔE |r|² / (ħ²/2m), with r the dipole between its two states, read from VASP's file WAVEDER. It is added up over degenerate levels, for one spin. ħ²/2m is 3.810 eV Å². Here and below, physical constants are CODATA's. V1 is the highest filled band and C1 the lowest empty one. Here a transition counts as allowed if f reaches 0.05 along some axis, as forbidden if it stays under 0.001, and as weak in between. These are the lowest at the points of the further run, among those from at most the 11 highest filled bands to at most the 7 lowest empty ones, with r²SCAN+rVV10's own energies.

At (-0.045, 0.083, 0.25):

| ΔE (eV) | From | To | r² along x, y, z (Å²) | f along x | f along y | f along z | Kind |
| --- | --- | --- | --- | --- | --- | --- | --- |
| 2.292 | V1 (Ag d 64% and O p 31%) | C1 (Ag d 45%, O p 24% and O s 16%) | 0.0007, 0.0097, 0.0006 | 0.0004 | 0.0059 | 0.0003 | weak |
| 2.409 | V2 (Ag d 67% and O p 27%) | C1 (Ag d 45%, O p 24% and O s 16%) | 0.0005, 0.0100, 0.0198 | 0.0003 | 0.0063 | 0.0125 | weak |
| 2.462 | V3 (Ag d 68% and O p 26%) | C1 (Ag d 45%, O p 24% and O s 16%) | 0.0014, 0.0399, 0.0156 | 0.0009 | 0.0258 | 0.0101 | weak |
| 2.756 | V1 (Ag d 64% and O p 31%) | C2 (Ag d 40%, O p 33% and O s 13%) | 0.0006, 0.0218, 0.0036 | 0.0004 | 0.0158 | 0.0026 | weak |
| 2.872 | V2 (Ag d 67% and O p 27%) | C2 (Ag d 40%, O p 33% and O s 13%) | 0.0020, 0.0672, 0.0038 | 0.0015 | 0.0507 | 0.0029 | allowed |
| 2.925 | V3 (Ag d 68% and O p 26%) | C2 (Ag d 40%, O p 33% and O s 13%) | 0.0003, 0.0195, 0.0007 | 0.0003 | 0.0150 | 0.0006 | weak |
| 3.135 | V4 (O p 67% and Ag d 31%) | C1 (Ag d 45%, O p 24% and O s 16%) | 0.0031, 0.0005, 0.0040 | 0.0026 | 0.0004 | 0.0033 | weak |
| 3.251 | V1 (Ag d 64% and O p 31%) | C3 (O p 42% and Ag d 36%) | 0.0189, 0.6479, 0.0140 | 0.0161 | 0.5528 | 0.0119 | allowed |
| 3.331 | V5 (O p 69% and Ag d 28%) | C1 (Ag d 45%, O p 24% and O s 16%) | 0.0080, 0.0082, 0.0019 | 0.0070 | 0.0072 | 0.0017 | weak |
| 3.367 | V2 (Ag d 67% and O p 27%) | C3 (O p 42% and Ag d 36%) | 0.0042, 0.0800, 0.0001 | 0.0037 | 0.0707 | 0.0001 | allowed |
| 3.372 | V6 (O p 69% and Ag d 28%) | C1 (Ag d 45%, O p 24% and O s 16%) | 0.0151, 0.0041, 0.0006 | 0.0133 | 0.0036 | 0.0006 | weak |
| 3.410 | V7 (O p 70% and Ag d 27%) | C1 (Ag d 45%, O p 24% and O s 16%) | 0.0108, 0.0044, 0.0030 | 0.0096 | 0.0039 | 0.0027 | weak |

At (0.5, 0.5, 0):

| ΔE (eV) | From | To | r² along x, y, z (Å²) | f along x | f along y | f along z | Kind |
| --- | --- | --- | --- | --- | --- | --- | --- |
| 3.057 | V1 (Ag d 60% and O p 35%) | C1 (Ag p 63% and O p 28%) | 0.0015, 0.2312, 0.0011 | 0.0012 | 0.1855 | 0.0009 | allowed |
| 3.250 | V1 (Ag d 60% and O p 35%) | C2 (Ag p 52% and O p 34%) | 0.0018, 0.0039, 0.0017 | 0.0015 | 0.0034 | 0.0014 | weak |
| 3.266 | V2 (Ag d 64% and O p 32%) | C1 (Ag p 63% and O p 28%) | 0.0446, 0.1318, 0.0003 | 0.0382 | 0.1130 | 0.0002 | allowed |
| 3.289 | V1 (Ag d 60% and O p 35%) | C3 (Ag p 51% and O p 33%) | 0.0004, 0.0088, 0.0008 | 0.0004 | 0.0076 | 0.0007 | weak |
| 3.291 | V3 (Ag d 64% and O p 31%) | C1 (Ag p 63% and O p 28%) | 0.0164, 0.0342, 0.0002 | 0.0142 | 0.0296 | 0.0002 | weak |
| 3.460 | V2 (Ag d 64% and O p 32%) | C2 (Ag p 52% and O p 34%) | 0.0034, 0.0022, 0.0015 | 0.0031 | 0.0020 | 0.0014 | weak |
| 3.484 | V3 (Ag d 64% and O p 31%) | C2 (Ag p 52% and O p 34%) | 0.0405, 0.0178, 0.0017 | 0.0370 | 0.0163 | 0.0016 | weak |
| 3.498 | V2 (Ag d 64% and O p 32%) | C3 (Ag p 51% and O p 33%) | 0.0002, 0.0018, 0.0101 | 0.0002 | 0.0016 | 0.0093 | weak |
| 3.523 | V3 (Ag d 64% and O p 31%) | C3 (Ag p 51% and O p 33%) | 0.0006, 0.0014, 0.0056 | 0.0006 | 0.0013 | 0.0052 | weak |
| 3.614 | V4 (Ag d 67% and O p 27%) | C1 (Ag p 63% and O p 28%) | 0.0352, 0.0082, 0.0283 | 0.0334 | 0.0078 | 0.0268 | weak |
| 3.710 | V5 (Ag d 69% and O p 25%) | C1 (Ag p 63% and O p 28%) | 0.1569, 0.0263, 0.0057 | 0.1528 | 0.0256 | 0.0055 | allowed |
| 3.744 | V6 (Ag d 68% and O p 27%) | C1 (Ag p 63% and O p 28%) | 2.4149, 0.2877, 0.0363 | 2.3733 | 0.2828 | 0.0357 | allowed |

At Γ:

| ΔE (eV) | From | To | r² along x, y, z (Å²) | f along x | f along y | f along z | Kind |
| --- | --- | --- | --- | --- | --- | --- | --- |
| 2.146 | V1 (Ag d 64% and O p 31%) | C1 (Ag d 46%, O p 21%, O s 17% and Ag s 10%) | 0.0008, 0.0010, 0.0009 | 0.0004 | 0.0006 | 0.0005 | forbidden |
| 2.249 | V2 (Ag d 68% and O p 28%) | C1 (Ag d 46%, O p 21%, O s 17% and Ag s 10%) | 0.0010, 0.0455, 0.0445 | 0.0006 | 0.0269 | 0.0263 | weak |
| 2.288 | V3 (Ag d 68% and O p 27%) | C1 (Ag d 46%, O p 21%, O s 17% and Ag s 10%) | 0.0001, 0.0035, 0.0025 | 0.0001 | 0.0021 | 0.0015 | weak |
| 2.963 | V1 (Ag d 64% and O p 31%) | C2 (Ag d 38%, O p 37% and O s 11%) | 0.0029, 0.2442, 0.0006 | 0.0023 | 0.1899 | 0.0004 | allowed |
| 2.973 | V1 (Ag d 64% and O p 31%) | C3 (O p 38%, Ag d 38% and O s 11%) | 0.0029, 0.0596, 0.0002 | 0.0022 | 0.0465 | 0.0001 | weak |
| 3.014 | V4 (O p 68% and Ag d 30%) | C1 (Ag d 46%, O p 21%, O s 17% and Ag s 10%) | 0.0000, 0.0000, 0.0001 | 0.0000 | 0.0000 | 0.0001 | forbidden |
| 3.066 | V2 (Ag d 68% and O p 28%) | C2 (Ag d 38%, O p 37% and O s 11%) | 0.0012, 0.0106, 0.0001 | 0.0010 | 0.0085 | 0.0001 | weak |
| 3.076 | V2 (Ag d 68% and O p 28%) | C3 (O p 38%, Ag d 38% and O s 11%) | 0.0037, 0.0820, 0.0003 | 0.0030 | 0.0662 | 0.0003 | allowed |
| 3.106 | V3 (Ag d 68% and O p 27%) | C2 (Ag d 38%, O p 37% and O s 11%) | 0.0017, 0.0702, 0.0007 | 0.0014 | 0.0572 | 0.0006 | allowed |
| 3.116 | V3 (Ag d 68% and O p 27%) | C3 (O p 38%, Ag d 38% and O s 11%) | 0.0002, 0.0003, 0.0000 | 0.0001 | 0.0003 | 0.0000 | forbidden |
| 3.207 | V5 (O p 70% and Ag d 27%) | C1 (Ag d 46%, O p 21%, O s 17% and Ag s 10%) | 0.0035, 0.0074, 0.0010 | 0.0030 | 0.0063 | 0.0008 | weak |
| 3.251 | V6 (O p 69% and Ag d 28%) | C1 (Ag d 46%, O p 21%, O s 17% and Ag s 10%) | 0.0337, 0.0105, 0.0031 | 0.0287 | 0.0089 | 0.0026 | weak |

The lowest transition, at Γ, goes from Ag d 64% and O p 31% to Ag d 46%, O p 21%, O s 17% and Ag s 10%. It is forbidden. The lowest allowed one at the points listed lies 0.726 eV higher, at (-0.045, 0.083, 0.25).

#### The spectrum

These are rows of VASP's imaginary part, every 0.1 eV and then every 0.5, on the 11×6×2 mesh, from just under the gap, before any shift.

```
  frequency dependent IMAGINARY DIELECTRIC FUNCTION (independent particle, no local field effects) density-density
     E(ev)      X         Y         Z
    1.900000    0.000000    0.000000    0.000000
    2.000000    0.000000    0.000001    0.000000
    2.100000    0.000006    0.000078    0.000027
    2.200000    0.000123    0.001690    0.001107
    2.300000    0.000722    0.009666    0.009637
    2.400000    0.002109    0.033476    0.028123
    2.500000    0.002622    0.057489    0.038862
    2.600000    0.002153    0.055734    0.032095
    2.700000    0.003609    0.069054    0.023925
    2.800000    0.007354    0.147238    0.026729
    2.900000    0.012052    0.228649    0.028295
    3.000000    0.018194    0.389102    0.044671
    3.100000    0.040459    0.677733    0.067859
    3.200000    0.077644    0.951463    0.063148
    3.300000    0.150511    1.500540    0.069609
    3.400000    0.194138    1.362254    0.071769
    3.500000    0.209272    1.554073    0.080383
    3.600000    0.416257    3.096885    0.119600
    3.700000    1.374991    5.154020    0.183171
    3.800000    3.976477    5.878316    0.240102
    3.900000    5.743733    5.643115    0.259857
    4.000000    6.489705    7.003483    0.373021
    4.100000    7.589700    8.372330    0.550493
    4.200000   11.473977    8.980638    0.804994
    4.300000   13.187242    9.223076    1.160594
    4.400000   11.777255    8.425450    1.898141
    4.500000   10.899755    7.422821    2.983777
    4.600000    8.652247    5.769363    4.275975
    4.700000    6.336368    5.510749    5.148076
    4.800000    4.016203    6.393919    4.768066
    4.900000    3.187688    6.475031    4.919048
    5.000000    2.745174    4.411310    4.773552
    5.100000    1.958744    2.480606    4.435914
    5.200000    2.392514    2.241915    4.744239
    5.300000    2.611758    2.311713    5.164667
    5.400000    2.373871    2.269326    6.124965
    5.500000    2.732544    2.321123    6.339278
    5.600000    2.330597    2.246447    6.255868
    5.700000    1.887804    2.512797    6.163125
    5.800000    2.229198    3.267486    6.367050
    5.900000    2.348796    2.726363    6.383534
    6.000000    1.842379    1.651505    5.995279
    6.100000    1.231517    1.245398    5.862434
    6.200000    1.154618    1.250265    5.486389
    6.300000    1.347954    1.461751    5.007738
    6.400000    1.513135    1.523096    4.510435
    6.500000    1.658973    1.449112    4.041123
    6.600000    1.399300    1.262861    3.749347
    6.700000    0.947381    1.046440    3.661398
    6.800000    0.771882    0.943427    3.448620
    6.900000    0.818396    0.807330    3.557964
    7.000000    0.748397    0.829966    3.520230
    7.100000    0.676417    0.886123    2.717699
    7.200000    0.711833    0.813232    1.889355
    7.300000    0.816318    0.721410    1.320922
    7.400000    0.829648    0.583098    1.175442
    7.500000    0.775475    0.505179    1.015239
    7.600000    0.721172    0.482763    0.888739
    7.700000    0.688088    0.546183    0.859795
    7.800000    0.747928    0.658004    0.900932
    7.900000    0.865785    0.700759    0.935363
    8.000000    0.785360    0.666542    0.953762
    8.100000    0.765766    0.687417    0.987200
    8.200000    0.873908    0.821687    0.992188
    8.300000    0.919041    0.892999    0.990515
    8.400000    0.865235    0.931572    1.056222
    8.500000    0.866028    1.014600    1.213927
    8.600000    0.896267    1.058899    1.396310
    8.700000    0.945168    1.104539    1.570978
    8.800000    0.932604    1.079758    1.731062
    8.900000    0.928503    1.041401    1.744046
    9.000000    0.993906    1.060091    1.695603
    9.100000    0.993079    1.104921    1.580046
    9.200000    1.025763    1.188125    1.656607
    9.300000    1.186302    1.250877    1.795427
    9.400000    1.252746    1.284701    1.898157
    9.500000    1.154628    1.272765    1.957980
    9.600000    1.209458    1.274579    1.978626
    9.700000    1.303861    1.239547    1.928813
    9.800000    1.342880    1.234847    1.767259
    9.900000    1.310601    1.226496    1.615905
   10.000000    1.262697    1.218444    1.613154
   10.100000    1.321869    1.250940    1.590826
   10.200000    1.348711    1.250185    1.554361
   10.300000    1.323944    1.253465    1.486828
   10.400000    1.400921    1.213866    1.421798
   10.500000    1.522378    1.266077    1.425466
   10.600000    1.528852    1.345036    1.408798
   10.700000    1.429230    1.400023    1.392619
   10.800000    1.452254    1.404419    1.440411
   10.900000    1.565351    1.419551    1.473137
   11.000000    1.578036    1.446960    1.439382
   11.100000    1.579673    1.423778    1.399955
   11.200000    1.773112    1.497444    1.388038
   11.300000    1.996691    1.608429    1.372788
   11.400000    1.956926    1.640940    1.449988
   11.500000    1.938611    1.603402    1.496817
   11.600000    2.016176    1.648411    1.530271
   11.700000    2.023029    1.692266    1.518601
   11.800000    2.127137    1.709781    1.419806
   11.900000    2.080047    1.723935    1.354060
   12.000000    2.028056    1.754625    1.365257
   12.100000    2.188245    1.747183    1.382699
   12.500000    2.356207    2.016091    1.535100
   13.000000    2.280508    2.259661    1.378981
   13.500000    1.994561    2.114414    1.462588
   14.000000    1.665677    2.163705    1.433716
   14.500000    1.838327    2.219836    1.422651
   15.000000    1.817503    2.162318    1.491895
   15.500000    2.023617    2.081404    1.584001
   16.000000    1.867782    2.082353    1.517191
   16.500000    1.716740    1.995754    1.403626
   17.000000    1.811821    1.872186    1.376173
   17.500000    1.668422    1.683469    1.209690
   18.000000    1.484163    1.573141    1.185542
   18.500000    1.360698    1.334702    1.121970
   19.000000    1.276768    1.284397    1.055575
   19.500000    1.196594    1.131923    0.961109
   20.000000    1.031029    1.059475    0.940949
   20.500000    0.999876    1.076701    0.868429
   21.000000    0.959843    1.006013    0.833013
   21.500000    0.865502    0.878622    0.780839
   22.000000    0.845129    0.865296    0.752662
   22.500000    0.784840    0.807013    0.727812
   23.000000    0.754928    0.724912    0.721537
   23.500000    0.719482    0.681912    0.724070
```

Every transition under 30 eV was moved up by the 1.010 eV that brings the gap to HSE06's, with its dipole kept, and ε₁ was found again. That takes the mean static permittivity from 3.99 to 3.59, with principal values from 3.37 to 3.79.

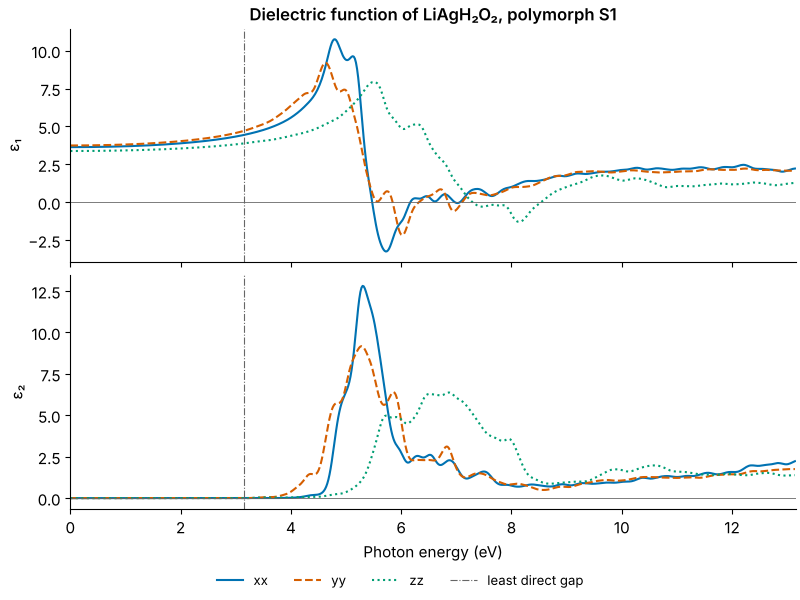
Ordering F1-81 (P1). The real (top) and imaginary (bottom) diagonal parts of the dielectric tensor from independent transitions in r²SCAN+rVV10, moved up by 1.01 eV to HSE06's gap, smoothed by 0.05 eV.

The table gives the tensor that results, in the axes above, each value as a mean over 0.02 eV. The complex index is n + ik = √ε, the absorption coefficient is α = 4πk/λ, and the reflectance face on is |(√ε − 1)/(√ε + 1)|². In the table n, k and α are those of the mean of the tensor's diagonal, and R is the mean over its three principal polarisations.

| Energy (eV) | ε₁ xx | ε₁ yy | ε₁ zz | ε₁ xy | ε₁ xz | ε₁ yz | ε₂ xx | ε₂ yy | ε₂ zz | ε₂ xy | ε₂ xz | ε₂ yz | n | k | α (1/µm) | R (%) |
| --- | --- | --- | --- | --- | --- | --- | --- | --- | --- | --- | --- | --- | --- | --- | --- | --- |
| 0.0 | 3.64 | 3.75 | 3.38 | 0.07 | -0.05 | -0.04 | 0.00 | 0.00 | 0.00 | 0.00 | 0.00 | 0.00 | 1.894 | 0.000 | 0.00 | 9.5 |
| 0.5 | 3.65 | 3.76 | 3.39 | 0.07 | -0.05 | -0.04 | 0.00 | 0.00 | 0.00 | 0.00 | 0.00 | 0.00 | 1.898 | 0.000 | 0.00 | 9.6 |
| 1.0 | 3.69 | 3.81 | 3.42 | 0.07 | -0.05 | -0.05 | 0.00 | 0.00 | 0.00 | 0.00 | 0.00 | 0.00 | 1.908 | 0.000 | 0.00 | 9.7 |
| 1.5 | 3.77 | 3.90 | 3.47 | 0.07 | -0.06 | -0.05 | 0.00 | 0.00 | 0.00 | 0.00 | 0.00 | 0.00 | 1.927 | 0.000 | 0.00 | 10.0 |
| 2.0 | 3.89 | 4.03 | 3.55 | 0.08 | -0.07 | -0.05 | 0.00 | 0.00 | 0.00 | 0.00 | 0.00 | 0.00 | 1.955 | 0.000 | 0.00 | 10.4 |
| 2.2 | 3.95 | 4.10 | 3.59 | 0.08 | -0.07 | -0.06 | 0.00 | 0.00 | 0.00 | 0.00 | 0.00 | 0.00 | 1.970 | 0.000 | 0.00 | 10.7 |
| 2.3 | 3.99 | 4.14 | 3.61 | 0.08 | -0.07 | -0.06 | 0.00 | 0.00 | 0.00 | 0.00 | 0.00 | 0.00 | 1.978 | 0.000 | 0.00 | 10.8 |
| 2.4 | 4.02 | 4.19 | 3.63 | 0.09 | -0.08 | -0.06 | 0.00 | 0.00 | 0.00 | 0.00 | 0.00 | 0.00 | 1.987 | 0.000 | 0.00 | 10.9 |
| 2.5 | 4.06 | 4.24 | 3.66 | 0.09 | -0.08 | -0.06 | 0.00 | 0.00 | 0.00 | 0.00 | 0.00 | 0.00 | 1.997 | 0.000 | 0.00 | 11.0 |
| 2.6 | 4.11 | 4.29 | 3.69 | 0.09 | -0.08 | -0.06 | 0.00 | 0.00 | 0.00 | 0.00 | 0.00 | 0.00 | 2.007 | 0.000 | 0.00 | 11.2 |
| 2.7 | 4.16 | 4.35 | 3.72 | 0.09 | -0.09 | -0.06 | 0.00 | 0.00 | 0.00 | 0.00 | 0.00 | 0.00 | 2.019 | 0.000 | 0.00 | 11.4 |
| 2.8 | 4.21 | 4.42 | 3.75 | 0.10 | -0.09 | -0.07 | 0.00 | 0.00 | 0.00 | 0.00 | 0.00 | 0.00 | 2.031 | 0.000 | 0.00 | 11.5 |
| 2.9 | 4.27 | 4.49 | 3.78 | 0.10 | -0.10 | -0.07 | 0.00 | 0.00 | 0.00 | 0.00 | 0.00 | 0.00 | 2.044 | 0.000 | 0.00 | 11.7 |
| 3.0 | 4.33 | 4.57 | 3.82 | 0.10 | -0.10 | -0.07 | 0.00 | 0.00 | 0.00 | 0.00 | 0.00 | 0.00 | 2.059 | 0.000 | 0.00 | 12.0 |
| 3.1 | 4.40 | 4.66 | 3.86 | 0.11 | -0.11 | -0.07 | 0.00 | 0.00 | 0.00 | 0.00 | 0.00 | 0.00 | 2.075 | 0.000 | 0.00 | 12.2 |
| 3.2 | 4.48 | 4.76 | 3.91 | 0.11 | -0.11 | -0.07 | 0.00 | 0.00 | 0.00 | 0.00 | 0.00 | 0.00 | 2.094 | 0.000 | 0.01 | 12.5 |
| 3.3 | 4.57 | 4.88 | 3.96 | 0.12 | -0.12 | -0.07 | 0.00 | 0.01 | 0.01 | 0.00 | 0.00 | 0.01 | 2.114 | 0.001 | 0.05 | 12.8 |
| 3.4 | 4.66 | 5.02 | 4.01 | 0.13 | -0.13 | -0.07 | 0.00 | 0.03 | 0.03 | 0.01 | 0.00 | 0.02 | 2.136 | 0.005 | 0.16 | 13.1 |
| 3.5 | 4.77 | 5.15 | 4.05 | 0.13 | -0.14 | -0.09 | 0.00 | 0.05 | 0.04 | 0.01 | 0.01 | 0.04 | 2.157 | 0.007 | 0.26 | 13.4 |
| 3.6 | 4.89 | 5.30 | 4.09 | 0.14 | -0.15 | -0.11 | 0.00 | 0.06 | 0.03 | 0.01 | 0.01 | 0.03 | 2.182 | 0.007 | 0.26 | 13.7 |
| 3.7 | 5.02 | 5.52 | 4.15 | 0.15 | -0.17 | -0.12 | 0.00 | 0.06 | 0.03 | 0.01 | 0.00 | 0.02 | 2.213 | 0.007 | 0.26 | 14.2 |
| 3.8 | 5.18 | 5.78 | 4.22 | 0.17 | -0.18 | -0.13 | 0.01 | 0.13 | 0.03 | 0.03 | 0.00 | 0.03 | 2.249 | 0.012 | 0.47 | 14.7 |
| 3.9 | 5.36 | 6.04 | 4.30 | 0.18 | -0.20 | -0.14 | 0.01 | 0.22 | 0.03 | 0.04 | 0.01 | 0.03 | 2.288 | 0.019 | 0.75 | 15.2 |
| 4.0 | 5.58 | 6.39 | 4.39 | 0.19 | -0.22 | -0.15 | 0.02 | 0.37 | 0.04 | 0.05 | 0.01 | 0.05 | 2.335 | 0.030 | 1.24 | 15.9 |
| 4.1 | 5.84 | 6.69 | 4.46 | 0.21 | -0.25 | -0.21 | 0.04 | 0.65 | 0.07 | 0.08 | 0.01 | 0.08 | 2.380 | 0.053 | 2.19 | 16.5 |
| 4.2 | 6.14 | 7.02 | 4.54 | 0.22 | -0.29 | -0.31 | 0.07 | 0.89 | 0.06 | 0.15 | 0.00 | 0.03 | 2.430 | 0.071 | 3.01 | 17.2 |
| 4.3 | 6.50 | 7.25 | 4.65 | 0.13 | -0.33 | -0.30 | 0.14 | 1.44 | 0.07 | 0.24 | -0.01 | -0.06 | 2.479 | 0.111 | 4.82 | 18.0 |
| 4.4 | 6.90 | 7.23 | 4.77 | 0.03 | -0.38 | -0.27 | 0.19 | 1.43 | 0.07 | 0.15 | -0.02 | -0.05 | 2.512 | 0.112 | 5.01 | 18.5 |
| 4.5 | 7.52 | 8.26 | 4.92 | 0.10 | -0.46 | -0.36 | 0.20 | 1.50 | 0.08 | 0.14 | -0.03 | -0.04 | 2.629 | 0.113 | 5.14 | 19.9 |
| 4.6 | 8.52 | 9.32 | 5.10 | -0.01 | -0.58 | -0.43 | 0.37 | 2.92 | 0.11 | 0.30 | -0.08 | -0.19 | 2.773 | 0.205 | 9.56 | 22.0 |
| 4.7 | 10.09 | 8.98 | 5.27 | -0.44 | -0.71 | -0.30 | 1.19 | 4.94 | 0.18 | 0.17 | -0.20 | -0.31 | 2.872 | 0.366 | 17.45 | 23.9 |
| 4.8 | 11.02 | 7.61 | 5.44 | -0.58 | -0.74 | -0.22 | 3.70 | 5.83 | 0.24 | -0.67 | -0.45 | -0.19 | 2.888 | 0.564 | 27.42 | 24.9 |
| 4.9 | 9.99 | 7.19 | 5.67 | 0.37 | -0.66 | -0.42 | 5.66 | 5.62 | 0.26 | -1.30 | -0.53 | -0.13 | 2.841 | 0.677 | 33.62 | 25.3 |
| 5.0 | 9.25 | 7.62 | 6.00 | 1.42 | -0.77 | -0.57 | 6.39 | 6.74 | 0.36 | -0.94 | -0.66 | -0.39 | 2.870 | 0.783 | 39.70 | 26.7 |
| 5.1 | 9.65 | 6.35 | 6.34 | 2.26 | -0.81 | -0.42 | 7.37 | 8.28 | 0.53 | -0.12 | -0.89 | -0.62 | 2.884 | 0.935 | 48.32 | 28.4 |
| 5.2 | 9.40 | 5.07 | 6.73 | 2.50 | -0.85 | -0.34 | 10.99 | 8.86 | 0.77 | 1.83 | -1.33 | -0.73 | 2.909 | 1.182 | 62.29 | 30.5 |
| 5.3 | 4.80 | 3.11 | 7.20 | 0.43 | -0.40 | -0.10 | 13.31 | 9.33 | 1.11 | 3.29 | -1.86 | -0.92 | 2.685 | 1.474 | 79.18 | 32.5 |
| 5.4 | 1.62 | 1.56 | 7.77 | -1.50 | 0.17 | 0.22 | 11.93 | 8.57 | 1.80 | 2.46 | -2.01 | -0.87 | 2.442 | 1.521 | 83.26 | 33.5 |
| 5.5 | -0.64 | 0.21 | 7.97 | -2.41 | 0.86 | 0.47 | 10.98 | 7.61 | 2.87 | 0.89 | -1.98 | -0.64 | 2.247 | 1.592 | 88.76 | 35.7 |
| 5.6 | -2.54 | -0.01 | 7.83 | -1.63 | 1.39 | 0.36 | 8.85 | 5.95 | 4.12 | -0.96 | -1.48 | -0.28 | 2.039 | 1.547 | 87.81 | 36.4 |
| 5.7 | -3.34 | 0.70 | 6.54 | 0.03 | 1.56 | 0.13 | 6.64 | 5.49 | 5.13 | -0.90 | -0.99 | -0.37 | 1.897 | 1.516 | 87.59 | 35.1 |
| 5.8 | -3.03 | 0.75 | 5.71 | 0.42 | 1.54 | 0.16 | 4.24 | 6.20 | 4.82 | 0.09 | -0.48 | -0.53 | 1.782 | 1.426 | 83.81 | 35.8 |
| 5.9 | -1.75 | -0.96 | 5.39 | -0.07 | 1.24 | 0.37 | 3.17 | 6.55 | 4.92 | 0.73 | -0.27 | -0.62 | 1.711 | 1.426 | 85.27 | 35.2 |
| 6.0 | -1.36 | -2.40 | 4.81 | -0.85 | 1.26 | 0.55 | 2.84 | 4.67 | 4.80 | 0.58 | -0.38 | -0.46 | 1.494 | 1.373 | 83.51 | 34.9 |
| 6.1 | -0.56 | -1.74 | 4.89 | -1.05 | 1.49 | 0.58 | 2.00 | 2.63 | 4.41 | -0.13 | -0.06 | -0.34 | 1.414 | 1.066 | 65.88 | 32.4 |
| 6.2 | 0.30 | -0.47 | 5.11 | -0.71 | 1.30 | 0.64 | 2.35 | 2.23 | 4.72 | -0.72 | 0.32 | -0.19 | 1.606 | 0.965 | 60.63 | 27.1 |
| 6.3 | 0.22 | -0.05 | 5.19 | -0.04 | 1.09 | 0.56 | 2.62 | 2.32 | 5.12 | -0.85 | 0.40 | -0.01 | 1.672 | 1.004 | 64.12 | 23.6 |
| 6.4 | 0.31 | 0.24 | 4.89 | 0.43 | 0.91 | 0.42 | 2.37 | 2.28 | 6.04 | -0.49 | 0.52 | 0.04 | 1.704 | 1.045 | 67.77 | 21.9 |
| 6.5 | 0.46 | 0.42 | 3.89 | 0.51 | 0.74 | 0.30 | 2.69 | 2.33 | 6.33 | -0.03 | 0.41 | -0.04 | 1.686 | 1.121 | 73.83 | 22.2 |
| 6.6 | -0.07 | 0.56 | 3.36 | 0.33 | 0.88 | 0.40 | 2.42 | 2.23 | 6.26 | 0.34 | 0.42 | -0.12 | 1.603 | 1.135 | 75.89 | 22.9 |
| 6.7 | 0.32 | 0.93 | 2.88 | 0.02 | 0.84 | 0.42 | 1.89 | 2.44 | 6.17 | 0.45 | 0.64 | -0.04 | 1.603 | 1.092 | 74.18 | 20.0 |
| 6.8 | 0.61 | 0.64 | 2.59 | -0.23 | 0.69 | 0.45 | 2.18 | 3.22 | 6.29 | 0.47 | 0.81 | -0.10 | 1.641 | 1.189 | 81.91 | 21.7 |
| 6.9 | 0.26 | -0.60 | 1.82 | -0.60 | 0.37 | 0.60 | 2.35 | 2.85 | 6.42 | 0.24 | 0.87 | 0.04 | 1.483 | 1.306 | 91.33 | 26.5 |
| 7.0 | -0.12 | -0.54 | 1.27 | -0.45 | 0.24 | 0.52 | 1.93 | 1.72 | 6.03 | -0.17 | 0.67 | 0.19 | 1.311 | 1.229 | 87.22 | 27.8 |
| 7.1 | 0.08 | -0.03 | 0.86 | -0.30 | 0.23 | 0.48 | 1.29 | 1.27 | 5.89 | -0.11 | 0.66 | 0.27 | 1.253 | 1.125 | 80.96 | 23.4 |
| 7.2 | 0.60 | 0.48 | 0.32 | -0.38 | 0.16 | 0.39 | 1.14 | 1.24 | 5.52 | -0.21 | 0.62 | 0.36 | 1.253 | 1.050 | 76.64 | 18.2 |
| 7.3 | 0.86 | 0.65 | -0.03 | -0.24 | 0.13 | 0.28 | 1.33 | 1.45 | 5.09 | -0.36 | 0.63 | 0.41 | 1.257 | 1.043 | 77.17 | 16.7 |
| 7.4 | 0.90 | 0.59 | -0.25 | -0.12 | 0.05 | 0.14 | 1.49 | 1.52 | 4.58 | -0.37 | 0.62 | 0.42 | 1.220 | 1.038 | 77.83 | 16.8 |
| 7.5 | 0.73 | 0.50 | -0.31 | -0.01 | -0.04 | 0.02 | 1.65 | 1.46 | 4.09 | -0.39 | 0.60 | 0.32 | 1.167 | 1.027 | 78.10 | 17.1 |
| 7.6 | 0.40 | 0.44 | -0.18 | 0.15 | -0.12 | 0.05 | 1.45 | 1.28 | 3.76 | -0.34 | 0.51 | 0.22 | 1.095 | 0.989 | 76.20 | 16.9 |
| 7.7 | 0.43 | 0.53 | -0.17 | 0.21 | -0.10 | 0.06 | 0.99 | 1.07 | 3.66 | -0.18 | 0.44 | 0.22 | 1.046 | 0.911 | 71.10 | 15.0 |
| 7.8 | 0.75 | 0.64 | -0.24 | 0.13 | -0.10 | 0.06 | 0.78 | 0.96 | 3.45 | -0.08 | 0.44 | 0.21 | 1.038 | 0.832 | 65.78 | 12.7 |
| 7.9 | 0.95 | 0.79 | -0.14 | 0.08 | -0.15 | 0.06 | 0.82 | 0.81 | 3.51 | -0.10 | 0.47 | 0.25 | 1.078 | 0.795 | 63.65 | 11.5 |
| 8.0 | 1.00 | 0.98 | -0.82 | 0.10 | -0.29 | -0.02 | 0.76 | 0.83 | 3.60 | -0.11 | 0.44 | 0.29 | 1.039 | 0.832 | 67.48 | 13.0 |
| 8.1 | 1.17 | 1.02 | -1.33 | 0.09 | -0.35 | -0.10 | 0.68 | 0.89 | 2.81 | -0.10 | 0.29 | 0.22 | 0.941 | 0.774 | 63.55 | 14.5 |
| 8.2 | 1.34 | 1.00 | -1.26 | 0.10 | -0.32 | -0.12 | 0.71 | 0.82 | 1.97 | -0.13 | 0.17 | 0.16 | 0.889 | 0.655 | 54.48 | 15.1 |
| 8.3 | 1.42 | 1.04 | -0.80 | 0.18 | -0.25 | -0.13 | 0.81 | 0.74 | 1.37 | -0.14 | 0.09 | 0.11 | 0.914 | 0.531 | 44.68 | 13.8 |
| 8.4 | 1.39 | 1.11 | -0.36 | 0.23 | -0.20 | -0.12 | 0.83 | 0.60 | 1.19 | -0.05 | 0.08 | 0.05 | 0.960 | 0.454 | 38.69 | 10.5 |
| 8.5 | 1.42 | 1.29 | -0.11 | 0.17 | -0.19 | -0.08 | 0.77 | 0.50 | 1.03 | 0.01 | 0.07 | 0.02 | 1.007 | 0.382 | 32.88 | 8.4 |
| 8.6 | 1.49 | 1.47 | 0.21 | 0.14 | -0.16 | -0.07 | 0.73 | 0.48 | 0.89 | -0.01 | 0.03 | -0.01 | 1.077 | 0.325 | 28.37 | 5.8 |
| 8.7 | 1.60 | 1.65 | 0.49 | 0.17 | -0.15 | -0.01 | 0.69 | 0.54 | 0.86 | -0.01 | 0.02 | -0.04 | 1.156 | 0.302 | 26.61 | 4.4 |
| 8.8 | 1.74 | 1.73 | 0.73 | 0.15 | -0.11 | 0.02 | 0.73 | 0.65 | 0.89 | 0.05 | -0.02 | -0.02 | 1.222 | 0.309 | 27.60 | 4.0 |
| 8.9 | 1.75 | 1.75 | 0.87 | 0.11 | -0.05 | 0.05 | 0.86 | 0.70 | 0.93 | 0.03 | 0.00 | 0.00 | 1.252 | 0.333 | 30.00 | 4.0 |
| 9.0 | 1.70 | 1.78 | 1.02 | 0.13 | -0.05 | 0.05 | 0.80 | 0.67 | 0.95 | -0.01 | 0.02 | 0.03 | 1.264 | 0.318 | 28.99 | 3.8 |
| 9.1 | 1.84 | 1.93 | 1.14 | 0.18 | -0.05 | 0.05 | 0.76 | 0.68 | 0.98 | 0.00 | 0.02 | 0.06 | 1.316 | 0.306 | 28.24 | 4.0 |
| 9.2 | 1.92 | 2.01 | 1.24 | 0.20 | -0.02 | 0.02 | 0.86 | 0.81 | 1.00 | 0.04 | 0.01 | 0.10 | 1.354 | 0.329 | 30.70 | 4.4 |
| 9.3 | 1.87 | 2.01 | 1.37 | 0.20 | -0.01 | -0.06 | 0.92 | 0.88 | 0.99 | 0.06 | 0.04 | 0.09 | 1.366 | 0.342 | 32.21 | 4.6 |
| 9.4 | 1.87 | 2.04 | 1.56 | 0.23 | -0.01 | -0.09 | 0.87 | 0.93 | 1.04 | 0.11 | 0.04 | 0.01 | 1.392 | 0.339 | 32.30 | 4.7 |
| 9.5 | 1.94 | 2.06 | 1.71 | 0.19 | 0.00 | -0.04 | 0.86 | 1.01 | 1.20 | 0.18 | 0.04 | -0.06 | 1.426 | 0.359 | 34.57 | 5.2 |
| 9.6 | 2.00 | 2.03 | 1.77 | 0.14 | 0.01 | 0.01 | 0.89 | 1.06 | 1.38 | 0.20 | 0.04 | -0.05 | 1.442 | 0.385 | 37.50 | 5.7 |
| 9.7 | 2.02 | 2.00 | 1.77 | 0.10 | 0.04 | 0.02 | 0.94 | 1.10 | 1.55 | 0.21 | 0.07 | -0.03 | 1.450 | 0.413 | 40.58 | 6.2 |
| 9.8 | 2.02 | 1.96 | 1.66 | 0.04 | -0.01 | 0.01 | 0.93 | 1.08 | 1.72 | 0.19 | 0.13 | -0.04 | 1.438 | 0.434 | 43.07 | 6.5 |
| 9.9 | 2.09 | 1.99 | 1.52 | 0.04 | -0.06 | 0.05 | 0.93 | 1.04 | 1.75 | 0.12 | 0.09 | -0.07 | 1.434 | 0.432 | 43.36 | 6.6 |
| 10.0 | 2.14 | 2.04 | 1.42 | 0.11 | -0.05 | 0.10 | 0.99 | 1.06 | 1.70 | 0.10 | 0.06 | -0.05 | 1.435 | 0.436 | 44.21 | 6.7 |
| 10.1 | 2.15 | 2.09 | 1.45 | 0.17 | -0.02 | 0.13 | 0.99 | 1.10 | 1.59 | 0.20 | 0.04 | -0.01 | 1.441 | 0.425 | 43.56 | 6.5 |
| 10.2 | 2.25 | 2.12 | 1.58 | 0.09 | -0.02 | 0.11 | 1.02 | 1.18 | 1.64 | 0.30 | 0.06 | 0.04 | 1.473 | 0.434 | 44.91 | 6.9 |
| 10.3 | 2.29 | 2.09 | 1.58 | -0.02 | -0.03 | 0.09 | 1.17 | 1.24 | 1.78 | 0.28 | 0.05 | 0.05 | 1.486 | 0.470 | 49.12 | 7.5 |
| 10.4 | 2.17 | 2.04 | 1.51 | -0.05 | 0.00 | 0.09 | 1.25 | 1.28 | 1.88 | 0.23 | 0.03 | 0.04 | 1.469 | 0.502 | 52.87 | 7.8 |
| 10.5 | 2.16 | 2.00 | 1.40 | -0.06 | 0.02 | 0.13 | 1.16 | 1.27 | 1.96 | 0.21 | 0.06 | 0.07 | 1.451 | 0.504 | 53.60 | 7.8 |
| 10.6 | 2.25 | 1.98 | 1.25 | -0.07 | 0.03 | 0.11 | 1.20 | 1.28 | 1.98 | 0.19 | 0.11 | 0.15 | 1.447 | 0.515 | 55.28 | 8.1 |
| 10.7 | 2.24 | 1.96 | 1.09 | -0.07 | -0.03 | 0.02 | 1.30 | 1.25 | 1.94 | 0.18 | 0.17 | 0.18 | 1.428 | 0.523 | 56.74 | 8.2 |
| 10.8 | 2.18 | 1.98 | 0.98 | -0.08 | -0.12 | -0.03 | 1.34 | 1.24 | 1.79 | 0.19 | 0.11 | 0.16 | 1.408 | 0.517 | 56.57 | 8.1 |
| 10.9 | 2.13 | 1.98 | 1.02 | -0.13 | -0.10 | -0.10 | 1.31 | 1.23 | 1.62 | 0.19 | 0.04 | 0.12 | 1.398 | 0.497 | 54.88 | 7.6 |
| 11.0 | 2.17 | 2.02 | 1.09 | -0.15 | -0.05 | -0.10 | 1.26 | 1.21 | 1.61 | 0.15 | 0.04 | 0.04 | 1.410 | 0.482 | 53.79 | 7.4 |
| 11.1 | 2.23 | 2.04 | 1.07 | -0.17 | -0.05 | -0.08 | 1.31 | 1.25 | 1.60 | 0.13 | 0.06 | 0.01 | 1.421 | 0.487 | 54.78 | 7.6 |
| 11.2 | 2.20 | 2.04 | 1.06 | -0.19 | -0.08 | -0.07 | 1.35 | 1.25 | 1.56 | 0.07 | 0.07 | -0.02 | 1.416 | 0.489 | 55.56 | 7.6 |
| 11.3 | 2.24 | 2.04 | 1.05 | -0.16 | -0.10 | -0.03 | 1.32 | 1.26 | 1.50 | 0.05 | 0.03 | -0.03 | 1.416 | 0.479 | 54.87 | 7.4 |
| 11.4 | 2.32 | 2.07 | 1.09 | -0.16 | -0.09 | -0.02 | 1.39 | 1.22 | 1.43 | 0.05 | 0.01 | -0.02 | 1.431 | 0.470 | 54.34 | 7.3 |
| 11.5 | 2.30 | 2.16 | 1.14 | -0.17 | -0.07 | -0.03 | 1.52 | 1.26 | 1.42 | 0.01 | -0.03 | -0.04 | 1.449 | 0.483 | 56.26 | 7.5 |
| 11.6 | 2.18 | 2.18 | 1.16 | -0.15 | -0.03 | -0.01 | 1.54 | 1.34 | 1.41 | -0.02 | -0.02 | -0.06 | 1.443 | 0.495 | 58.22 | 7.5 |
| 11.7 | 2.18 | 2.16 | 1.20 | -0.12 | -0.03 | 0.03 | 1.43 | 1.39 | 1.39 | -0.05 | 0.00 | -0.06 | 1.444 | 0.486 | 57.64 | 7.4 |
| 11.8 | 2.31 | 2.13 | 1.25 | -0.10 | -0.03 | 0.05 | 1.44 | 1.41 | 1.43 | -0.06 | 0.00 | -0.04 | 1.460 | 0.489 | 58.48 | 7.6 |
| 11.9 | 2.34 | 2.15 | 1.21 | -0.07 | -0.03 | 0.04 | 1.56 | 1.42 | 1.48 | -0.08 | 0.00 | -0.02 | 1.468 | 0.506 | 61.02 | 7.9 |
| 12.0 | 2.29 | 2.13 | 1.17 | -0.02 | -0.03 | 0.02 | 1.58 | 1.45 | 1.44 | -0.06 | 0.00 | -0.04 | 1.458 | 0.511 | 62.19 | 7.9 |
| 12.1 | 2.38 | 2.15 | 1.20 | -0.04 | -0.04 | 0.05 | 1.57 | 1.42 | 1.40 | -0.02 | -0.02 | -0.06 | 1.469 | 0.498 | 61.10 | 7.8 |
| 12.2 | 2.50 | 2.23 | 1.21 | -0.06 | -0.01 | 0.08 | 1.74 | 1.48 | 1.39 | -0.07 | -0.02 | -0.05 | 1.498 | 0.514 | 63.53 | 8.3 |
| 12.3 | 2.39 | 2.22 | 1.27 | 0.03 | -0.01 | 0.11 | 1.98 | 1.59 | 1.37 | -0.10 | -0.01 | -0.02 | 1.503 | 0.548 | 68.33 | 8.6 |
| 12.4 | 2.20 | 2.14 | 1.32 | 0.06 | 0.00 | 0.10 | 1.97 | 1.65 | 1.45 | 0.00 | -0.04 | 0.03 | 1.486 | 0.568 | 71.35 | 8.7 |
| 12.5 | 2.21 | 2.11 | 1.27 | 0.02 | 0.04 | 0.06 | 1.94 | 1.60 | 1.49 | 0.02 | -0.02 | 0.05 | 1.479 | 0.567 | 71.87 | 8.7 |
| 12.6 | 2.19 | 2.15 | 1.24 | 0.00 | 0.03 | 0.02 | 2.01 | 1.64 | 1.52 | 0.02 | 0.01 | 0.01 | 1.482 | 0.582 | 74.34 | 9.0 |
| 12.7 | 2.15 | 2.12 | 1.16 | -0.01 | 0.02 | 0.04 | 2.02 | 1.69 | 1.52 | 0.00 | -0.01 | -0.03 | 1.470 | 0.593 | 76.33 | 9.2 |
| 12.8 | 2.13 | 2.10 | 1.11 | 0.00 | 0.07 | 0.07 | 2.12 | 1.71 | 1.43 | -0.02 | 0.00 | -0.02 | 1.463 | 0.600 | 77.81 | 9.2 |
| 12.9 | 1.99 | 2.09 | 1.17 | 0.02 | 0.07 | 0.08 | 2.09 | 1.73 | 1.36 | -0.01 | 0.05 | -0.02 | 1.450 | 0.595 | 77.82 | 8.9 |
| 13.0 | 2.09 | 2.07 | 1.23 | 0.03 | 0.04 | 0.10 | 2.02 | 1.76 | 1.36 | 0.02 | 0.07 | -0.02 | 1.462 | 0.585 | 77.09 | 8.8 |
| 13.1 | 2.22 | 2.07 | 1.27 | 0.00 | 0.03 | 0.12 | 2.16 | 1.75 | 1.38 | 0.02 | 0.07 | -0.01 | 1.485 | 0.594 | 78.84 | 9.1 |
| 13.5 | 1.37 | 2.09 | 1.16 | 0.08 | -0.05 | 0.07 | 2.40 | 2.01 | 1.54 | 0.04 | 0.09 | 0.10 | 1.423 | 0.696 | 95.22 | 10.7 |
| 14.0 | 1.08 | 1.85 | 1.05 | 0.10 | -0.02 | 0.06 | 2.30 | 2.26 | 1.39 | 0.09 | 0.00 | 0.03 | 1.362 | 0.727 | 103.16 | 11.0 |
| 14.5 | 1.12 | 1.53 | 1.16 | 0.01 | -0.05 | 0.10 | 2.00 | 2.12 | 1.46 | 0.14 | 0.06 | 0.16 | 1.327 | 0.701 | 102.97 | 10.1 |
| 15.0 | 1.02 | 1.33 | 1.11 | 0.00 | -0.04 | 0.03 | 1.68 | 2.18 | 1.43 | 0.13 | 0.04 | 0.12 | 1.277 | 0.690 | 104.85 | 9.7 |
| 15.5 | 1.12 | 1.20 | 1.05 | -0.12 | -0.07 | -0.03 | 1.84 | 2.22 | 1.42 | 0.18 | 0.00 | 0.15 | 1.279 | 0.715 | 112.30 | 10.3 |
| 16.0 | 1.09 | 0.94 | 1.06 | -0.19 | -0.07 | -0.03 | 1.83 | 2.17 | 1.49 | 0.08 | -0.01 | 0.17 | 1.251 | 0.732 | 118.63 | 10.7 |
| 16.5 | 0.88 | 0.76 | 0.90 | -0.13 | -0.02 | -0.08 | 2.03 | 2.08 | 1.58 | -0.06 | -0.08 | 0.12 | 1.209 | 0.785 | 131.21 | 12.0 |
| 17.0 | 0.71 | 0.81 | 0.78 | -0.11 | 0.03 | -0.09 | 1.87 | 2.07 | 1.51 | -0.03 | -0.06 | 0.10 | 1.170 | 0.777 | 133.91 | 11.9 |
| 17.5 | 0.68 | 0.56 | 0.69 | -0.09 | 0.08 | -0.10 | 1.72 | 2.00 | 1.40 | -0.05 | 0.05 | 0.06 | 1.111 | 0.768 | 136.22 | 11.9 |
| 18.0 | 0.73 | 0.43 | 0.64 | -0.11 | 0.05 | -0.18 | 1.81 | 1.88 | 1.38 | -0.09 | 0.08 | 0.04 | 1.094 | 0.771 | 140.75 | 12.2 |
| 18.5 | 0.34 | 0.24 | 0.59 | 0.04 | -0.05 | -0.13 | 1.68 | 1.69 | 1.21 | -0.08 | 0.06 | -0.05 | 0.991 | 0.771 | 144.62 | 13.0 |
| 19.0 | 0.29 | 0.21 | 0.57 | 0.06 | -0.03 | -0.11 | 1.49 | 1.58 | 1.18 | -0.07 | 0.04 | -0.04 | 0.953 | 0.743 | 143.05 | 12.7 |
| 19.5 | 0.23 | 0.18 | 0.54 | 0.05 | -0.05 | -0.08 | 1.36 | 1.34 | 1.12 | 0.05 | 0.02 | -0.06 | 0.903 | 0.706 | 139.46 | 12.5 |
| 20.0 | 0.28 | 0.25 | 0.53 | 0.00 | -0.07 | -0.06 | 1.28 | 1.28 | 1.05 | 0.03 | -0.03 | -0.07 | 0.897 | 0.672 | 136.21 | 11.5 |
| 20.5 | 0.24 | 0.20 | 0.51 | -0.02 | -0.02 | -0.05 | 1.20 | 1.14 | 0.96 | 0.00 | -0.01 | -0.09 | 0.855 | 0.643 | 133.67 | 11.3 |
| 21.0 | 0.29 | 0.27 | 0.54 | -0.03 | 0.00 | 0.00 | 1.03 | 1.06 | 0.94 | 0.02 | -0.01 | -0.12 | 0.849 | 0.596 | 126.78 | 10.0 |
| 21.5 | 0.31 | 0.29 | 0.55 | -0.01 | -0.03 | 0.04 | 1.00 | 1.08 | 0.87 | -0.02 | 0.01 | -0.08 | 0.848 | 0.579 | 126.14 | 9.6 |
| 22.0 | 0.29 | 0.25 | 0.48 | -0.03 | -0.06 | 0.04 | 0.96 | 1.01 | 0.84 | 0.02 | 0.00 | -0.03 | 0.818 | 0.572 | 127.47 | 10.0 |
| 22.5 | 0.32 | 0.25 | 0.56 | -0.04 | -0.03 | 0.05 | 0.87 | 0.88 | 0.78 | -0.03 | -0.04 | -0.01 | 0.806 | 0.522 | 119.07 | 9.0 |
| 23.0 | 0.37 | 0.29 | 0.56 | -0.02 | -0.01 | 0.01 | 0.84 | 0.86 | 0.75 | -0.03 | -0.05 | 0.01 | 0.812 | 0.505 | 117.64 | 8.3 |
| 23.5 | 0.36 | 0.30 | 0.61 | 0.00 | 0.01 | 0.02 | 0.79 | 0.81 | 0.72 | -0.01 | -0.04 | 0.00 | 0.808 | 0.479 | 114.01 | 7.9 |
| 24.0 | 0.36 | 0.30 | 0.61 | -0.01 | 0.01 | 0.02 | 0.76 | 0.73 | 0.72 | 0.01 | -0.01 | 0.01 | 0.798 | 0.460 | 111.99 | 7.7 |
| 24.5 | 0.40 | 0.31 | 0.60 | 0.01 | 0.02 | -0.01 | 0.72 | 0.68 | 0.72 | -0.01 | -0.02 | 0.00 | 0.797 | 0.445 | 110.49 | 7.3 |
| 25.0 | 0.40 | 0.36 | 0.61 | -0.03 | 0.02 | 0.00 | 0.68 | 0.62 | 0.71 | 0.00 | 0.00 | 0.00 | 0.796 | 0.420 | 106.47 | 6.7 |

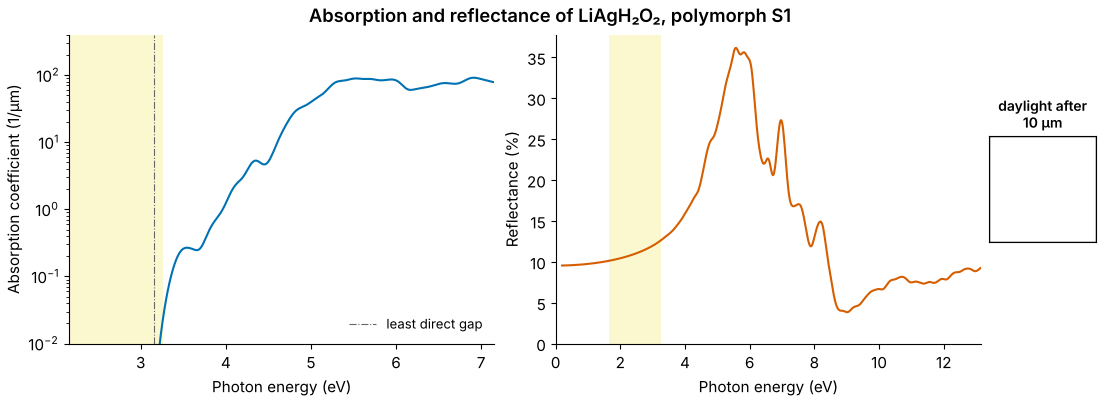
Ordering F1-81 (P1). The absorption coefficient of the mean permittivity (left), and the reflectance face on as a mean over polarisations, smoothed by 0.05 eV (middle), moved up by 1.01 eV to HSE06's gap. Yellow marks the visible range. The square is the colour of daylight after 10 µm of the crystal, with no loss to reflection.

Daylight that has passed 10 µm of the crystal has the CIELAB coordinates L* 100, a* 0, b* 0, which is colourless. With no shift it has L* 89, a* 9, b* 89, which is yellow. Daylight and the eye are the CIE's standards, D65 and the observer of 1931. Excitons, which are left out, absorb below the gap, and so could colour it.

These are the most prominent peaks of the mean ε₂ between bands below 13 eV, after smoothing by 0.1 eV. The shares are those of the transitions within 0.25 eV of each, by the shells on which they start and end.

| Energy (eV) | ε₂ | Largest shares |
| --- | --- | --- |
| 5.36 | 7.43 | Ag d → O p 20%, Ag d → Ag p 16% and Ag d → Ag d 15% |

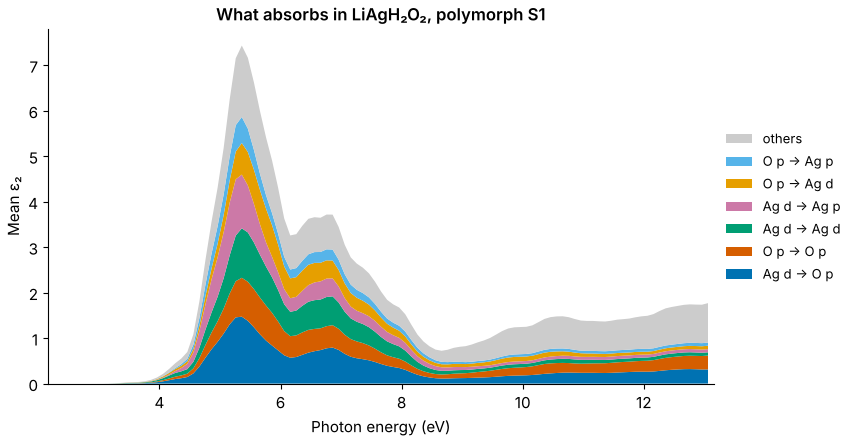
Ordering F1-81 (P1). The mean ε₂, moved up by 1.01 eV to HSE06's gap, smoothed by 0.1 eV and split by the shells on which its transitions start and end. The shares are those at the coarser mesh's points, by the states' weights in the atoms' spheres.

#### Energy loss and films

A fast electron loses energy in proportion to −Im(1/ε), which peaks at a plasmon, where ε₁ passes through zero. A peak at which ε₁ stays far from zero comes from transitions between bands, and the main plasmon can lie above the range shown. Local fields, which are left out, move such peaks, and transitions above 30 eV count here only by their static part. The curve is highest near the end of its range, and isn't reliable there, since local fields can damp such a rise strongly and the calculated bands are running out.

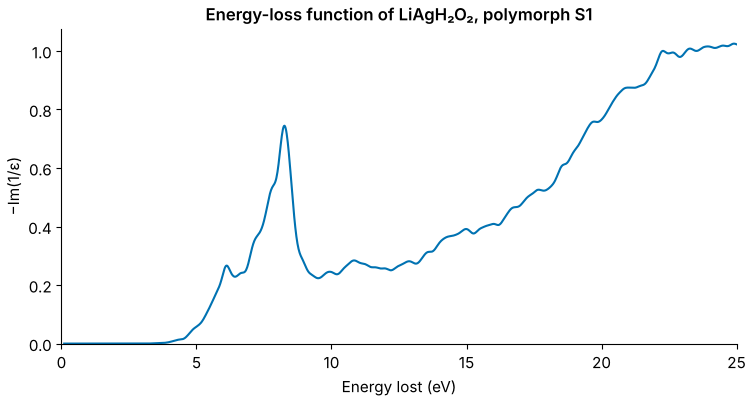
Ordering F1-81 (P1). The loss function of the mean permittivity, as fast electrons would see it at small angles, moved up by 1.01 eV to HSE06's gap, smoothed by 0.1 eV.

| Peak (eV) | −Im(1/ε) | ε₁ there | ε₂ there |
| --- | --- | --- | --- |
| 8.26 | 0.74 | 0.47 | 1.03 |

A free-standing film of thickness d passes the share |(1 − r²) e^(iδ) / (1 − r² e^(2iδ))|² of the light, with r = (√ε − 1)/(√ε + 1) and δ = 2π √ε d/λ. The table gives it in %, for the mean permittivity.

| Wavelength (nm) | 50 nm | 200 nm | 1000 nm |
| --- | --- | --- | --- |
| 193 | 2.9 | 0.0 | 0.0 |
| 248 | 8.1 | 0.0 | 0.0 |
| 355 | 60.5 | 57.1 | 65.7 |
| 405 | 61.4 | 98.8 | 80.0 |
| 486 | 65.7 | 68.9 | 79.2 |
| 589 | 71.7 | 71.7 | 71.4 |
| 656 | 75.1 | 86.3 | 98.1 |
| 1064 | 87.8 | 77.6 | 69.4 |
| 1550 | 93.7 | 67.8 | 68.3 |
| 2500 | 97.4 | 76.2 | 68.1 |

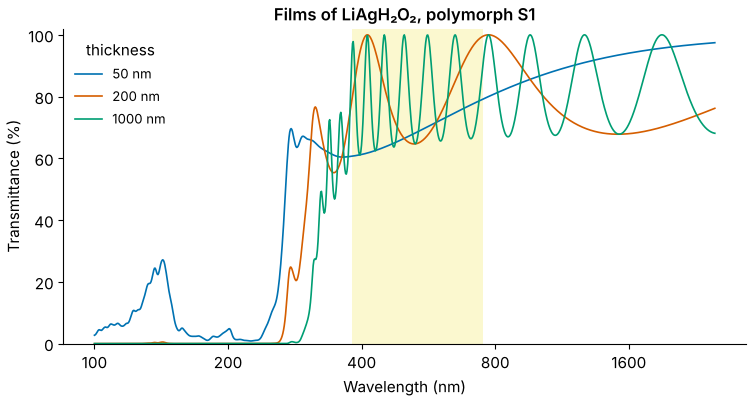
Ordering F1-81 (P1). The transmittance of free-standing films of fine grains, with their interference fringes, moved up by 1.01 eV to HSE06's gap. Yellow marks the visible range.

#### Refractive index

Under the gap the principal indices are the roots of the tensor's eigenvalues, and the birefringence is the greatest less the least. The lattice's part, which lowers the index in the infrared, is left out.

| Wavelength (nm) | Least | Middle | Greatest | Mean | Birefringence |
| --- | --- | --- | --- | --- | --- |
| 486 | 1.912 | 2.014 | 2.077 | 2.001 | 0.166 |
| 589 | 1.885 | 1.972 | 2.028 | 1.962 | 0.144 |
| 656 | 1.874 | 1.956 | 2.010 | 1.947 | 0.136 |
| 1064 | 1.850 | 1.919 | 1.969 | 1.913 | 0.119 |
| 1550 | 1.842 | 1.909 | 1.956 | 1.902 | 0.114 |
| 2500 | 1.838 | 1.903 | 1.950 | 1.897 | 0.112 |
| 5000 | 1.836 | 1.900 | 1.947 | 1.894 | 0.111 |

The Abbe number is (n₅₈₉ − 1)/(n₄₈₆ − n₆₅₆) = 0.9617/0.05396 = 18. Infrared phonons and excitons, which are missing, would both lower it.

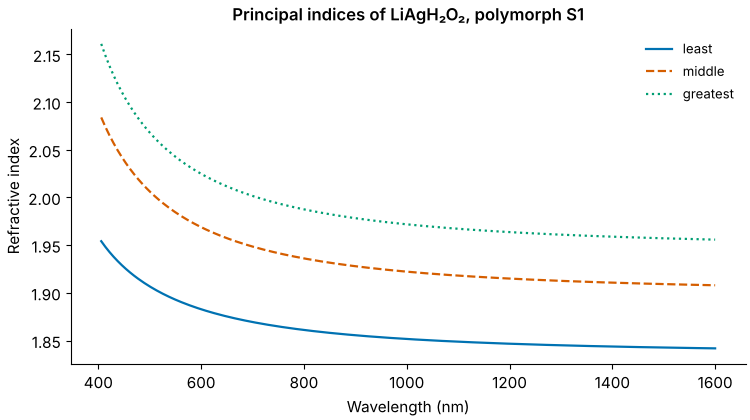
Ordering F1-81 (P1). The three principal refractive indices where the crystal doesn't absorb by direct transitions, moved up by 1.01 eV to HSE06's gap. The lattice's part is left out.

Up to 2.37 eV the mean permittivity fits Sellmeier's form n² = 1.9887 + 1.5992 λ²/(λ² − 0.04912), with λ in µm, and misses by 4.9e-05 as a root mean square. From it come the group index, n − λ dn/dλ, and the dispersion of the group velocity, λ³/(2πc²) d²n/dλ². The lattice's part, which turns the dispersion negative in the infrared, is left out.

| Wavelength (nm) | Index | Group index | Dispersion (fs²/mm) |
| --- | --- | --- | --- |
| 589 | 1.963 | 2.119 | 585 |
| 656 | 1.948 | 2.067 | 479 |
| 1064 | 1.913 | 1.953 | 236 |
| 1550 | 1.903 | 1.921 | 151 |
| 2500 | 1.898 | 1.904 | 90 |

#### Excitons

The gap is indirect, so this is the exciton between the two band edges, and not the one that light makes directly. The band structure's run gave the edges' curvatures along x, y and z, as inverse masses in units of the free electron's: 1.512, 0.714, 0.252 for holes and 0.861, 0.745, 2.982 for electrons. Their means are 0.826 and 1.529, so the reduced mass is μ = 1/(0.826 + 1.529) = 0.425. With the electronic permittivity ε = 3.59, the hydrogen model binds an exciton by 13.606 eV × μ/ε² = 449 meV, at a radius of 0.529 Å × ε/μ = 4.5 Å. That radius is under 8 Å, the least at which the model is trusted here, so the number only says that the exciton is tightly bound.

#### As a solar absorber

A film of thickness d with a mirror behind it absorbs the share 1 − exp(−2αd) of each energy in the standard spectrum AM1.5G (ASTM G173, 1000 W/m²), which gives its short-circuit current J. Its dark current is taken as the emission of a perfect absorber with its gap of 2.8654 eV, without spin–orbit coupling, at 300 K: J₀ = 2πq (kT)³ (x² + 2x + 2) exp(−x)/(h³c²) = 2.50e-42 mA/cm², with q the electron's charge and x the gap over kT. So a weak edge lowers the current, and isn't allowed to raise the open-circuit voltage, V = kT ln(J/J₀ + 1)/q. The efficiency is the greatest power on the diode's curve, J × V × the fill factor, over the sunlight's. All the sunlight above the gap would give 2.6 mA/cm² and 6.2%, which is Shockley and Queisser's limit. Defects, reflection and transport are left out.

| Thickness (nm) | J (mA/cm²) | Share of the light above the gap (%) | V (V) | Fill factor | Efficiency (%) |
| --- | --- | --- | --- | --- | --- |
| 50 | 0.02 | 1 | 2.378 | 0.941 | 0.0 |
| 100 | 0.04 | 2 | 2.395 | 0.941 | 0.1 |
| 200 | 0.08 | 3 | 2.412 | 0.941 | 0.2 |
| 500 | 0.19 | 7 | 2.433 | 0.942 | 0.4 |
| 1000 | 0.32 | 12 | 2.447 | 0.942 | 0.7 |
| 2000 | 0.50 | 19 | 2.458 | 0.942 | 1.2 |
| 5000 | 0.74 | 28 | 2.469 | 0.942 | 1.7 |

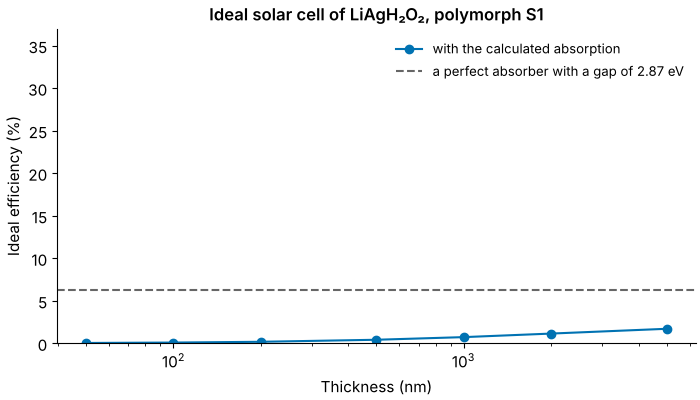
Ordering F1-81 (P1). An ideal solar cell's efficiency against the film's thickness, with two passes of the light and a perfect absorber's dark current.

#### Error bars

Each value was found again from the coarser mesh's spectrum, and with the gap raised by its own error bar. Its error bar is the root of the sum of the two changes' squares. That covers the sampling of the Brillouin zone alone. The last column has each value with r²SCAN+rVV10's own gap, and so shows how much it hangs on the functional. Neither covers excitons, local fields or the lattice's motion.

|  | Finer mesh | Coarser mesh | Gap raised by its error bar | ± | With no shift |
| --- | --- | --- | --- | --- | --- |
| Mean electronic permittivity after the shift | 3.588 | 3.591 | 3.586 | 0.004 | 3.985 |
| Least principal permittivity | 3.370 | 3.382 | 3.368 | 0.013 | 3.685 |
| Greatest principal permittivity | 3.787 | 3.787 | 3.785 | 0.002 | 4.249 |
| Mean index at 589 nm | 1.9617 | 1.9629 | 1.9610 | 0.0014 | – |
| Birefringence at 589 nm without local fields | 0.1435 | 0.1394 | 0.1433 | 0.0042 | – |
| Abbe number | 17.8 | 17.8 | 17.9 | 0.1 | – |
| Energy at which absorption first reaches 1 per µm (eV) | 3.964 | 3.986 | 3.968 | 0.023 | 3.004 |
| Absorption 0.5 eV above the least direct gap (1/µm) | 0.25 | 0.42 | 0.25 | 0.17 | 0.17 |
| Absorption 1 eV above the least direct gap (1/µm) | 2.63 | 3.72 | 2.63 | 1.09 | 1.96 |
| Ideal solar efficiency of a 500 nm film (%) | 0.43 | 0.45 | 0.42 | 0.03 | 4.30 |
| Ideal solar efficiency of a 2 µm film (%) | 1.15 | 1.17 | 1.14 | 0.02 | 8.08 |
| Solar limit of a perfect absorber with the same gap (%) | 6.22 | 6.22 | 6.17 | 0.06 | 25.97 |
| Reflectance at 589 nm (%) | 10.54 | 10.56 | 10.53 | 0.02 | 12.93 |

The error bar of HSE06's gaps is the 0.0049 eV between its two meshes, and covers the mesh alone.

### Means over the orderings

The weights are scaled to add to one: 0.543 and 0.457. The spread is the weighted standard deviation, and the error bar is the weighted mean of the orderings' own.

|  | F1-4 (P-1) | F1-81 (P1) | Weighted mean | Spread |
| --- | --- | --- | --- | --- |
| Gap in r²SCAN+rVV10 (eV) | 1.86 | 1.85 | 1.86 | 0.00 |
| Least direct gap in r²SCAN+rVV10 (eV) | 2.11 | 2.15 | 2.13 | 0.02 |
| Gap in HSE06 (eV) | 2.87 | 2.87 | 2.87 ± 0.01 | 0.00 |
| Least direct gap after the shift (eV) | 3.12 | 3.16 | 3.14 ± 0.01 | 0.02 |
| Change of the gap by spin–orbit coupling (eV) | -0.01 | -0.01 | -0.01 | 0.00 |
| Gap in HSE06 with r²SCAN's spin–orbit change (eV) | 2.86 | 2.86 | 2.86 ± 0.01 | 0.00 |
| Mean electronic permittivity after the shift | 3.61 | 3.59 | 3.60 ± 0.01 | 0.01 |
| Most that the missing bands could add to it, by the sum rule | 0.58 | 0.58 | 0.58 | 0.00 |
| Least principal permittivity | 3.38 | 3.37 | 3.38 ± 0.01 | 0.01 |
| Greatest principal permittivity | 3.81 | 3.79 | 3.80 ± 0.01 | 0.01 |
| Mean permittivity with no shift | 4.00 | 3.99 | 4.00 | 0.01 |
| Mean index at 589 nm | 1.966 | 1.962 | 1.964 ± 0.001 | 0.002 |
| Birefringence at 589 nm without local fields | 0.147 | 0.144 | 0.146 ± 0.004 | 0.002 |
| Abbe number | 18 | 18 | 18 ± 1 | 0 |
| Energy at which absorption first reaches 1 per µm (eV) | 4.01 | 3.96 | 3.99 ± 0.02 | 0.03 |
| Absorption 0.5 eV above the least direct gap (1/µm) | 0.2 | 0.2 | 0.2 ± 0.2 | 0.0 |
| Absorption 1 eV above the least direct gap (1/µm) | 2.2 | 2.6 | 2.4 ± 0.9 | 0.2 |
| Exciton's radius in the hydrogen model (Å) | 4.8 | 4.5 | 4.7 | 0.2 |
| Ideal solar efficiency of a 500 nm film (%) | 0.4 | 0.4 | 0.4 ± 0.1 | 0.0 |
| Ideal solar efficiency of a 2 µm film (%) | 1.2 | 1.2 | 1.2 ± 0.1 | 0.0 |
| Solar limit of a perfect absorber with the same gap (%) | 6.1 | 6.2 | 6.2 ± 0.1 | 0.0 |
| Reflectance at 589 nm (%) | 10.6 | 10.5 | 10.6 ± 0.1 | 0.0 |

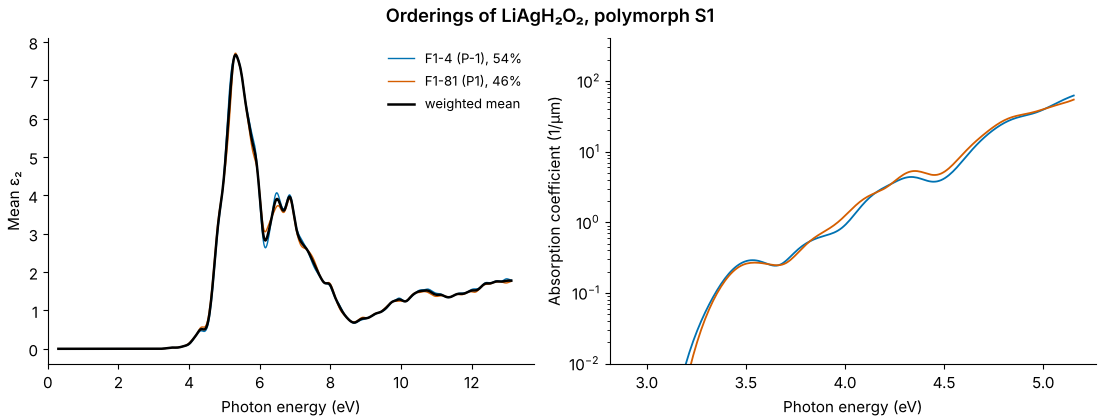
The mean ε₂ of each ordering, with the weight that it stands for at 300 K, and their weighted mean, smoothed by 0.05 eV (left), and each one's absorption near its edge (right). Any shift is each ordering's own.

### Limits

The least gap is 0.25 eV under the least direct one, and absorption between the two, which needs a phonon, is left out.

The shift rests on HSE06. Another hybrid can give another gap, which the error bars don't cover.

The exciton's radius is too small for the hydrogen model, so its binding is only a rough size.

Local fields differ between the axes, so they can change the birefringence by far more than its error bar here. A self-consistent response to a field includes them, and this spectrum doesn't.

Gaussians at a few k-points give the absorption just above the edge as separate bumps, and what they spill under the least direct gap is cut from ε₂ but kept in ε₁. So the onset and any thin film's efficiency are rough.

```

mean index at 589 nm: 2.004, not 1.966 (2% more)
local fields are still left out, and the other values, tables and pictures keep the first bands
wall time: 554 s on 16 CPU cores (AMD EPYC)
```

Further known sources of error: the limited number of empty bands.

## Carrier masses

The bands are VASP's, in r²SCAN, with a Hubbard U where the polymorph has one.

### Carrier masses of LiAgH2O2 (S1)

The values are means over the orderings F1-4 (54%), F1-81 (46%) and S1 (0%), by the shares that they stand for at 300 K. Each is treated as a perfect crystal, so the scattering by disorder among them is left out. The share of F1-4 includes that of F1-1, which relaxed to nearly the same energy, volume and gap.

### Ordering F1-4

#### The bands

The cell, in Å, is the one relaxed in r²SCAN+rVV10, with 36 atoms. Tensors below are in its Cartesian frame, directions in square brackets are the nearest short multiples of its vectors, within 8°, and k-points are fractions of its reciprocal vectors.

```
    3.1219    -0.0016     0.0007
    0.6925     5.4532     0.0003
    0.5242     0.2887    20.2163
```

The density was found in r²SCAN without spin–orbit coupling, in VASP, with plane waves to 500 eV on an 8×5×2 mesh. rVV10, which serves the forces, is left out.

VASP printed these iterations, with the energy, its change and the residuals:

```
       N       E                     dE             d eps       ncg     rms          rms(c)
DAV:   1    -0.295142258813E+03   -0.29514E+03   -0.38284E+00 16140   0.135E+01    0.283E+00
DAV:   2    -0.295071323375E+03    0.70935E-01   -0.28908E-01 19430   0.546E+00    0.156E+00
DAV:   3    -0.295066879380E+03    0.44440E-02   -0.75794E-02 19630   0.164E+00    0.673E-01
DAV:   4    -0.295065512953E+03    0.13664E-02   -0.20892E-02 20110   0.136E+00    0.288E-01
DAV:   5    -0.295064235075E+03    0.12779E-02   -0.28049E-03 18730   0.658E-01    0.603E-02
DAV:   6    -0.295064418213E+03   -0.18314E-03   -0.65142E-04 15920   0.139E-01    0.431E-02
DAV:   7    -0.295064407750E+03    0.10462E-04   -0.22208E-05  8550   0.735E-02    0.119E-02
DAV:   8    -0.295064409682E+03   -0.19313E-05   -0.17878E-05  7980   0.288E-02
   1 F= -.29506441E+03 E0= -.29506441E+03  d E =-.949852E-12
```

Transport needs the bands' slopes within a few kT of each edge, which a uniform mesh smooths over where a valley is narrow. So the levels were found on a 14×8×2 mesh, and its spacing was then halved, up to three times, wherever a band bends sharply near an edge. That gave 553 distinct k-points, 116 of them on the uniform mesh. 6 valence and 5 conduction bands come within 1.2 eV of the edges, and BoltzTraP2 fitted each by a Fourier series that reaches 161 Å in real space. The density, the levels and the fit took 1518 s on 60 CPUs (Intel Xeon).

These are the levels in eV that VASP returned at the 160 k-points that come nearest to either edge, with the nearest first. V1 is the highest valence level and C1 the lowest conduction level.

| k | V3 | V2 | V1 | C1 | C2 | C3 |
| --- | --- | --- | --- | --- | --- | --- |
| (0.5, 0.5, 0) | 1.8326 | 1.9050 | 2.0961 | 5.2161 | 5.3836 | 5.4328 |
| (0, 0, 0) | 1.6940 | 1.7077 | 1.8435 | 3.9950 | 4.8091 | 4.8133 |
| (0, 0.031, 0) | 1.6605 | 1.7130 | 1.8289 | 3.9986 | 4.8103 | 4.8140 |
| (0.018, 0, 0) | 1.6935 | 1.7074 | 1.8429 | 3.9991 | 4.8045 | 4.8229 |
| (0.464, 0.438, 0) | 1.8337 | 1.8968 | 2.0897 | 5.1919 | 5.3022 | 5.4120 |
| (0.018, 0.031, 0) | 1.6677 | 1.7184 | 1.8344 | 4.0018 | 4.8067 | 4.8212 |
| (0.018, −0.031, 0) | 1.6529 | 1.7068 | 1.8223 | 4.0038 | 4.8048 | 4.8261 |
| (0.5, 0.5, 0.25) | 1.8024 | 1.9490 | 2.0824 | 5.2167 | 5.3795 | 5.4363 |
| (0.464, 0.375, 0) | 1.8426 | 1.8896 | 2.0820 | 5.2255 | 5.2856 | 5.4129 |
| (0, 0.062, 0) | 1.5952 | 1.6949 | 1.7856 | 4.0094 | 4.8100 | 4.8207 |
| (0.018, 0.062, 0) | 1.6088 | 1.7070 | 1.7971 | 4.0115 | 4.8102 | 4.8224 |
| (0.036, 0, 0) | 1.6920 | 1.7066 | 1.8411 | 4.0116 | 4.8033 | 4.8389 |
| (0.464, 0.438, 0.25) | 1.8046 | 1.9357 | 2.0793 | 5.1880 | 5.3082 | 5.4102 |
| (0.5, 0.438, 0) | 1.8224 | 1.8894 | 2.0792 | 5.2438 | 5.3880 | 5.4469 |
| (0, 0, 0.125) | 1.6813 | 1.7238 | 1.8402 | 4.0122 | 4.6650 | 4.9460 |
| (0.036, 0.031, 0) | 1.6741 | 1.7230 | 1.8388 | 4.0131 | 4.8045 | 4.8367 |
| (0.018, 0, −0.125) | 1.6802 | 1.7241 | 1.8394 | 4.0141 | 4.6774 | 4.9403 |
| (0, 0.031, 0.125) | 1.6469 | 1.7365 | 1.8190 | 4.0155 | 4.6685 | 4.9440 |
| (0.018, −0.062, 0) | 1.5818 | 1.6825 | 1.7737 | 4.0155 | 4.8063 | 4.8325 |
| (0, 0.031, −0.125) | 1.6771 | 1.6933 | 1.8321 | 4.0161 | 4.6651 | 4.9477 |
| (0.018, 0.031, −0.125) | 1.6840 | 1.6990 | 1.8375 | 4.0169 | 4.6766 | 4.9416 |
| (0.036, −0.031, 0) | 1.6451 | 1.6999 | 1.8150 | 4.0171 | 4.8044 | 4.8429 |
| (0.018, −0.031, −0.125) | 1.6393 | 1.7304 | 1.8124 | 4.0185 | 4.6817 | 4.9391 |
| (0.018, 0, 0.125) | 1.6815 | 1.7227 | 1.8398 | 4.0186 | 4.6583 | 4.9559 |
| (0.464, 0.438, −0.25) | 1.7936 | 1.9542 | 2.0713 | 5.1831 | 5.3211 | 5.4019 |
| (0.464, 0.375, 0.25) | 1.8077 | 1.9342 | 2.0709 | 5.2132 | 5.3040 | 5.4071 |
| (0.429, 0.375, 0) | 1.8253 | 1.8852 | 2.0703 | 5.1428 | 5.1935 | 5.3260 |
| (0.018, 0.031, 0.125) | 1.6540 | 1.7419 | 1.8247 | 4.0209 | 4.6610 | 4.9534 |
| (0.036, 0.062, 0) | 1.6223 | 1.7182 | 1.8079 | 4.0218 | 4.8080 | 4.8364 |
| (0.018, −0.031, 0.125) | 1.6696 | 1.6870 | 1.8257 | 4.0235 | 4.6594 | 4.9581 |
| (0.036, 0, −0.125) | 1.6785 | 1.7235 | 1.8375 | 4.0241 | 4.6952 | 4.9390 |
| (0.429, 0.312, 0) | 1.8386 | 1.8882 | 2.0661 | 5.1767 | 5.1991 | 5.3214 |
| (0.5, 0.438, −0.25) | 1.7911 | 1.9341 | 2.0655 | 5.2423 | 5.3912 | 5.4452 |
| (0.036, 0.031, −0.125) | 1.6900 | 1.7042 | 1.8417 | 4.0259 | 4.6935 | 4.9396 |
| (0, 0.062, 0.125) | 1.5857 | 1.7204 | 1.7697 | 4.0261 | 4.6754 | 4.9420 |
| (0.429, 0.375, 0.25) | 1.8056 | 1.9100 | 2.0649 | 5.1286 | 5.2138 | 5.3201 |
| (0.5, 0.438, 0.25) | 1.7899 | 1.9360 | 2.0648 | 5.2451 | 5.3822 | 5.4515 |
| (0.018, 0.062, −0.125) | 1.6253 | 1.6814 | 1.8064 | 4.0268 | 4.6795 | 4.9428 |
| (0, 0.062, −0.125) | 1.6119 | 1.6692 | 1.7950 | 4.0270 | 4.6691 | 4.9492 |
| (0, 0.094, 0) | 1.5059 | 1.6488 | 1.7157 | 4.0271 | 4.8085 | 4.8328 |
| (0.018, 0.094, 0) | 1.5256 | 1.6671 | 1.7327 | 4.0282 | 4.8105 | 4.8311 |
| (0.464, 0.375, −0.25) | 1.7970 | 1.9535 | 2.0624 | 5.2078 | 5.3171 | 5.3991 |
| (0.464, 0.5, 0) | 1.7971 | 1.8713 | 2.0623 | 5.2047 | 5.3566 | 5.4438 |
| (0.036, −0.031, −0.125) | 1.6316 | 1.7235 | 1.8050 | 4.0295 | 4.7001 | 4.9387 |
| (0.036, −0.062, 0) | 1.5691 | 1.6700 | 1.7617 | 4.0297 | 4.8071 | 4.8496 |
| (0.018, −0.062, −0.125) | 1.5722 | 1.7081 | 1.7578 | 4.0299 | 4.6890 | 4.9383 |
| (0.5, 0.5, 0.5) | 1.7835 | 1.9892 | 2.0609 | 5.2172 | 5.3758 | 5.4393 |
| (0.429, 0.312, 0.25) | 1.8176 | 1.9140 | 2.0609 | 5.1597 | 5.2207 | 5.3170 |
| (0.018, 0.062, 0.125) | 1.5994 | 1.7322 | 1.7813 | 4.0304 | 4.6671 | 4.9506 |
| (0.054, 0, 0) | 1.6897 | 1.7052 | 1.8382 | 4.0319 | 4.8067 | 4.8592 |
| (0.054, 0.031, 0) | 1.6795 | 1.7267 | 1.8419 | 4.0324 | 4.8070 | 4.8562 |
| (0.036, 0, 0.125) | 1.6809 | 1.7207 | 1.8382 | 4.0332 | 4.6575 | 4.9698 |
| (0.018, −0.094, 0) | 1.4875 | 1.6310 | 1.6992 | 4.0340 | 4.8074 | 4.8435 |
| (0.036, 0.031, 0.125) | 1.6604 | 1.7461 | 1.8293 | 4.0344 | 4.6592 | 4.9669 |
| (0.036, 0.062, −0.125) | 1.6387 | 1.6931 | 1.8171 | 4.0347 | 4.6953 | 4.9405 |
| (0.018, −0.062, 0.125) | 1.5986 | 1.6567 | 1.7830 | 4.0353 | 4.6644 | 4.9599 |
| (0.036, 0.094, 0) | 1.5459 | 1.6853 | 1.7497 | 4.0374 | 4.8113 | 4.8404 |
| (0.054, −0.031, 0) | 1.6376 | 1.6927 | 1.8071 | 4.0384 | 4.8088 | 4.8638 |
| (0.464, 0.5, 0.25) | 1.7724 | 1.9059 | 2.0522 | 5.2042 | 5.3559 | 5.4451 |
| (0.036, −0.031, 0.125) | 1.6615 | 1.6803 | 1.8184 | 4.0389 | 4.6597 | 4.9724 |
| (0.464, 0.438, 0.5) | 1.7780 | 1.9884 | 2.0519 | 5.1799 | 5.3273 | 5.3992 |
| (0.054, 0.062, 0) | 1.6352 | 1.7288 | 1.8177 | 4.0399 | 4.8097 | 4.8551 |
| (0.036, −0.062, −0.125) | 1.5594 | 1.6955 | 1.7459 | 4.0418 | 4.7079 | 4.9393 |
| (0.036, 0.062, 0.125) | 1.6130 | 1.7433 | 1.7924 | 4.0427 | 4.6645 | 4.9636 |
| (0, 0.094, 0.125) | 1.5005 | 1.6753 | 1.6949 | 4.0434 | 4.6849 | 4.9412 |
| (0.464, 0.5, −0.25) | 1.7620 | 1.9231 | 2.0452 | 5.2008 | 5.3666 | 5.4378 |
| (0.429, 0.375, −0.25) | 1.7782 | 1.9555 | 2.0451 | 5.1223 | 5.2298 | 5.3101 |
| (0.464, 0.312, 0) | 1.8236 | 1.8531 | 2.0448 | 5.2918 | 5.3095 | 5.4467 |
| (0.018, 0.094, 0.125) | 1.5205 | 1.6934 | 1.7118 | 4.0467 | 4.6763 | 4.9485 |
| (0.018, −0.094, −0.125) | 1.4819 | 1.6575 | 1.6785 | 4.0481 | 4.6990 | 4.9389 |
| (0.5, 0.438, 0.5) | 1.7712 | 1.9771 | 2.0422 | 5.2435 | 5.3851 | 5.4502 |
| (0.036, −0.094, 0) | 1.4710 | 1.6139 | 1.6837 | 4.0489 | 4.8103 | 4.8600 |
| (0.393, 0.312, 0.25) | 1.8077 | 1.8763 | 2.0413 | 5.1020 | 5.1213 | 5.2020 |
| (0.429, 0.312, −0.25) | 1.7907 | 1.9603 | 2.0401 | 5.1501 | 5.2436 | 5.3035 |
| (0, 0.125, 0) | 1.3962 | 1.5766 | 1.6221 | 4.0511 | 4.8071 | 4.8490 |
| (0.393, 0.312, 0) | 1.8041 | 1.8811 | 2.0396 | 5.0945 | 5.1346 | 5.1960 |
| (0.036, −0.062, 0.125) | 1.5858 | 1.6442 | 1.7709 | 4.0516 | 4.6657 | 4.9746 |
| (0.054, −0.062, 0) | 1.5576 | 1.6577 | 1.7499 | 4.0517 | 4.8128 | 4.8709 |
| (0.464, 0.375, 0.5) | 1.7800 | 1.9928 | 2.0387 | 5.2001 | 5.3354 | 5.3888 |
| (0.429, 0.438, 0) | 1.7767 | 1.8464 | 2.0368 | 5.1391 | 5.2328 | 5.3628 |
| (0.054, 0.094, 0) | 1.5662 | 1.7031 | 1.7662 | 4.0543 | 4.8135 | 4.8567 |
| (0.054, 0, 0.125) | 1.6793 | 1.7184 | 1.8354 | 4.0555 | 4.6623 | 4.9871 |
| (0.054, 0.031, 0.125) | 1.6660 | 1.7497 | 1.8327 | 4.0557 | 4.6629 | 4.9838 |
| (0.393, 0.25, 0.25) | 1.8223 | 1.8809 | 2.0344 | 5.1297 | 5.1481 | 5.1983 |
| (0.464, 0.312, 0.25) | 1.7822 | 1.9048 | 2.0333 | 5.2667 | 5.3433 | 5.4383 |
| (0.036, 0.094, 0.125) | 1.5410 | 1.7112 | 1.7290 | 4.0579 | 4.6729 | 4.9605 |
| (0.5, 0.375, 0) | 1.7926 | 1.8452 | 2.0328 | 5.3212 | 5.4108 | 5.4883 |
| (0.393, 0.25, 0) | 1.8177 | 1.8873 | 2.0324 | 5.1210 | 5.1691 | 5.1859 |
| (0.429, 0.375, 0.5) | 1.7692 | 1.9766 | 2.0320 | 5.1141 | 5.2494 | 5.2987 |
| (0.429, 0.25, 0) | 1.8222 | 1.8618 | 2.0317 | 5.2222 | 5.2500 | 5.3415 |
| (0.036, 0.125, 0) | 1.4478 | 1.6252 | 1.6665 | 4.0594 | 4.8121 | 4.8508 |
| (0.071, 0, 0) | 1.6868 | 1.7033 | 1.8346 | 4.0597 | 4.8145 | 4.8828 |
| (0.429, 0.438, 0.25) | 1.7571 | 1.8715 | 2.0308 | 5.1306 | 5.2463 | 5.3581 |
| (0.036, −0.094, −0.125) | 1.4651 | 1.6404 | 1.6633 | 4.0608 | 4.7181 | 4.9415 |
| (0.054, −0.031, 0.125) | 1.6535 | 1.6734 | 1.8105 | 4.0622 | 4.6655 | 4.9902 |
| (0, 0, 0.25) | 1.6680 | 1.7473 | 1.8306 | 4.0628 | 4.5175 | 5.0563 |
| (0.054, 0.062, 0.125) | 1.6260 | 1.7534 | 1.8025 | 4.0629 | 4.6673 | 4.9800 |
| (0.464, 0.5, 0.5) | 1.7480 | 1.9543 | 2.0278 | 5.2003 | 5.3656 | 5.4393 |
| (0.429, 0.25, 0.25) | 1.7988 | 1.8901 | 2.0261 | 5.2163 | 5.2562 | 5.3414 |
| (0.429, 0.312, 0.5) | 1.7818 | 1.9827 | 2.0256 | 5.1432 | 5.2623 | 5.2916 |
| (0.071, 0.062, 0) | 1.6473 | 1.7385 | 1.8262 | 4.0655 | 4.8155 | 4.8772 |
| (0.464, 0.312, −0.25) | 1.7730 | 1.9223 | 2.0250 | 5.2617 | 5.3556 | 5.4306 |
| (0.036, 0, −0.25) | 1.6657 | 1.7469 | 1.8277 | 4.0702 | 4.5488 | 5.0524 |
| (0.5, 0.375, −0.25) | 1.7578 | 1.8939 | 2.0185 | 5.3147 | 5.4245 | 5.4811 |
| (0.5, 0.375, 0.25) | 1.7552 | 1.8974 | 2.0176 | 5.3208 | 5.4092 | 5.4905 |
| (0.036, −0.125, 0) | 1.3542 | 1.5338 | 1.5844 | 4.0741 | 4.8134 | 4.8745 |
| (0.054, −0.062, 0.125) | 1.5744 | 1.6321 | 1.7591 | 4.0754 | 4.6725 | 4.9931 |
| (0, 0.062, 0.25) | 1.5840 | 1.7420 | 1.7506 | 4.0758 | 4.5297 | 5.0462 |
| (0.054, 0.094, 0.125) | 1.5616 | 1.7286 | 1.7459 | 4.0768 | 4.6750 | 4.9763 |
| (0.429, 0.438, −0.25) | 1.7322 | 1.9118 | 2.0140 | 5.1266 | 5.2577 | 5.3503 |
| (0, 0.062, −0.25) | 1.6319 | 1.6473 | 1.7975 | 4.0776 | 4.5242 | 5.0529 |
| (0.393, 0.312, 0.5) | 1.7641 | 1.9469 | 2.0117 | 5.0870 | 5.1452 | 5.1928 |
| (0.036, 0.062, −0.25) | 1.6586 | 1.6716 | 1.8195 | 4.0809 | 4.5514 | 5.0489 |
| (0.071, −0.062, 0) | 1.5477 | 1.6459 | 1.7388 | 4.0809 | 4.8228 | 4.8955 |
| (0.357, 0.25, 0.25) | 1.8118 | 1.8402 | 2.0100 | 5.0315 | 5.0689 | 5.1194 |
| (0.393, 0.312, −0.25) | 1.7628 | 1.9517 | 2.0080 | 5.0840 | 5.1594 | 5.1816 |
| (0.393, 0.375, 0.25) | 1.7535 | 1.8358 | 2.0075 | 5.0813 | 5.1398 | 5.2327 |
| (0.393, 0.375, 0) | 1.7540 | 1.8352 | 2.0073 | 5.0832 | 5.1392 | 5.2311 |
| (0.429, 0.25, −0.25) | 1.7748 | 1.9321 | 2.0071 | 5.2028 | 5.2876 | 5.3232 |
| (0.393, 0.25, 0.5) | 1.7813 | 1.9474 | 2.0067 | 5.1295 | 5.1470 | 5.1993 |
| (0.036, −0.062, −0.25) | 1.5576 | 1.7170 | 1.7271 | 4.0871 | 4.5639 | 5.0462 |
| (0.036, 0, 0.25) | 1.6674 | 1.7441 | 1.8289 | 4.0877 | 4.5115 | 5.0754 |
| (0.464, −0.438, 0) | 1.7407 | 1.8185 | 2.0022 | 5.2709 | 5.4378 | 5.5006 |
| (0.393, 0.25, −0.25) | 1.7795 | 1.9542 | 2.0015 | 5.1207 | 5.1665 | 5.1884 |
| (0.429, 0.438, 0.5) | 1.7224 | 1.9331 | 2.0015 | 5.1201 | 5.2717 | 5.3431 |
| (0.357, 0.25, 0) | 1.7809 | 1.8793 | 2.0006 | 5.0410 | 5.0536 | 5.1250 |
| (0.464, 0.312, 0.5) | 1.7547 | 1.9683 | 1.9954 | 5.2512 | 5.3865 | 5.4105 |
| (0.036, 0.062, 0.25) | 1.6112 | 1.7647 | 1.7734 | 4.0963 | 4.5200 | 5.0644 |
| (0.393, 0.188, 0) | 1.8028 | 1.8640 | 1.9944 | 5.1619 | 5.1943 | 5.2262 |
| (0.071, 0.125, 0) | 1.5033 | 1.6750 | 1.7126 | 4.0981 | 4.8227 | 4.8810 |
| (0.357, 0.188, 0.25) | 1.8226 | 1.8406 | 1.9929 | 5.0443 | 5.0660 | 5.1673 |
| (0.464, −0.438, 0.25) | 1.7199 | 1.8501 | 1.9922 | 5.2713 | 5.4345 | 5.5034 |
| (0.5, 0.375, 0.5) | 1.7361 | 1.9424 | 1.9912 | 5.3144 | 5.4222 | 5.4839 |
| (0.429, 0.25, 0.5) | 1.7655 | 1.9567 | 1.9908 | 5.2002 | 5.2916 | 5.3219 |
| (0.357, 0.25, 0.5) | 1.7639 | 1.9060 | 1.9897 | 5.0205 | 5.0955 | 5.1035 |
| (0.464, 0.25, 0) | 1.7839 | 1.7977 | 1.9883 | 5.3631 | 5.3820 | 5.5055 |
| (0.464, −0.438, −0.25) | 1.7109 | 1.8663 | 1.9856 | 5.2694 | 5.4419 | 5.4978 |
| (0.036, −0.062, 0.25) | 1.6053 | 1.6232 | 1.7734 | 4.1059 | 4.5224 | 5.0730 |
| (0.357, 0.312, 0.25) | 1.7598 | 1.8042 | 1.9849 | 5.0319 | 5.0820 | 5.1033 |
| (0.357, 0.188, 0) | 1.7912 | 1.8810 | 1.9832 | 5.0319 | 5.0810 | 5.1647 |
| (0.071, 0, −0.25) | 1.6615 | 1.7425 | 1.8212 | 4.1087 | 4.6021 | 5.0614 |
| (0.429, 0.188, 0) | 1.7859 | 1.8177 | 1.9776 | 5.2809 | 5.3232 | 5.3783 |
| (0.393, 0.375, 0.5) | 1.7098 | 1.9065 | 1.9774 | 5.0691 | 5.1651 | 5.2193 |
| (0.393, 0.375, −0.25) | 1.7101 | 1.9063 | 1.9774 | 5.0705 | 5.1658 | 5.2171 |
| (0.357, 0.312, 0) | 1.7339 | 1.8367 | 1.9772 | 5.0361 | 5.0718 | 5.1091 |
| (0.357, 0.188, 0.5) | 1.7796 | 1.8977 | 1.9770 | 5.0200 | 5.1065 | 5.1510 |
| (0.464, 0.25, 0.25) | 1.7360 | 1.8566 | 1.9762 | 5.3421 | 5.4103 | 5.4986 |
| (0.071, 0.062, −0.25) | 1.6819 | 1.6938 | 1.8373 | 4.1150 | 4.6006 | 5.0566 |
| (0, 0.125, 0.25) | 1.4041 | 1.5652 | 1.6277 | 4.1153 | 4.5577 | 5.0304 |
| (0, 0.188, 0) | 1.1311 | 1.3666 | 1.3805 | 4.1158 | 4.8069 | 4.8902 |
| (0.036, 0.125, −0.25) | 1.4801 | 1.5631 | 1.6984 | 4.1175 | 4.5720 | 5.0378 |
| (0, 0.125, −0.25) | 1.4308 | 1.5130 | 1.6535 | 4.1178 | 4.5498 | 5.0419 |
| (0.321, 0.188, 0.25) | 1.8039 | 1.8170 | 1.9705 | 4.9322 | 4.9538 | 5.1512 |
| (0.036, 0.188, 0) | 1.2009 | 1.4339 | 1.4394 | 4.1209 | 4.8110 | 4.8864 |
| (0.464, −0.438, 0.5) | 1.6991 | 1.8963 | 1.9686 | 5.2699 | 5.4383 | 5.5009 |
| (0.5, 0.312, 0) | 1.7475 | 1.7812 | 1.9679 | 5.4316 | 5.4627 | 5.5574 |
| (0.393, 0.188, −0.25) | 1.7687 | 1.9234 | 1.9674 | 5.1678 | 5.1822 | 5.2322 |
| (0.429, 0.5, 0) | 1.6958 | 1.7747 | 1.9652 | 5.1784 | 5.3170 | 5.4357 |
| (0.071, −0.125, 0) | 1.3267 | 1.5001 | 1.5566 | 4.1265 | 4.8358 | 4.9183 |
| (0.357, 0.25, −0.25) | 1.7519 | 1.9432 | 1.9638 | 5.0239 | 5.0784 | 5.1172 |

BoltzTraP2 returned 2.0961 eV for the valence band's top and 3.9950 eV for the conduction band's bottom. Their difference is a gap of 1.899 eV, against 1.863 eV in the run that relaxed the cell, which had rVV10 and other settings. A semilocal gap is too narrow, and a hybrid functional widens it by mixing in exact exchange. In separate runs in our DFT code, the dielectric-dependent hybrid of r²SCAN made this state's gap 1.975 eV wider than r²SCAN did, so for transport the two sides were moved that much further apart. That matters only for carriers that heat excites across it, and leaves the masses as they are.

A series can swing between its points, so 40 further k-points beside the edges were calculated and kept out of the fit:

| k | V1 calculated | V1 fitted | C1 calculated | C1 fitted |
| --- | --- | --- | --- | --- |
| (−0.005, −0.005, 0.014) | 1.8434 | 1.8433 | 3.9955 | 3.9955 |
| (−0.004, 0.014, −0.079) | 1.8405 | 1.8402 | 4.0032 | 4.0028 |
| (0.014, −0.035, −0.048) | 1.8158 | 1.8169 | 4.0047 | 4.0046 |
| (0.025, 0.028, −0.205) | 1.8386 | 1.8400 | 4.0456 | 4.0436 |
| (−0.005, 0.12, 0.014) | 1.6315 | 1.6318 | 4.0479 | 4.0477 |
| (−0.004, 0.139, −0.079) | 1.5823 | 1.5795 | 4.0721 | 4.0753 |
| (0.014, 0.09, −0.048) | 1.7451 | 1.7461 | 4.0267 | 4.0276 |
| (0.025, 0.153, −0.205) | 1.5893 | 1.5862 | 4.1189 | 4.1182 |
| (0.066, −0.005, 0.014) | 1.8317 | 1.8318 | 4.0530 | 4.0525 |
| (0.068, 0.014, −0.079) | 1.8427 | 1.8436 | 4.0538 | 4.0580 |
| (0.085, −0.035, −0.048) | 1.7826 | 1.7804 | 4.0934 | 4.0957 |
| (0.097, 0.028, −0.205) | 1.8443 | 1.8476 | 4.1336 | 4.1320 |
| (0.066, 0.12, 0.014) | 1.7176 | 1.7182 | 4.0881 | 4.0875 |
| (0.068, 0.139, −0.079) | 1.6824 | 1.6770 | 4.1056 | 4.1084 |
| (0.085, 0.09, −0.048) | 1.8058 | 1.8054 | 4.0986 | 4.1004 |
| (0.097, 0.153, −0.205) | 1.7050 | 1.7018 | 4.1880 | 4.1863 |
| (0.066, −0.13, 0.014) | 1.5433 | 1.5431 | 4.1235 | 4.1234 |
| (0.068, −0.111, −0.079) | 1.5934 | 1.5967 | 4.1087 | 4.1099 |
| (0.085, −0.16, −0.048) | 1.4112 | 1.4191 | 4.1868 | 4.1846 |
| (0.097, −0.097, −0.205) | 1.6077 | 1.6134 | 4.1797 | 4.1767 |
| (0.423, 0.245, 0.014) | 2.0309 | 2.0313 | 5.2110 | 5.2110 |
| (0.425, 0.264, −0.079) | 2.0380 | 2.0366 | 5.1912 | 5.1941 |
| (0.442, 0.215, −0.048) | 1.9867 | 1.9855 | 5.3032 | 5.3043 |
| (0.454, 0.278, −0.205) | 2.0160 | 2.0143 | 5.2627 | 5.2649 |
| (0.423, 0.37, 0.014) | 2.0664 | 2.0666 | 5.1353 | 5.1347 |
| (0.425, 0.389, −0.079) | 2.0559 | 2.0545 | 5.1275 | 5.1282 |
| (0.442, 0.34, −0.048) | 2.0732 | 2.0727 | 5.1900 | 5.1924 |
| (0.454, 0.403, −0.205) | 2.0720 | 2.0717 | 5.1714 | 5.1718 |
| (0.495, 0.37, 0.014) | 2.0390 | 2.0390 | 5.3164 | 5.3167 |
| (0.496, 0.389, −0.079) | 2.0512 | 2.0515 | 5.2899 | 5.2898 |
| (−0.486, 0.34, −0.048) | 1.9560 | 1.9563 | 5.4219 | 5.4205 |
| (−0.475, 0.403, −0.205) | 1.9875 | 1.9882 | 5.3197 | 5.3204 |
| (0.495, 0.495, 0.014) | 2.0958 | 2.0959 | 5.2156 | 5.2156 |
| (0.496, −0.486, −0.079) | 2.0922 | 2.0923 | 5.2185 | 5.2186 |
| (−0.486, 0.465, −0.048) | 2.0757 | 2.0760 | 5.2325 | 5.2324 |
| (−0.475, −0.472, −0.205) | 2.0828 | 2.0833 | 5.2032 | 5.2033 |
| (0.495, 0.495, −0.485) | 2.0607 | 2.0607 | 5.2164 | 5.2164 |
| (0.496, −0.486, 0.421) | 2.0625 | 2.0618 | 5.2195 | 5.2194 |
| (−0.486, 0.465, 0.452) | 2.0414 | 2.0416 | 5.2332 | 5.2330 |
| (−0.475, −0.472, 0.296) | 2.0685 | 2.0683 | 5.1983 | 5.1983 |

Over all the bands, weighted by how near each level is to its edge, the root mean square miss is 1.6 meV. The series doesn't overshoot the calculated edges.

#### Valleys and band edges

A valley is a minimum of a band's distance from the gap. Minima with a barrier of under 15 meV between them count as one valley, which is placed at a point of symmetry if it holds one, and its depth is that of its lowest point. These lie within 0.3 eV of their edge. Copies are those that symmetry makes, less any that are joined in that way, and more copies or bands hold more carriers at the same energy.

| Carriers | k | Depth (eV) | Copies | Bands |
| --- | --- | --- | --- | --- |
| holes | (0.5, 0.5, 0) | 0.000 | 1 | 1 |
| holes | (0.5, 0.5, 0.5) | 0.100 | 1 | 1 |
| holes | (0.5, 0.5, 0) | 0.251 | 1 | 1 |
| electrons | (0, 0, 0) | 0.000 | 1 | 1 |
| electrons | (0, 0, 0.5) | 0.258 | 1 | 1 |

The highest valence band is 1.27 eV wide among the calculated points, and the lowest conduction band 1.80 eV.

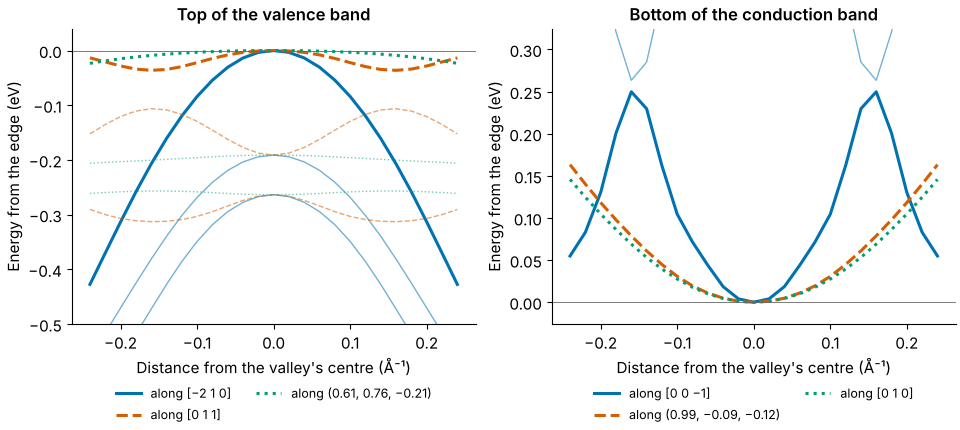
The interpolated bands of ordering F1-4 of LiAgH2O2 (S1) near each edge, in r²SCAN, along the three principal axes of that side's conductivity. Thick lines are the band at the edge, and thin ones any of the next three that come into view. The two panels have their own scales.

The band at the holes' edge, in eV from that edge, through k = (0.5, 0.5, 0):

| Distance (Å⁻¹) | Along [−2 1 0] | Along [0 1 1] | Along (0.61, 0.76, −0.21) |
| --- | --- | --- | --- |
| −0.24 | −0.4274 | −0.0134 | −0.0234 |
| −0.22 | −0.3702 | −0.0208 | −0.0189 |
| −0.20 | −0.3133 | −0.0282 | −0.0150 |
| −0.18 | −0.2585 | −0.0339 | −0.0117 |
| −0.16 | −0.2074 | −0.0362 | −0.0089 |
| −0.14 | −0.1609 | −0.0346 | −0.0066 |
| −0.12 | −0.1196 | −0.0294 | −0.0047 |
| −0.10 | −0.0840 | −0.0221 | −0.0032 |
| −0.08 | −0.0542 | −0.0145 | −0.0020 |
| −0.06 | −0.0306 | −0.0080 | −0.0010 |
| −0.04 | −0.0136 | −0.0034 | −0.0004 |
| −0.02 | −0.0034 | −0.0008 | 0.0000 |
| 0.00 | 0.0000 | 0.0000 | 0.0000 |
| 0.02 | −0.0034 | −0.0008 | 0.0000 |
| 0.04 | −0.0136 | −0.0034 | −0.0004 |
| 0.06 | −0.0306 | −0.0080 | −0.0010 |
| 0.08 | −0.0542 | −0.0145 | −0.0020 |
| 0.10 | −0.0840 | −0.0221 | −0.0032 |
| 0.12 | −0.1196 | −0.0294 | −0.0047 |
| 0.14 | −0.1609 | −0.0346 | −0.0066 |
| 0.16 | −0.2074 | −0.0362 | −0.0089 |
| 0.18 | −0.2585 | −0.0339 | −0.0117 |
| 0.20 | −0.3133 | −0.0282 | −0.0150 |
| 0.22 | −0.3702 | −0.0208 | −0.0189 |
| 0.24 | −0.4274 | −0.0134 | −0.0234 |

Its rise is its mean move away from the gap at ±0.04 Å⁻¹, and a parabola has m/mₑ = 3.81 eV Å² × k² over that rise. These masses are the fitted series' at this one point, and the next section's average over all the warm carriers. A rise that is smaller than the fit's miss of 1.6 meV gives only a rough one.

| Along | Rise (meV) | Mass (mₑ) |
| --- | --- | --- |
| [−2 1 0] | 13.60 | 0.45 |
| [0 1 1] | 3.40 | 1.8 |
| (0.61, 0.76, −0.21) | 0.40 | 15 |

The band at the electrons' edge, in eV from that edge, through k = (0, 0, 0):

| Distance (Å⁻¹) | Along [0 0 −1] | Along (0.99, −0.09, −0.12) | Along [0 1 0] |
| --- | --- | --- | --- |
| −0.24 | 0.0549 | 0.1633 | 0.1458 |
| −0.22 | 0.0830 | 0.1402 | 0.1246 |
| −0.20 | 0.1302 | 0.1183 | 0.1048 |
| −0.18 | 0.2007 | 0.0978 | 0.0863 |
| −0.16 | 0.2498 | 0.0788 | 0.0690 |
| −0.14 | 0.2297 | 0.0609 | 0.0532 |
| −0.12 | 0.1621 | 0.0448 | 0.0394 |
| −0.10 | 0.1045 | 0.0307 | 0.0275 |
| −0.08 | 0.0714 | 0.0194 | 0.0177 |
| −0.06 | 0.0438 | 0.0109 | 0.0100 |
| −0.04 | 0.0185 | 0.0048 | 0.0044 |
| −0.02 | 0.0040 | 0.0012 | 0.0011 |
| 0.00 | 0.0000 | 0.0000 | 0.0000 |
| 0.02 | 0.0040 | 0.0012 | 0.0011 |
| 0.04 | 0.0185 | 0.0048 | 0.0044 |
| 0.06 | 0.0438 | 0.0109 | 0.0100 |
| 0.08 | 0.0714 | 0.0194 | 0.0177 |
| 0.10 | 0.1045 | 0.0307 | 0.0275 |
| 0.12 | 0.1621 | 0.0448 | 0.0394 |
| 0.14 | 0.2297 | 0.0609 | 0.0532 |
| 0.16 | 0.2498 | 0.0788 | 0.0690 |
| 0.18 | 0.2007 | 0.0978 | 0.0863 |
| 0.20 | 0.1302 | 0.1183 | 0.1048 |
| 0.22 | 0.0830 | 0.1402 | 0.1246 |
| 0.24 | 0.0549 | 0.1633 | 0.1458 |

Its rises and masses are found in the same way.

| Along | Rise (meV) | Mass (mₑ) |
| --- | --- | --- |
| [0 0 −1] | 18.50 | 0.33 |
| (0.99, −0.09, −0.12) | 4.80 | 1.3 |
| [0 1 0] | 4.40 | 1.4 |

#### Effective masses

The mass that counts for conduction averages over every valley and band that the carriers occupy. With one time τ between collisions, σ = ne²τ/m, so the calculated σ/τ and n give the tensor 1/m without any knowledge of τ.

For holes at 300 K, BoltzTraP2 returned these densities and conductivities, with σ/τ in 10¹⁶ S/(m s):

| Fermi level into the band (eV) | Holes per cm³ | xx | xy | xz | yy | yz | zz |
| --- | --- | --- | --- | --- | --- | --- | --- |
| −0.220 | 1.33×10¹⁶ | 0.0465 | −0.0325 | 0.0031 | 0.0311 | 0.0002 | 0.0149 |
| −0.200 | 2.89×10¹⁶ | 0.1008 | −0.0704 | 0.0067 | 0.0674 | 0.0005 | 0.0324 |
| −0.180 | 6.27×10¹⁶ | 0.2185 | −0.1526 | 0.0145 | 0.1461 | 0.0010 | 0.0701 |
| −0.160 | 1.36×10¹⁷ | 0.4734 | −0.3307 | 0.0315 | 0.3166 | 0.0022 | 0.1519 |
| −0.140 | 2.94×10¹⁷ | 1.0253 | −0.7162 | 0.0682 | 0.6859 | 0.0047 | 0.3290 |
| −0.120 | 6.37×10¹⁷ | 2.2180 | −1.5494 | 0.1474 | 1.4839 | 0.0101 | 0.7112 |
| −0.100 | 1.37×10¹⁸ | 4.7866 | −3.3439 | 0.3178 | 3.2033 | 0.0219 | 1.5331 |
| −0.080 | 2.95×10¹⁸ | 10.2779 | −7.1809 | 0.6809 | 6.8819 | 0.0470 | 3.2835 |
| −0.060 | 6.29×10¹⁸ | 21.8384 | −15.2608 | 1.4402 | 14.6387 | 0.1001 | 6.9395 |
| −0.040 | 1.31×10¹⁹ | 45.4403 | −31.7671 | 2.9694 | 30.5280 | 0.2090 | 14.2814 |
| −0.020 | 2.64×10¹⁹ | 90.9729 | −63.6521 | 5.8436 | 61.3854 | 0.4216 | 27.9893 |
| 0.000 | 5.03×10¹⁹ | 171.1350 | −119.9330 | 10.6857 | 116.3790 | 0.8068 | 50.7315 |
| +0.020 | 8.86×10¹⁹ | 296.0350 | −208.0360 | 17.7962 | 203.8200 | 1.4492 | 83.1103 |

Between those rows, the 1.0×10¹⁷ holes per cm³ of a net doping of 10¹⁷ have this σ/τ, in the same unit:

```
    0.3485    -0.2434     0.0232
   -0.2434     0.2331     0.0016
    0.0232     0.0016     0.1118
```

Dividing by ne²/mₑ = 0.2818, also in that unit, gives 1/m in 1/mₑ:

```
    1.237    -0.864     0.082
   -0.864     0.827     0.006
    0.082     0.006     0.397
```

Its principal masses are 0.52 along [2 −1 0], 2.5 along [0 1 1] and 7.6 along (0.61, 0.76, −0.21). The conductivity mass of grains side by side is their harmonic mean, 1.22 mₑ. The Fermi level lies 0.168 eV from the edge, inside the gap, where one parabolic band of free electrons would hold 3.79×10¹⁶ per cm³. The density-of-states mass is therefore (1.00×10¹⁷/3.79×10¹⁶)^(2/3) = 1.91 mₑ.

With four different tenths of the k-points left out of the fit, though never the two at the edges, the conductivity mass is 1.218, 1.221, 1.221 and 1.223. Its largest change, 0.0038 mₑ, is taken as the error from the sampling.

For electrons at 300 K, BoltzTraP2 returned these densities and conductivities, with σ/τ in 10¹⁶ S/(m s):

| Fermi level into the band (eV) | Electrons per cm³ | xx | xy | xz | yy | yz | zz |
| --- | --- | --- | --- | --- | --- | --- | --- |
| −0.190 | 1.25×10¹⁶ | 0.0286 | −0.0002 | 0.0088 | 0.0245 | 0.0002 | 0.0999 |
| −0.170 | 2.70×10¹⁶ | 0.0620 | −0.0005 | 0.0191 | 0.0532 | 0.0005 | 0.2164 |
| −0.150 | 5.86×10¹⁶ | 0.1342 | −0.0011 | 0.0414 | 0.1153 | 0.0010 | 0.4689 |
| −0.130 | 1.27×10¹⁷ | 0.2906 | −0.0024 | 0.0896 | 0.2496 | 0.0022 | 1.0151 |
| −0.110 | 2.74×10¹⁷ | 0.6283 | −0.0051 | 0.1936 | 0.5395 | 0.0047 | 2.1944 |
| −0.090 | 5.91×10¹⁷ | 1.3540 | −0.0111 | 0.4172 | 1.1626 | 0.0101 | 4.7287 |
| −0.070 | 1.27×10¹⁸ | 2.8986 | −0.0237 | 0.8928 | 2.4887 | 0.0217 | 10.1220 |
| −0.050 | 2.68×10¹⁸ | 6.1217 | −0.0501 | 1.8841 | 5.2554 | 0.0457 | 21.3727 |
| −0.030 | 5.51×10¹⁸ | 12.5956 | −0.1035 | 3.8720 | 10.8100 | 0.0941 | 43.9560 |
| −0.010 | 1.09×10¹⁹ | 24.7626 | −0.2054 | 7.6038 | 21.2393 | 0.1897 | 86.3631 |
| +0.010 | 2.01×10¹⁹ | 45.4915 | −0.3847 | 13.9901 | 38.9748 | 0.3848 | 158.6200 |
| +0.030 | 3.44×10¹⁹ | 76.9083 | −0.6715 | 23.8782 | 65.7611 | 0.8195 | 268.7320 |
| +0.050 | 5.42×10¹⁹ | 119.5440 | −1.0756 | 37.9717 | 101.8990 | 1.7943 | 421.1550 |
| +0.070 | 7.97×10¹⁹ | 172.7490 | −1.5379 | 56.8339 | 146.6310 | 3.7358 | 619.6890 |

Between those rows, the 1.0×10¹⁷ electrons per cm³ of a net doping of 10¹⁷ have this σ/τ, in the same unit:

```
    0.2292    -0.0019     0.0706
   -0.0019     0.1968     0.0017
    0.0706     0.0017     0.8004
```

Dividing by ne²/mₑ = 0.2818, also in that unit, gives 1/m in 1/mₑ:

```
    0.813    -0.007     0.251
   -0.007     0.698     0.006
    0.251     0.006     2.840
```

Its principal masses are 0.35 along [0 0 1], 1.3 along (0.99, −0.09, −0.12) and 1.4 along [0 1 0]. The conductivity mass of grains side by side is their harmonic mean, 0.689 mₑ. The Fermi level lies 0.136 eV from the edge, inside the gap, where one parabolic band of free electrons would hold 1.29×10¹⁷ per cm³. The density-of-states mass is therefore (1.00×10¹⁷/1.29×10¹⁷)^(2/3) = 0.843 mₑ.

With four different tenths of the k-points left out of the fit, though never the two at the edges, the conductivity mass is 0.6926, 0.6915, 0.7077 and 0.6928. Its largest change, 0.018 mₑ, is taken as the error from the sampling. BoltzTraP2's four fits and sums, for both carriers, took 42 s on 4 CPUs (AMD EPYC).

Hotter carriers reach further from the edge, where a band is no longer a parabola and other valleys begin:

| Carriers | T (K) | Lightest | Middle | Heaviest | Conductivity mass | Density-of-states mass |
| --- | --- | --- | --- | --- | --- | --- |
| holes | 300 | 0.520 | 2.46 | 7.56 | 1.22 | 1.91 |
| holes | 600 | 0.600 | 3.08 | 6.57 | 1.40 | 1.96 |
| holes | 900 | 0.692 | 3.45 | 5.70 | 1.57 | 2.12 |
| electrons | 300 | 0.348 | 1.28 | 1.43 | 0.689 | 0.843 |
| electrons | 600 | 0.357 | 1.37 | 1.55 | 0.718 | 0.871 |
| electrons | 900 | 0.383 | 1.45 | 1.68 | 0.770 | 0.898 |

#### The undoped crystal

A band holds carriers as N = 2(m kT/2πħ²)^(3/2) levels at its edge would, with m the density-of-states mass above. Heat then excites nᵢ = √(N_c N_v) exp(−E_g/2kT) of each kind. The gap is 1.899 + 1.975 = 3.874 eV, with the correction from the dielectric-dependent hybrid of r²SCAN, and is kept at its value for atoms at rest. Hybrids differ in how much exact exchange they mix in, and so in the gap. In the calculation of this polymorph's optics, HSE06 widens it by 2.869 − 1.859 = 1.010 eV. That would multiply nᵢ at 300 K by exp((1.975 − 1.010) eV/2kT), which is about 1.3×10⁸, and shows how uncertain nᵢ is.

| T (K) | N_c (per cm³) | N_v (per cm³) | E_g/2kT | nᵢ (per cm³) | Fermi level above the valence top (eV) |
| --- | --- | --- | --- | --- | --- |
| 300 | 1.94×10¹⁹ | 6.63×10¹⁹ | 74.93 | 1.04×10⁻¹³ | 1.953 |
| 600 | 5.77×10¹⁹ | 1.95×10²⁰ | 37.46 | 5700 | 1.969 |
| 900 | 1.11×10²⁰ | 4.01×10²⁰ | 24.98 | 3.00×10⁹ | 1.987 |

#### The Hall effect

With one kind of carrier alone, a Hall measurement gives n/r in place of the carriers' density n. With one time between collisions, the factor r is 1 for a single parabolic band, and departs from it where bands are warped or where light and heavy carriers conduct together. The sums were taken on a mesh of 165×99×25. For each carrier, S is the sum of v²(−∂f/∂E) along an axis, in 1/mₑ, and A is that of the slopes times the band's curvature in the plane of two axes, in 1/mₑ². For a field along axis 3, r₃ = A₁₂/(S₁S₂), and likewise for the others. None is given where the carriers would have to move along an axis with a mass over 3, since they would hop. A time that changes with energy would raise r. The fit and these sums took 18 s on 16 CPUs (AMD EPYC).

For holes, axes 1, 2 and 3 lie along [−2 1 0], [0 1 1] and (0.61, 0.76, −0.21).

| T (K) | Per cm³ | S₁ | S₂ | S₃ | A₂₃ | A₁₃ | A₁₂ | r₃ |
| --- | --- | --- | --- | --- | --- | --- | --- | --- |
| 300 | 10¹⁷ | 1.923 | 0.4062 | 0.1325 | 0.05245 | 0.2212 | 0.7578 | 0.97 |
| 300 | 10¹⁹ | 1.915 | 0.3982 | 0.1330 | 0.05178 | 0.2200 | 0.7378 | 0.97 |
| 300 | 10²⁰ | 1.847 | 0.3367 | 0.1359 | 0.04661 | 0.2062 | 0.5871 | 0.94 |
| 600 | 10¹⁷ | 1.664 | 0.3223 | 0.1578 | 0.05101 | 0.1437 | 0.5224 | 0.98 |
| 600 | 10¹⁹ | 1.659 | 0.3209 | 0.1582 | 0.05099 | 0.1424 | 0.5184 | 0.97 |
| 600 | 10²⁰ | 1.620 | 0.3107 | 0.1622 | 0.05106 | 0.1303 | 0.4887 | 0.97 |
| 900 | 10¹⁷ | 1.432 | 0.2739 | 0.2052 | 0.05066 | 0.06360 | 0.3961 | 1.01 |
| 900 | 10¹⁹ | 1.429 | 0.2733 | 0.2057 | 0.05066 | 0.06269 | 0.3945 | 1.01 |
| 900 | 10²⁰ | 1.405 | 0.2685 | 0.2100 | 0.05072 | 0.05460 | 0.3813 | 1.02 |

For electrons, axes 1, 2 and 3 lie along [0 0 −1], (0.99, −0.08, −0.12) and [0 1 0].

| T (K) | Per cm³ | S₁ | S₂ | S₃ | A₂₃ | A₁₃ | A₁₂ | r₁ | r₂ | r₃ |
| --- | --- | --- | --- | --- | --- | --- | --- | --- | --- | --- |
| 300 | 10¹⁷ | 2.871 | 0.7832 | 0.6977 | 0.5473 | 1.985 | 2.233 | 1.00 | 0.99 | 0.99 |
| 300 | 10¹⁹ | 2.849 | 0.7785 | 0.6926 | 0.5402 | 1.954 | 2.202 | 1.00 | 0.99 | 0.99 |
| 300 | 10²⁰ | 2.809 | 0.7289 | 0.6423 | 0.4699 | 1.796 | 2.053 | 1.00 | 1.00 | 1.00 |
| 600 | 10¹⁷ | 2.804 | 0.7321 | 0.6436 | 0.4754 | 1.811 | 2.069 | 1.01 | 1.00 | 1.01 |
| 600 | 10¹⁹ | 2.801 | 0.7292 | 0.6405 | 0.4713 | 1.801 | 2.060 | 1.01 | 1.00 | 1.01 |
| 600 | 10²⁰ | 2.782 | 0.7069 | 0.6166 | 0.4405 | 1.737 | 2.001 | 1.01 | 1.01 | 1.02 |
| 900 | 10¹⁷ | 2.611 | 0.6914 | 0.5944 | 0.4196 | 1.621 | 1.876 | 1.02 | 1.04 | 1.04 |
| 900 | 10¹⁹ | 2.604 | 0.6895 | 0.5923 | 0.4170 | 1.613 | 1.868 | 1.02 | 1.05 | 1.04 |
| 900 | 10²⁰ | 2.536 | 0.6742 | 0.5739 | 0.3959 | 1.543 | 1.798 | 1.02 | 1.06 | 1.05 |

### Ordering F1-81

#### The bands

The cell, in Å, is the one relaxed in r²SCAN+rVV10, with 36 atoms. Tensors below are in its Cartesian frame, directions in square brackets are the nearest short multiples of its vectors, within 8°, and k-points are fractions of its reciprocal vectors.

```
    3.0945    -0.2376    -0.0934
   -0.3926     5.5585    -0.0345
    0.7593    -0.0035    20.2177
```

The density was found in r²SCAN without spin–orbit coupling, in VASP, with plane waves to 500 eV on an 8×5×2 mesh. rVV10, which serves the forces, is left out.

VASP printed these iterations, with the energy, its change and the residuals:

```
       N       E                     dE             d eps       ncg     rms          rms(c)
DAV:   1    -0.295049988988E+03   -0.29505E+03   -0.38370E+00 16100   0.135E+01    0.282E+00
DAV:   2    -0.294980631081E+03    0.69358E-01   -0.28880E-01 19460   0.534E+00    0.156E+00
DAV:   3    -0.294975853393E+03    0.47777E-02   -0.75474E-02 19600   0.169E+00    0.666E-01
DAV:   4    -0.294974313454E+03    0.15399E-02   -0.20627E-02 19840   0.134E+00    0.287E-01
DAV:   5    -0.294973044808E+03    0.12686E-02   -0.26836E-03 18890   0.647E-01    0.614E-02
DAV:   6    -0.294973230748E+03   -0.18594E-03   -0.62977E-04 15900   0.137E-01    0.439E-02
DAV:   7    -0.294973221849E+03    0.88991E-05   -0.24294E-05  8905   0.768E-02    0.118E-02
DAV:   8    -0.294973227178E+03   -0.53291E-05   -0.20454E-05  7990   0.309E-02
   1 F= -.29497323E+03 E0= -.29497323E+03  d E =-.826551E-74
```

Transport needs the bands' slopes within a few kT of each edge, which a uniform mesh smooths over where a valley is narrow. So the levels were found on a 14×8×2 mesh, and its spacing was then halved, up to three times, wherever a band bends sharply near an edge. That gave 558 distinct k-points, 116 of them on the uniform mesh. 6 valence and 5 conduction bands come within 1.2 eV of the edges, and BoltzTraP2 fitted each by a Fourier series that reaches 163 Å in real space. The density, the levels and the fit took 1465 s on 60 CPUs (Intel Xeon).

These are the levels in eV that VASP returned at the 160 k-points that come nearest to either edge, with the nearest first. V1 is the highest valence level and C1 the lowest conduction level.

| k | V3 | V2 | V1 | C1 | C2 | C3 |
| --- | --- | --- | --- | --- | --- | --- |
| (0.5, 0.5, 0) | 1.8246 | 1.8491 | 2.0590 | 5.1608 | 5.3501 | 5.3890 |
| (0, 0, 0) | 1.6252 | 1.6639 | 1.7665 | 3.9505 | 4.7570 | 4.7695 |
| (0, 0.031, 0) | 1.5987 | 1.6621 | 1.7519 | 3.9540 | 4.7586 | 4.7698 |
| (0.018, 0, 0) | 1.6244 | 1.6637 | 1.7659 | 3.9547 | 4.7564 | 4.7754 |
| (0.5, 0.5, 0.25) | 1.7961 | 1.8821 | 2.0540 | 5.1606 | 5.3505 | 5.3888 |
| (0.018, −0.031, 0) | 1.6079 | 1.6664 | 1.7580 | 3.9570 | 4.7587 | 4.7734 |
| (0.464, −0.438, 0) | 1.8280 | 1.8479 | 2.0518 | 5.1339 | 5.2766 | 5.3546 |
| (0.018, 0.031, 0) | 1.5888 | 1.6572 | 1.7449 | 3.9594 | 4.7569 | 4.7780 |
| (0.5, 0.5, 0.5) | 1.7812 | 1.9022 | 2.0483 | 5.1603 | 5.3510 | 5.3885 |
| (0.464, −0.438, 0.25) | 1.8004 | 1.8794 | 2.0473 | 5.1291 | 5.2901 | 5.3459 |
| (0, 0.062, 0) | 1.5361 | 1.6414 | 1.7091 | 3.9646 | 4.7607 | 4.7732 |
| (0.464, −0.438, −0.25) | 1.7918 | 1.8900 | 2.0445 | 5.1328 | 5.2805 | 5.3515 |
| (0.464, −0.375, 0) | 1.8420 | 1.8589 | 2.0444 | 5.1622 | 5.2484 | 5.3412 |
| (0.018, −0.062, 0) | 1.5526 | 1.6523 | 1.7216 | 3.9664 | 4.7633 | 4.7729 |
| (0.5, 0.438, 0) | 1.8191 | 1.8403 | 2.0429 | 5.1876 | 5.3532 | 5.3893 |
| (0.036, 0, 0) | 1.6223 | 1.6634 | 1.7641 | 3.9672 | 4.7580 | 4.7889 |
| (0, 0, 0.125) | 1.6213 | 1.6710 | 1.7637 | 3.9676 | 4.6172 | 4.8978 |
| (0.036, −0.031, 0) | 1.6161 | 1.6701 | 1.7630 | 3.9684 | 4.7597 | 4.7864 |
| (0.018, 0, −0.125) | 1.6191 | 1.6729 | 1.7623 | 3.9699 | 4.6277 | 4.8939 |
| (0.464, −0.438, 0.5) | 1.7799 | 1.9066 | 2.0392 | 5.1282 | 5.2954 | 5.3413 |
| (0.5, 0.438, 0.25) | 1.7938 | 1.8689 | 2.0389 | 5.1870 | 5.3563 | 5.3867 |
| (0, 0.031, −0.125) | 1.5910 | 1.6796 | 1.7427 | 3.9706 | 4.6214 | 4.8954 |
| (0.018, 0.062, 0) | 1.5196 | 1.6300 | 1.6961 | 3.9711 | 4.7585 | 4.7833 |
| (0, 0.031, 0.125) | 1.6080 | 1.6493 | 1.7558 | 3.9716 | 4.6166 | 4.8993 |
| (0.464, −0.375, 0.25) | 1.8087 | 1.8983 | 2.0376 | 5.1504 | 5.2761 | 5.3253 |
| (0.464, −0.375, −0.25) | 1.8082 | 1.8985 | 2.0375 | 5.1600 | 5.2538 | 5.3377 |
| (0.018, −0.031, −0.125) | 1.6161 | 1.6554 | 1.7612 | 3.9728 | 4.6262 | 4.8951 |
| (0.036, 0.031, 0) | 1.5786 | 1.6517 | 1.7371 | 3.9731 | 4.7588 | 4.7926 |
| (0.5, 0.438, −0.25) | 1.7858 | 1.8801 | 2.0359 | 5.1870 | 5.3540 | 5.3892 |
| (0.018, 0, 0.125) | 1.6222 | 1.6684 | 1.7639 | 3.9736 | 4.6126 | 4.9063 |
| (0.018, 0.031, −0.125) | 1.5812 | 1.6751 | 1.7350 | 3.9741 | 4.6327 | 4.8919 |
| (0.018, −0.031, 0.125) | 1.6001 | 1.6831 | 1.7495 | 3.9754 | 4.6159 | 4.9035 |
| (0.036, −0.062, 0) | 1.5689 | 1.6627 | 1.7335 | 3.9765 | 4.7640 | 4.7848 |
| (0.5, 0.438, 0.5) | 1.7747 | 1.8952 | 2.0313 | 5.1864 | 5.3572 | 5.3864 |
| (0.018, 0.031, 0.125) | 1.5987 | 1.6431 | 1.7495 | 3.9788 | 4.6129 | 4.9080 |
| (0.429, −0.375, 0) | 1.8167 | 1.8535 | 2.0302 | 5.0821 | 5.1649 | 5.2614 |
| (0.464, −0.375, 0.5) | 1.7926 | 1.9218 | 2.0291 | 5.1489 | 5.2846 | 5.3180 |
| (0, 0.062, −0.125) | 1.5314 | 1.6611 | 1.6945 | 3.9806 | 4.6288 | 4.8924 |
| (0.036, 0, −0.125) | 1.6160 | 1.6743 | 1.7599 | 3.9806 | 4.6438 | 4.8943 |
| (0, 0.094, 0) | 1.4481 | 1.5940 | 1.6401 | 3.9819 | 4.7598 | 4.7834 |
| (0.429, −0.375, 0.25) | 1.8020 | 1.8707 | 2.0275 | 5.0691 | 5.1963 | 5.2430 |
| (0.429, −0.312, 0) | 1.8330 | 1.8753 | 2.0272 | 5.1106 | 5.1529 | 5.2519 |
| (0.036, −0.031, −0.125) | 1.6229 | 1.6612 | 1.7653 | 3.9823 | 4.6414 | 4.8952 |
| (0, 0.062, 0.125) | 1.5470 | 1.6209 | 1.7192 | 3.9826 | 4.6195 | 4.9002 |
| (0.018, −0.094, 0) | 1.4711 | 1.6117 | 1.6585 | 3.9827 | 4.7636 | 4.7805 |
| (0.018, −0.062, −0.125) | 1.5635 | 1.6325 | 1.7311 | 3.9827 | 4.6281 | 4.8958 |
| (0.464, 0.5, 0) | 1.7853 | 1.8201 | 2.0263 | 5.1492 | 5.3305 | 5.3961 |
| (0.018, −0.062, 0.125) | 1.5477 | 1.6719 | 1.7076 | 3.9842 | 4.6226 | 4.8999 |
| (0.018, 0.062, −0.125) | 1.5152 | 1.6499 | 1.6812 | 3.9853 | 4.6407 | 4.8899 |
| (0.036, 0.062, 0) | 1.5039 | 1.6185 | 1.6833 | 3.9858 | 4.7612 | 4.7988 |
| (0.036, 0.031, −0.125) | 1.5712 | 1.6700 | 1.7266 | 3.9860 | 4.6495 | 4.8932 |
| (0.464, 0.5, 0.25) | 1.7678 | 1.8403 | 2.0234 | 5.1473 | 5.3361 | 5.3923 |
| (0.429, −0.312, 0.25) | 1.8154 | 1.8975 | 2.0222 | 5.0915 | 5.1902 | 5.2336 |
| (0.054, 0, 0) | 1.6191 | 1.6628 | 1.7615 | 3.9877 | 4.7638 | 4.8074 |
| (0.054, −0.031, 0) | 1.6230 | 1.6732 | 1.7667 | 3.9877 | 4.7647 | 4.8043 |
| (0.036, 0, 0.125) | 1.6219 | 1.6654 | 1.7630 | 3.9878 | 4.6138 | 4.9189 |
| (0.036, −0.031, 0.125) | 1.6084 | 1.6858 | 1.7554 | 3.9884 | 4.6162 | 4.9159 |
| (0.018, 0.094, 0) | 1.4264 | 1.5765 | 1.6222 | 3.9894 | 4.7594 | 4.7935 |
| (0.429, −0.375, −0.25) | 1.7818 | 1.8981 | 2.0190 | 5.0813 | 5.1681 | 5.2588 |
| (0.018, 0.062, 0.125) | 1.5305 | 1.6089 | 1.7068 | 3.9908 | 4.6168 | 4.9092 |
| (0.464, 0.5, −0.25) | 1.7527 | 1.8594 | 2.0186 | 5.1488 | 5.3331 | 5.3938 |
| (0.036, −0.062, −0.125) | 1.5795 | 1.6436 | 1.7422 | 3.9909 | 4.6424 | 4.8957 |
| (0.036, −0.094, 0) | 1.4945 | 1.6293 | 1.6771 | 3.9915 | 4.7676 | 4.7875 |
| (0.429, −0.312, −0.25) | 1.8046 | 1.9133 | 2.0164 | 5.1083 | 5.1576 | 5.2493 |
| (0.429, −0.375, 0.5) | 1.7756 | 1.9078 | 2.0154 | 5.0686 | 5.2022 | 5.2373 |
| (0.036, 0.031, 0.125) | 1.5889 | 1.6365 | 1.7424 | 3.9941 | 4.6151 | 4.9210 |
| (0.464, 0.5, 0.5) | 1.7448 | 1.8706 | 2.0153 | 5.1469 | 5.3391 | 5.3897 |
| (0.054, −0.062, 0) | 1.5844 | 1.6723 | 1.7443 | 3.9946 | 4.7681 | 4.8021 |
| (0.054, 0.031, 0) | 1.5684 | 1.6458 | 1.7289 | 3.9947 | 4.7654 | 4.8119 |
| (0.036, −0.062, 0.125) | 1.5636 | 1.6817 | 1.7201 | 3.9959 | 4.6220 | 4.9119 |
| (0, 0.094, −0.125) | 1.4474 | 1.6085 | 1.6269 | 3.9973 | 4.6389 | 4.8899 |
| (0.464, −0.312, 0) | 1.8172 | 1.8569 | 2.0114 | 5.2146 | 5.2582 | 5.3665 |
| (0.036, 0.062, −0.125) | 1.4996 | 1.6382 | 1.6683 | 3.9981 | 4.6580 | 4.8923 |
| (0.018, −0.094, 0.125) | 1.4701 | 1.6271 | 1.6448 | 3.9997 | 4.6322 | 4.8963 |
| (0.429, −0.312, 0.5) | 1.7956 | 1.9291 | 2.0092 | 5.0906 | 5.1972 | 5.2273 |
| (0.018, 0.094, −0.125) | 1.4257 | 1.5901 | 1.6097 | 4.0030 | 4.6512 | 4.8887 |
| (0.464, −0.312, −0.25) | 1.7962 | 1.8830 | 2.0054 | 5.2109 | 5.2648 | 5.3635 |
| (0.036, 0.094, 0) | 1.4063 | 1.5596 | 1.6055 | 4.0050 | 4.7636 | 4.8088 |
| (0, 0.125, 0) | 1.3396 | 1.5201 | 1.5485 | 4.0056 | 4.7581 | 4.7988 |
| (0.036, 0.062, 0.125) | 1.5146 | 1.5970 | 1.6943 | 4.0071 | 4.6201 | 4.9227 |
| (0.464, −0.312, 0.25) | 1.7886 | 1.8947 | 2.0012 | 5.1936 | 5.2975 | 5.3482 |
| (0.054, 0.062, 0) | 1.4892 | 1.6070 | 1.6709 | 4.0083 | 4.7688 | 4.8187 |
| (0.054, −0.094, 0) | 1.5179 | 1.6463 | 1.6952 | 4.0083 | 4.7727 | 4.8025 |
| (0.054, −0.031, 0.125) | 1.6156 | 1.6877 | 1.7599 | 4.0093 | 4.6221 | 4.9318 |
| (0.054, 0, 0.125) | 1.6203 | 1.6622 | 1.7610 | 4.0099 | 4.6206 | 4.9351 |
| (0.5, 0.375, 0) | 1.7943 | 1.8207 | 1.9994 | 5.2618 | 5.3604 | 5.4101 |
| (0.036, −0.094, 0.125) | 1.4933 | 1.6452 | 1.6629 | 4.0102 | 4.6310 | 4.9077 |
| (0.429, −0.438, 0) | 1.7616 | 1.8052 | 1.9989 | 5.0828 | 5.2146 | 5.3068 |
| (0.393, −0.312, 0.25) | 1.7981 | 1.8532 | 1.9979 | 5.0338 | 5.1019 | 5.1303 |
| (0.429, −0.25, 0) | 1.8144 | 1.8710 | 1.9975 | 5.1485 | 5.1842 | 5.2750 |
| (0.429, −0.438, 0.25) | 1.7520 | 1.8162 | 1.9974 | 5.0752 | 5.2360 | 5.2930 |
| (0.393, −0.312, 0) | 1.7959 | 1.8562 | 1.9970 | 5.0459 | 5.0773 | 5.1428 |
| (0.036, −0.125, 0) | 1.3981 | 1.5684 | 1.5967 | 4.0130 | 4.7673 | 4.7982 |
| (0.5, 0.375, 0.25) | 1.7763 | 1.8409 | 1.9964 | 5.2602 | 5.3657 | 5.4061 |
| (0.054, −0.062, 0.125) | 1.5789 | 1.6906 | 1.7317 | 4.0156 | 4.6270 | 4.9277 |
| (0.071, 0, 0) | 1.6150 | 1.6618 | 1.7580 | 4.0158 | 4.7738 | 4.8296 |
| (0.036, 0.094, −0.125) | 1.4058 | 1.5723 | 1.5939 | 4.0168 | 4.6689 | 4.8927 |
| (0.464, −0.312, 0.5) | 1.7777 | 1.9133 | 1.9925 | 5.1921 | 5.3057 | 5.3414 |
| (0.054, 0.031, 0.125) | 1.5788 | 1.6299 | 1.7348 | 4.0172 | 4.6230 | 4.9378 |
| (0, 0, 0.25) | 1.6143 | 1.6863 | 1.7558 | 4.0178 | 4.4703 | 5.0071 |
| (0.393, −0.25, 0) | 1.8122 | 1.8754 | 1.9911 | 5.0678 | 5.0867 | 5.1425 |
| (0.393, −0.25, 0.25) | 1.8090 | 1.8798 | 1.9902 | 5.0583 | 5.1032 | 5.1355 |
| (0.429, −0.25, 0.25) | 1.7969 | 1.8958 | 1.9897 | 5.1331 | 5.2112 | 5.2634 |
| (0.5, 0.375, −0.25) | 1.7603 | 1.8640 | 1.9895 | 5.2584 | 5.3679 | 5.4060 |
| (0.071, −0.062, 0) | 1.5988 | 1.6809 | 1.7539 | 4.0202 | 4.7762 | 4.8231 |
| (0.429, −0.25, −0.25) | 1.7956 | 1.8975 | 1.9888 | 5.1456 | 5.1896 | 5.2725 |
| (0.429, −0.438, −0.25) | 1.7255 | 1.8507 | 1.9879 | 5.0827 | 5.2167 | 5.3047 |
| (0.429, −0.438, 0.5) | 1.7213 | 1.8564 | 1.9862 | 5.0751 | 5.2392 | 5.2896 |
| (0.5, 0.375, 0.5) | 1.7532 | 1.8743 | 1.9856 | 5.2570 | 5.3749 | 5.4003 |
| (0.393, −0.312, 0.5) | 1.7691 | 1.8951 | 1.9837 | 5.0333 | 5.1062 | 5.1263 |
| (0.393, −0.312, −0.25) | 1.7681 | 1.8971 | 1.9823 | 5.0448 | 5.0801 | 5.1411 |
| (0.036, 0, −0.25) | 1.6095 | 1.6906 | 1.7507 | 4.0272 | 4.4981 | 5.0059 |
| (0.054, −0.094, 0.125) | 1.5164 | 1.6625 | 1.6809 | 4.0285 | 4.6351 | 4.9230 |
| (0, 0.062, −0.25) | 1.5333 | 1.6664 | 1.6886 | 4.0295 | 4.4841 | 4.9947 |
| (0.036, 0.125, 0) | 1.2901 | 1.4762 | 1.5076 | 4.0302 | 4.7658 | 4.8229 |
| (0.054, 0.062, 0.125) | 1.4998 | 1.5855 | 1.6822 | 4.0311 | 4.6290 | 4.9401 |
| (0.393, −0.25, −0.25) | 1.7912 | 1.9084 | 1.9781 | 5.0621 | 5.0957 | 5.1393 |
| (0.429, −0.25, 0.5) | 1.7841 | 1.9203 | 1.9773 | 5.1318 | 5.2168 | 5.2589 |
| (0.393, −0.25, 0.5) | 1.7893 | 1.9121 | 1.9764 | 5.0554 | 5.1128 | 5.1286 |
| (0, 0.062, 0.25) | 1.5608 | 1.6035 | 1.7234 | 4.0334 | 4.4749 | 5.0008 |
| (0.036, −0.062, −0.25) | 1.5916 | 1.6293 | 1.7452 | 4.0381 | 4.4984 | 5.0014 |
| (0.071, 0.062, 0) | 1.4760 | 1.5960 | 1.6594 | 4.0382 | 4.7808 | 4.8420 |
| (0.464, 0.438, 0) | 1.7333 | 1.7750 | 1.9697 | 5.2164 | 5.4006 | 5.4435 |
| (0.036, 0, 0.25) | 1.6155 | 1.6788 | 1.7567 | 4.0411 | 4.4684 | 5.0241 |
| (0.393, −0.375, 0.25) | 1.7459 | 1.7935 | 1.9679 | 5.0238 | 5.1274 | 5.1645 |
| (0.464, 0.438, 0.25) | 1.7239 | 1.7866 | 1.9679 | 5.2155 | 5.4033 | 5.4418 |
| (0.393, −0.375, 0) | 1.7388 | 1.8019 | 1.9661 | 5.0319 | 5.1068 | 5.1772 |
| (0.036, 0.062, −0.25) | 1.5025 | 1.6387 | 1.6661 | 4.0434 | 4.5149 | 4.9967 |
| (0.464, −0.25, 0) | 1.7702 | 1.8328 | 1.9625 | 5.2652 | 5.3191 | 5.4275 |
| (0.036, −0.062, 0.25) | 1.5644 | 1.6917 | 1.7105 | 4.0478 | 4.4783 | 5.0127 |
| (0.464, 0.438, −0.25) | 1.7044 | 1.8135 | 1.9608 | 5.2162 | 5.4026 | 5.4417 |
| (0.357, −0.25, 0.25) | 1.7876 | 1.8336 | 1.9603 | 4.9824 | 5.0002 | 5.0790 |
| (0.464, 0.438, 0.5) | 1.7003 | 1.8200 | 1.9587 | 5.2153 | 5.4055 | 5.4398 |
| (0.464, −0.25, −0.25) | 1.7601 | 1.8463 | 1.9587 | 5.2629 | 5.3237 | 5.4250 |
| (0.071, −0.125, 0) | 1.4595 | 1.6172 | 1.6466 | 4.0512 | 4.7845 | 4.8252 |
| (0.393, −0.188, 0) | 1.7954 | 1.8640 | 1.9578 | 5.0865 | 5.1276 | 5.1759 |
| (0.357, −0.25, 0) | 1.7732 | 1.8529 | 1.9547 | 4.9660 | 5.0236 | 5.0720 |
| (0.393, −0.188, 0.25) | 1.7888 | 1.8743 | 1.9542 | 5.0870 | 5.1276 | 5.1754 |
| (0.393, −0.375, 0.5) | 1.7095 | 1.8422 | 1.9539 | 5.0243 | 5.1289 | 5.1624 |
| (0.393, −0.375, −0.25) | 1.7067 | 1.8471 | 1.9513 | 5.0325 | 5.1073 | 5.1760 |
| (0.429, −0.188, 0) | 1.7740 | 1.8435 | 1.9507 | 5.1931 | 5.2453 | 5.3231 |
| (0.393, −0.188, −0.25) | 1.7820 | 1.8854 | 1.9491 | 5.0822 | 5.1362 | 5.1716 |
| (0.464, −0.25, 0.25) | 1.7464 | 1.8692 | 1.9491 | 5.2497 | 5.3471 | 5.4149 |
| (0.036, 0.062, 0.25) | 1.5292 | 1.5781 | 1.6995 | 4.0608 | 4.4773 | 5.0186 |
| (0.357, −0.25, 0.5) | 1.7624 | 1.8689 | 1.9486 | 4.9689 | 5.0203 | 5.0722 |
| (0.429, −0.188, −0.25) | 1.7641 | 1.8578 | 1.9459 | 5.1911 | 5.2496 | 5.3208 |
| (0.393, −0.188, 0.5) | 1.7772 | 1.8959 | 1.9432 | 5.0826 | 5.1363 | 5.1710 |
| (0.464, −0.25, 0.5) | 1.7405 | 1.8811 | 1.9425 | 5.2485 | 5.3521 | 5.4110 |
| (0.357, −0.188, 0.25) | 1.7895 | 1.8533 | 1.9424 | 4.9793 | 5.0139 | 5.1143 |
| (0, 0.125, −0.25) | 1.3553 | 1.4879 | 1.5678 | 4.0672 | 4.5135 | 4.9741 |
| (0.071, 0, −0.25) | 1.6023 | 1.6910 | 1.7424 | 4.0679 | 4.5485 | 5.0182 |
| (0.429, −0.188, 0.25) | 1.7577 | 1.8694 | 1.9404 | 5.1873 | 5.2555 | 5.3187 |
| (0.5, 0.312, 0) | 1.7461 | 1.7940 | 1.9404 | 5.3565 | 5.3919 | 5.4699 |
| (0, 0.188, 0) | 1.0773 | 1.2986 | 1.3200 | 4.0692 | 4.7570 | 4.8383 |
| (0.357, −0.25, −0.25) | 1.7550 | 1.8852 | 1.9396 | 4.9595 | 5.0438 | 5.0583 |
| (0.357, −0.188, 0) | 1.7839 | 1.8620 | 1.9390 | 4.9582 | 5.0497 | 5.0995 |
| (0.5, 0.312, 0.25) | 1.7394 | 1.8020 | 1.9389 | 5.3524 | 5.3988 | 5.4669 |
| (0.357, −0.312, 0.25) | 1.7448 | 1.7748 | 1.9385 | 4.9889 | 5.0112 | 5.0749 |
| (0.036, −0.188, 0) | 1.1538 | 1.3647 | 1.3868 | 4.0729 | 4.7634 | 4.8341 |
| (0.071, −0.062, −0.25) | 1.6179 | 1.6539 | 1.7627 | 4.0739 | 4.5448 | 5.0142 |

BoltzTraP2 returned 2.0589 eV for the valence band's top and 3.9505 eV for the conduction band's bottom. Their difference is a gap of 1.892 eV, against 1.855 eV in the run that relaxed the cell, which had rVV10 and other settings. A semilocal gap is too narrow, and a hybrid functional widens it by mixing in exact exchange. In separate runs in our DFT code, the dielectric-dependent hybrid of r²SCAN made this state's gap 1.972 eV wider than r²SCAN did, so for transport the two sides were moved that much further apart. That matters only for carriers that heat excites across it, and leaves the masses as they are.

A series can swing between its points, so 40 further k-points beside the edges were calculated and kept out of the fit:

| k | V1 calculated | V1 fitted | C1 calculated | C1 fitted |
| --- | --- | --- | --- | --- |
| (−0.005, −0.005, 0.014) | 1.7655 | 1.7655 | 3.9511 | 3.9511 |
| (−0.004, 0.014, −0.079) | 1.7612 | 1.7614 | 3.9581 | 3.9576 |
| (0.014, −0.035, −0.048) | 1.7555 | 1.7554 | 3.9587 | 3.9585 |
| (0.025, 0.028, −0.205) | 1.7272 | 1.7273 | 4.0036 | 4.0021 |
| (−0.005, 0.12, 0.014) | 1.5741 | 1.5733 | 4.0006 | 4.0011 |
| (−0.004, 0.139, −0.079) | 1.5076 | 1.5079 | 4.0228 | 4.0233 |
| (0.014, 0.09, −0.048) | 1.6307 | 1.6306 | 3.9857 | 3.9851 |
| (0.025, 0.153, −0.205) | 1.4409 | 1.4416 | 4.0829 | 4.0840 |
| (0.066, −0.005, 0.014) | 1.7628 | 1.7628 | 4.0074 | 4.0070 |
| (0.068, 0.014, −0.079) | 1.7410 | 1.7406 | 4.0144 | 4.0185 |
| (0.085, −0.035, −0.048) | 1.7718 | 1.7726 | 4.0396 | 4.0420 |
| (0.097, 0.028, −0.205) | 1.6957 | 1.6969 | 4.1029 | 4.1004 |
| (0.066, 0.12, 0.014) | 1.5011 | 1.4998 | 4.0715 | 4.0716 |
| (0.068, 0.139, −0.079) | 1.4299 | 1.4332 | 4.0925 | 4.0914 |
| (0.085, 0.09, −0.048) | 1.5746 | 1.5759 | 4.0822 | 4.0831 |
| (0.097, 0.153, −0.205) | 1.3807 | 1.3802 | 4.1913 | 4.1896 |
| (0.066, −0.13, 0.014) | 1.6240 | 1.6251 | 4.0486 | 4.0482 |
| (0.068, −0.111, −0.079) | 1.6848 | 1.6832 | 4.0400 | 4.0451 |
| (0.085, −0.16, −0.048) | 1.5791 | 1.5783 | 4.1006 | 4.1019 |
| (0.097, −0.097, −0.205) | 1.7474 | 1.7470 | 4.1099 | 4.1080 |
| (0.423, −0.38, 0.014) | 2.0225 | 2.0225 | 5.0716 | 5.0714 |
| (0.425, −0.361, −0.079) | 2.0260 | 2.0257 | 5.0828 | 5.0820 |
| (0.442, −0.41, −0.048) | 2.0361 | 2.0360 | 5.1010 | 5.1007 |
| (0.454, −0.347, −0.205) | 2.0322 | 2.0321 | 5.1543 | 5.1530 |
| (0.423, −0.38, −0.485) | 2.0073 | 2.0074 | 5.0604 | 5.0605 |
| (0.425, −0.361, 0.421) | 2.0170 | 2.0165 | 5.0632 | 5.0628 |
| (0.442, −0.41, 0.452) | 2.0250 | 2.0248 | 5.0886 | 5.0885 |
| (0.454, −0.347, 0.296) | 2.0286 | 2.0283 | 5.1345 | 5.1337 |
| (0.495, 0.37, 0.014) | 1.9832 | 1.9833 | 5.2838 | 5.2840 |
| (0.496, 0.389, −0.079) | 2.0014 | 2.0013 | 5.2499 | 5.2497 |
| (−0.486, 0.34, −0.048) | 1.9963 | 1.9962 | 5.2648 | 5.2676 |
| (−0.475, 0.403, −0.205) | 2.0446 | 2.0447 | 5.1632 | 5.1630 |
| (0.495, 0.495, 0.014) | 2.0577 | 2.0577 | 5.1613 | 5.1613 |
| (0.496, −0.486, −0.079) | 2.0584 | 2.0583 | 5.1610 | 5.1611 |
| (−0.486, 0.465, −0.048) | 2.0578 | 2.0579 | 5.1580 | 5.1580 |
| (−0.475, −0.472, −0.205) | 2.0243 | 2.0242 | 5.1733 | 5.1730 |
| (0.495, 0.495, −0.485) | 2.0470 | 2.0470 | 5.1608 | 5.1608 |
| (0.496, −0.486, 0.421) | 2.0486 | 2.0487 | 5.1604 | 5.1604 |
| (−0.486, 0.465, 0.452) | 2.0471 | 2.0471 | 5.1566 | 5.1567 |
| (−0.475, −0.472, 0.296) | 2.0169 | 2.0169 | 5.1734 | 5.1732 |

Over all the bands, weighted by how near each level is to its edge, the root mean square miss is 1.3 meV. The series doesn't overshoot the calculated edges.

#### Valleys and band edges

A valley is a minimum of a band's distance from the gap. Minima with a barrier of under 15 meV between them count as one valley, which is placed at a point of symmetry if it holds one, and its depth is that of its lowest point. These lie within 0.3 eV of their edge. Copies are those that symmetry makes, less any that are joined in that way, and more copies or bands hold more carriers at the same energy.

| Carriers | k | Depth (eV) | Copies | Bands |
| --- | --- | --- | --- | --- |
| holes | (0.5, 0.5, 0) | 0.000 | 1 | 1 |
| holes | (0.433, −0.306, −0.458) | 0.128 | 2 | 1 |
| electrons | (0, 0, 0) | 0.000 | 1 | 1 |
| electrons | (0, 0, 0.5) | 0.258 | 1 | 1 |

The highest valence band is 1.26 eV wide among the calculated points, and the lowest conduction band 1.65 eV.

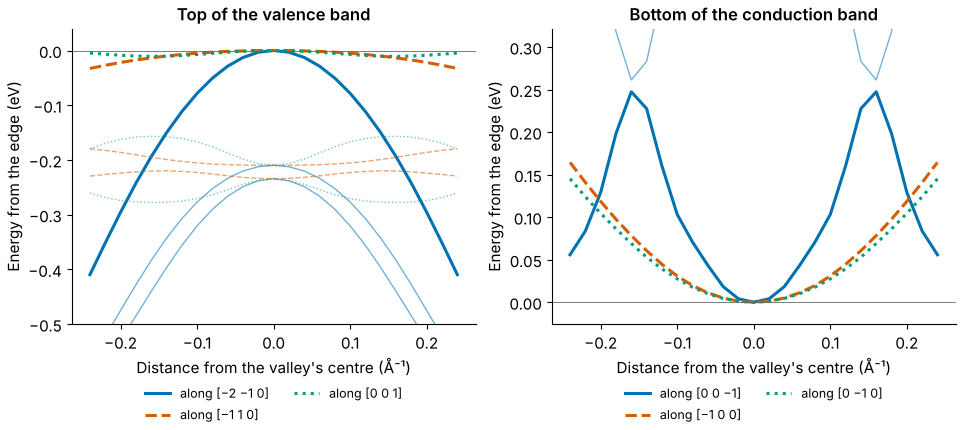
The interpolated bands of ordering F1-81 of LiAgH2O2 (S1) near each edge, in r²SCAN, along the three principal axes of that side's conductivity. Thick lines are the band at the edge, and thin ones any of the next three that come into view. The two panels have their own scales.

The band at the holes' edge, in eV from that edge, through k = (0.5, 0.5, 0):

| Distance (Å⁻¹) | Along [−2 −1 0] | Along [−1 1 0] | Along [0 0 1] |
| --- | --- | --- | --- |
| −0.24 | −0.4096 | −0.0328 | −0.0046 |
| −0.22 | −0.3517 | −0.0270 | −0.0067 |
| −0.20 | −0.2956 | −0.0218 | −0.0086 |
| −0.18 | −0.2427 | −0.0173 | −0.0101 |
| −0.16 | −0.1941 | −0.0134 | −0.0107 |
| −0.14 | −0.1503 | −0.0100 | −0.0104 |
| −0.12 | −0.1117 | −0.0072 | −0.0092 |
| −0.10 | −0.0783 | −0.0048 | −0.0073 |
| −0.08 | −0.0505 | −0.0030 | −0.0052 |
| −0.06 | −0.0286 | −0.0016 | −0.0031 |
| −0.04 | −0.0127 | −0.0007 | −0.0014 |
| −0.02 | −0.0031 | −0.0001 | −0.0003 |
| 0.00 | 0.0001 | 0.0001 | 0.0001 |
| 0.02 | −0.0031 | −0.0001 | −0.0003 |
| 0.04 | −0.0127 | −0.0007 | −0.0014 |
| 0.06 | −0.0286 | −0.0016 | −0.0031 |
| 0.08 | −0.0505 | −0.0030 | −0.0052 |
| 0.10 | −0.0783 | −0.0048 | −0.0073 |
| 0.12 | −0.1117 | −0.0072 | −0.0092 |
| 0.14 | −0.1503 | −0.0100 | −0.0104 |
| 0.16 | −0.1941 | −0.0134 | −0.0107 |
| 0.18 | −0.2427 | −0.0173 | −0.0101 |
| 0.20 | −0.2956 | −0.0218 | −0.0086 |
| 0.22 | −0.3517 | −0.0270 | −0.0067 |
| 0.24 | −0.4096 | −0.0328 | −0.0046 |

Its rise is its mean move away from the gap at ±0.04 Å⁻¹, and a parabola has m/mₑ = 3.81 eV Å² × k² over that rise. These masses are the fitted series' at this one point, and the next section's average over all the warm carriers. A rise that is smaller than the fit's miss of 1.3 meV gives only a rough one.

| Along | Rise (meV) | Mass (mₑ) |
| --- | --- | --- |
| [−2 −1 0] | 12.80 | 0.48 |
| [−1 1 0] | 0.80 | 7.6 |
| [0 0 1] | 1.50 | 4.1 |

The band at the electrons' edge, in eV from that edge, through k = (0, 0, 0):

| Distance (Å⁻¹) | Along [0 0 −1] | Along [−1 0 0] | Along [0 −1 0] |
| --- | --- | --- | --- |
| −0.24 | 0.0558 | 0.1644 | 0.1452 |
| −0.22 | 0.0837 | 0.1408 | 0.1240 |
| −0.20 | 0.1291 | 0.1185 | 0.1045 |
| −0.18 | 0.1983 | 0.0976 | 0.0862 |
| −0.16 | 0.2474 | 0.0783 | 0.0690 |
| −0.14 | 0.2276 | 0.0606 | 0.0530 |
| −0.12 | 0.1603 | 0.0446 | 0.0392 |
| −0.10 | 0.1032 | 0.0308 | 0.0274 |
| −0.08 | 0.0707 | 0.0196 | 0.0176 |
| −0.06 | 0.0434 | 0.0111 | 0.0100 |
| −0.04 | 0.0184 | 0.0049 | 0.0044 |
| −0.02 | 0.0040 | 0.0012 | 0.0011 |
| 0.00 | 0.0000 | 0.0000 | 0.0000 |
| 0.02 | 0.0040 | 0.0012 | 0.0011 |
| 0.04 | 0.0184 | 0.0049 | 0.0044 |
| 0.06 | 0.0434 | 0.0111 | 0.0100 |
| 0.08 | 0.0707 | 0.0196 | 0.0176 |
| 0.10 | 0.1032 | 0.0308 | 0.0274 |
| 0.12 | 0.1603 | 0.0446 | 0.0392 |
| 0.14 | 0.2276 | 0.0606 | 0.0530 |
| 0.16 | 0.2474 | 0.0783 | 0.0690 |
| 0.18 | 0.1983 | 0.0976 | 0.0862 |
| 0.20 | 0.1291 | 0.1185 | 0.1045 |
| 0.22 | 0.0837 | 0.1408 | 0.1240 |
| 0.24 | 0.0558 | 0.1644 | 0.1452 |

Its rises and masses are found in the same way.

| Along | Rise (meV) | Mass (mₑ) |
| --- | --- | --- |
| [0 0 −1] | 18.40 | 0.33 |
| [−1 0 0] | 4.90 | 1.2 |
| [0 −1 0] | 4.40 | 1.4 |

#### Effective masses

The mass that counts for conduction averages over every valley and band that the carriers occupy. With one time τ between collisions, σ = ne²τ/m, so the calculated σ/τ and n give the tensor 1/m without any knowledge of τ.

For holes at 300 K, BoltzTraP2 returned these densities and conductivities, with σ/τ in 10¹⁶ S/(m s):

| Fermi level into the band (eV) | Holes per cm³ | xx | xy | xz | yy | yz | zz |
| --- | --- | --- | --- | --- | --- | --- | --- |
| −0.230 | 1.15×10¹⁶ | 0.0422 | 0.0244 | −0.0008 | 0.0210 | −0.0007 | 0.0020 |
| −0.210 | 2.49×10¹⁶ | 0.0915 | 0.0530 | −0.0018 | 0.0455 | −0.0015 | 0.0042 |
| −0.190 | 5.40×10¹⁶ | 0.1983 | 0.1148 | −0.0038 | 0.0987 | −0.0033 | 0.0092 |
| −0.170 | 1.17×10¹⁷ | 0.4298 | 0.2489 | −0.0083 | 0.2140 | −0.0072 | 0.0199 |
| −0.150 | 2.54×10¹⁷ | 0.9311 | 0.5391 | −0.0180 | 0.4636 | −0.0155 | 0.0431 |
| −0.130 | 5.49×10¹⁷ | 2.0151 | 1.1667 | −0.0389 | 1.0034 | −0.0336 | 0.0933 |
| −0.110 | 1.19×10¹⁸ | 4.3533 | 2.5204 | −0.0841 | 2.1679 | −0.0725 | 0.2013 |
| −0.090 | 2.56×10¹⁸ | 9.3682 | 5.4237 | −0.1814 | 4.6661 | −0.1562 | 0.4323 |
| −0.070 | 5.46×10¹⁸ | 19.9952 | 11.5751 | −0.3888 | 9.9635 | −0.3343 | 0.9179 |
| −0.050 | 1.15×10¹⁹ | 41.9674 | 24.2901 | −0.8230 | 20.9303 | −0.7049 | 1.9071 |
| −0.030 | 2.35×10¹⁹ | 85.2792 | 49.3403 | −1.6986 | 42.6062 | −1.4448 | 3.8022 |
| −0.010 | 4.55×10¹⁹ | 163.8190 | 94.7216 | −3.3430 | 82.1238 | −2.8145 | 7.0807 |
| +0.010 | 8.16×10¹⁹ | 289.6520 | 167.3190 | −6.0883 | 146.0800 | −5.0694 | 12.0307 |

Between those rows, the 1.0×10¹⁷ holes per cm³ of a net doping of 10¹⁷ have this σ/τ, in the same unit:

```
    0.3669     0.2125    -0.0071
    0.2125     0.1827    -0.0061
   -0.0071    -0.0061     0.0170
```

Dividing by ne²/mₑ = 0.2818, also in that unit, gives 1/m in 1/mₑ:

```
    1.302     0.754    -0.025
    0.754     0.648    -0.022
   -0.025    -0.022     0.060
```

Its principal masses are 0.56 along [2 1 0], 6.5 along [−1 1 0] and 17 along [0 0 1]. The conductivity mass of grains side by side is their harmonic mean, 1.49 mₑ. The Fermi level lies 0.174 eV from the edge, inside the gap, where one parabolic band of free electrons would hold 2.98×10¹⁶ per cm³. The density-of-states mass is therefore (1.00×10¹⁷/2.98×10¹⁶)^(2/3) = 2.24 mₑ.

With four different tenths of the k-points left out of the fit, though never the two at the edges, the conductivity mass is 1.492, 1.492, 1.492 and 1.493. Its largest change, 0.0013 mₑ, is taken as the error from the sampling.

For electrons at 300 K, BoltzTraP2 returned these densities and conductivities, with σ/τ in 10¹⁶ S/(m s):

| Fermi level into the band (eV) | Electrons per cm³ | xx | xy | xz | yy | yz | zz |
| --- | --- | --- | --- | --- | --- | --- | --- |
| −0.190 | 1.25×10¹⁶ | 0.0286 | 0.0001 | 0.0076 | 0.0247 | 0.0016 | 0.0991 |
| −0.170 | 2.71×10¹⁶ | 0.0621 | 0.0002 | 0.0164 | 0.0536 | 0.0035 | 0.2149 |
| −0.150 | 5.86×10¹⁶ | 0.1345 | 0.0004 | 0.0355 | 0.1161 | 0.0075 | 0.4656 |
| −0.130 | 1.27×10¹⁷ | 0.2913 | 0.0008 | 0.0768 | 0.2513 | 0.0162 | 1.0079 |
| −0.110 | 2.74×10¹⁷ | 0.6297 | 0.0018 | 0.1659 | 0.5433 | 0.0350 | 2.1789 |
| −0.090 | 5.91×10¹⁷ | 1.3570 | 0.0038 | 0.3575 | 1.1708 | 0.0754 | 4.6951 |
| −0.070 | 1.27×10¹⁸ | 2.9049 | 0.0081 | 0.7649 | 2.5062 | 0.1615 | 10.0495 |
| −0.050 | 2.68×10¹⁸ | 6.1352 | 0.0168 | 1.6135 | 5.2923 | 0.3413 | 21.2174 |
| −0.030 | 5.52×10¹⁸ | 12.6231 | 0.0339 | 3.3131 | 10.8858 | 0.7025 | 43.6270 |
| −0.010 | 1.09×10¹⁹ | 24.8160 | 0.0646 | 6.4976 | 21.3879 | 1.3778 | 85.6813 |
| +0.010 | 2.01×10¹⁹ | 45.5877 | 0.1161 | 11.9346 | 39.2445 | 2.5011 | 157.2570 |
| +0.030 | 3.43×10¹⁹ | 77.0622 | 0.2032 | 20.3436 | 66.2013 | 4.0860 | 266.1420 |
| +0.050 | 5.41×10¹⁹ | 119.7330 | 0.3582 | 32.3587 | 102.5280 | 5.9210 | 416.5250 |
| +0.070 | 7.95×10¹⁹ | 172.8200 | 0.6169 | 48.5515 | 147.3990 | 7.6286 | 611.9760 |

Between those rows, the 1.0×10¹⁷ electrons per cm³ of a net doping of 10¹⁷ have this σ/τ, in the same unit:

```
    0.2295     0.0006     0.0605
    0.0006     0.1980     0.0128
    0.0605     0.0128     0.7942
```

Dividing by ne²/mₑ = 0.2818, also in that unit, gives 1/m in 1/mₑ:

```
    0.814     0.002     0.215
    0.002     0.703     0.045
    0.215     0.045     2.819
```

Its principal masses are 0.35 along [0 0 1], 1.3 along [1 0 0] and 1.4 along [0 1 0]. The conductivity mass of grains side by side is their harmonic mean, 0.692 mₑ. The Fermi level lies 0.136 eV from the edge, inside the gap, where one parabolic band of free electrons would hold 1.29×10¹⁷ per cm³. The density-of-states mass is therefore (1.00×10¹⁷/1.29×10¹⁷)^(2/3) = 0.843 mₑ.

With four different tenths of the k-points left out of the fit, though never the two at the edges, the conductivity mass is 0.6901, 0.7043, 0.6996 and 0.7040. Its largest change, 0.012 mₑ, is taken as the error from the sampling. BoltzTraP2's four fits and sums, for both carriers, took 46 s on 4 CPUs (Intel Xeon @ 2.80GHz).

Hotter carriers reach further from the edge, where a band is no longer a parabola and other valleys begin:

| Carriers | T (K) | Lightest | Middle | Heaviest | Conductivity mass | Density-of-states mass |
| --- | --- | --- | --- | --- | --- | --- |
| holes | 300 | 0.556 | 6.51 | 16.8 | 1.49 | 2.24 |
| holes | 600 | 0.653 | 5.66 | 16.5 | 1.70 | 2.11 |
| holes | 900 | 0.767 | 4.56 | 16.7 | 1.89 | 2.21 |
| electrons | 300 | 0.352 | 1.26 | 1.43 | 0.692 | 0.843 |
| electrons | 600 | 0.359 | 1.35 | 1.54 | 0.719 | 0.870 |
| electrons | 900 | 0.382 | 1.43 | 1.67 | 0.766 | 0.897 |

#### The undoped crystal

A band holds carriers as N = 2(m kT/2πħ²)^(3/2) levels at its edge would, with m the density-of-states mass above. Heat then excites nᵢ = √(N_c N_v) exp(−E_g/2kT) of each kind. The gap is 1.892 + 1.972 = 3.864 eV, with the correction from the dielectric-dependent hybrid of r²SCAN, and is kept at its value for atoms at rest. Hybrids differ in how much exact exchange they mix in, and so in the gap. In the calculation of this polymorph's optics, HSE06 widens it by 2.869 − 1.859 = 1.010 eV. That would multiply nᵢ at 300 K by exp((1.972 − 1.010) eV/2kT), which is about 1.2×10⁸, and shows how uncertain nᵢ is.

| T (K) | N_c (per cm³) | N_v (per cm³) | E_g/2kT | nᵢ (per cm³) | Fermi level above the valence top (eV) |
| --- | --- | --- | --- | --- | --- |
| 300 | 1.94×10¹⁹ | 8.41×10¹⁹ | 74.72 | 1.43×10⁻¹³ | 1.951 |
| 600 | 5.76×10¹⁹ | 2.18×10²⁰ | 37.36 | 6660 | 1.966 |
| 900 | 1.11×10²⁰ | 4.29×10²⁰ | 24.91 | 3.32×10⁹ | 1.984 |

#### The Hall effect

With one kind of carrier alone, a Hall measurement gives n/r in place of the carriers' density n. With one time between collisions, the factor r is 1 for a single parabolic band, and departs from it where bands are warped or where light and heavy carriers conduct together. The sums were taken on a mesh of 165×99×25. For each carrier, S is the sum of v²(−∂f/∂E) along an axis, in 1/mₑ, and A is that of the slopes times the band's curvature in the plane of two axes, in 1/mₑ². For a field along axis 3, r₃ = A₁₂/(S₁S₂), and likewise for the others. None is given where the carriers would have to move along an axis with a mass over 3, since they would hop. A time that changes with energy would raise r. The fit and these sums took 22 s on 16 CPUs (Intel Xeon @ 2.80GHz).

For electrons, axes 1, 2 and 3 lie along [0 0 −1], [−1 0 0] and [0 −1 0].

| T (K) | Per cm³ | S₁ | S₂ | S₃ | A₂₃ | A₁₃ | A₁₂ | r₁ | r₂ | r₃ |
| --- | --- | --- | --- | --- | --- | --- | --- | --- | --- | --- |
| 300 | 10¹⁷ | 2.842 | 0.7918 | 0.7019 | 0.5567 | 1.976 | 2.232 | 1.00 | 0.99 | 0.99 |
| 300 | 10¹⁹ | 2.820 | 0.7875 | 0.6971 | 0.5500 | 1.946 | 2.202 | 1.00 | 0.99 | 0.99 |
| 300 | 10²⁰ | 2.770 | 0.7367 | 0.6471 | 0.4784 | 1.783 | 2.044 | 1.00 | 0.99 | 1.00 |
| 600 | 10¹⁷ | 2.783 | 0.7388 | 0.6483 | 0.4830 | 1.808 | 2.066 | 1.01 | 1.00 | 1.00 |
| 600 | 10¹⁹ | 2.780 | 0.7358 | 0.6452 | 0.4788 | 1.799 | 2.057 | 1.01 | 1.00 | 1.01 |
| 600 | 10²⁰ | 2.768 | 0.7119 | 0.6212 | 0.4465 | 1.738 | 1.997 | 1.01 | 1.01 | 1.01 |
| 900 | 10¹⁷ | 2.618 | 0.6975 | 0.5993 | 0.4261 | 1.632 | 1.881 | 1.02 | 1.04 | 1.03 |
| 900 | 10¹⁹ | 2.612 | 0.6956 | 0.5971 | 0.4234 | 1.625 | 1.874 | 1.02 | 1.04 | 1.03 |
| 900 | 10²⁰ | 2.555 | 0.6798 | 0.5788 | 0.4018 | 1.561 | 1.807 | 1.02 | 1.06 | 1.04 |

### Ordering S1

#### The bands

The cell, in Å, is the one relaxed in r²SCAN+rVV10, with 12 atoms. Tensors below are in its Cartesian frame, directions in square brackets are the nearest short multiples of its vectors, within 8°, and k-points are fractions of its reciprocal vectors.

```
    3.1235     0.0518     0.0096
   -0.8272     5.4614    -0.0260
   -1.3098    -0.9683     6.7499
```

The density was found in r²SCAN with spin–orbit coupling, in VASP, with plane waves to 500 eV on an 8×5×4 mesh. rVV10, which serves the forces, is left out.

VASP printed these iterations, with the energy, its change and the residuals:

```
       N       E                     dE             d eps       ncg     rms          rms(c)
DAV:   1    -0.991399165463E+02   -0.99140E+02   -0.13566E+00 20565   0.121E+01    0.160E+00
DAV:   2    -0.991339112583E+02    0.60053E-02   -0.78464E-02 27790   0.275E+00    0.130E+00
DAV:   3    -0.991268524142E+02    0.70588E-02   -0.58658E-02 26070   0.219E+00    0.538E-01
DAV:   4    -0.991249091661E+02    0.19432E-02   -0.39685E-03 25210   0.768E-01    0.426E-01
DAV:   5    -0.991238532172E+02    0.10559E-02   -0.36544E-03 25570   0.755E-01    0.878E-02
DAV:   6    -0.991238239053E+02    0.29312E-04   -0.43904E-04 26500   0.191E-01    0.680E-02
DAV:   7    -0.991238254017E+02   -0.14963E-05   -0.92070E-06 13750   0.522E-02
   1 F= -.99123825E+02 E0= -.99123825E+02  d E =-.217445-109  mag=     0.0000     0.0000     0.0000
```

Transport needs the bands' slopes within a few kT of each edge, which a uniform mesh smooths over where a valley is narrow. So the levels were found on a 14×8×6 mesh, and its spacing was then halved, up to three times, wherever a band bends sharply near an edge. That gave 664 distinct k-points, 340 of them on the uniform mesh. 2 valence and 2 conduction bands come within 1.2 eV of the edges, and BoltzTraP2 fitted each by a Fourier series that reaches 160 Å in real space. The density, the levels and the fit took 1805 s on 60 CPUs (Intel Xeon).

These are the levels in eV that VASP returned at the 160 k-points that come nearest to either edge, with the nearest first. V1 is the highest valence level and C1 the lowest conduction level, and each stands for a pair of spinors.

| k | V2 | V1 | C1 | C2 |
| --- | --- | --- | --- | --- |
| (0, 0, 0) | 0.6170 | 1.6299 | 3.9560 | 5.4206 |
| (0.464, −0.375, 0) | 1.3623 | 2.0314 | 5.3489 | 6.3207 |
| (0, 0.031, 0) | 0.6166 | 1.6153 | 3.9605 | 5.4159 |
| (0.018, 0, 0) | 0.6146 | 1.6296 | 3.9616 | 5.4302 |
| (0.5, 0.5, 0) | 1.4753 | 2.0280 | 5.4150 | 6.1042 |
| (0.018, −0.031, 0) | 0.6145 | 1.6234 | 3.9634 | 5.4228 |
| (0.464, −0.438, 0) | 1.3965 | 2.0271 | 5.3679 | 6.1837 |
| (0.429, −0.312, 0) | 1.1462 | 2.0270 | 5.2559 | 6.5935 |
| (0.429, −0.312, 0.083) | 1.1958 | 2.0257 | 5.2130 | 6.5826 |
| (0.018, 0.031, 0) | 0.6143 | 1.6068 | 3.9687 | 5.4280 |
| (0.018, 0, −0.042) | 0.6148 | 1.6314 | 3.9689 | 5.4287 |
| (0.018, 0.031, −0.042) | 0.6150 | 1.6156 | 3.9714 | 5.4159 |
| (0.429, −0.375, 0.083) | 1.2407 | 2.0191 | 5.2231 | 6.3601 |
| (0.464, −0.375, 0.083) | 1.3960 | 2.0190 | 5.2997 | 6.3058 |
| (0, 0.031, −0.042) | 0.6178 | 1.6250 | 3.9729 | 5.4054 |
| (0.464, −0.438, 0.083) | 1.4254 | 2.0179 | 5.3241 | 6.1714 |
| (0.429, −0.375, 0) | 1.1906 | 2.0178 | 5.2706 | 6.3708 |
| (0, 0, 0.042) | 0.6176 | 1.6327 | 3.9731 | 5.4208 |
| (0, 0.062, 0) | 0.6155 | 1.5721 | 3.9738 | 5.4021 |
| (0.018, −0.062, 0) | 0.6134 | 1.5884 | 3.9741 | 5.4064 |
| (0.5, 0.438, 0) | 1.4714 | 2.0155 | 5.4209 | 6.1286 |
| (0.018, −0.031, −0.042) | 0.6138 | 1.6181 | 3.9754 | 5.4321 |
| (0.036, 0, −0.042) | 0.6075 | 1.6297 | 3.9758 | 5.4560 |
| (0.036, −0.031, 0) | 0.6077 | 1.6311 | 3.9773 | 5.4489 |
| (0.036, 0, 0) | 0.6079 | 1.6290 | 3.9781 | 5.4592 |
| (0.036, −0.031, −0.042) | 0.6067 | 1.6246 | 3.9795 | 5.4565 |
| (0.464, −0.375, −0.083) | 1.3182 | 2.0108 | 5.3813 | 6.3143 |
| (0.5, 0.5, 0.083) | 1.4711 | 2.0108 | 5.4065 | 6.0920 |
| (0.036, 0.031, −0.042) | 0.6075 | 1.6061 | 3.9808 | 5.4451 |
| (0, 0.062, −0.042) | 0.6172 | 1.5885 | 3.9815 | 5.3826 |
| (0.393, −0.25, 0.083) | 0.9359 | 2.0092 | 5.1496 | 6.9043 |
| (0, 0.031, 0.042) | 0.6165 | 1.6111 | 3.9822 | 5.4269 |
| (0.018, 0.062, −0.042) | 0.6144 | 1.5715 | 3.9825 | 5.3950 |
| (0.393, −0.312, 0.083) | 0.9776 | 2.0070 | 5.1428 | 6.5983 |
| (0.464, −0.312, 0) | 1.3323 | 2.0070 | 5.3619 | 6.4629 |
| (0.018, 0.062, 0) | 0.6132 | 1.5562 | 3.9845 | 5.4161 |
| (0.036, −0.062, 0) | 0.6067 | 1.6046 | 3.9852 | 5.4292 |
| (0.018, −0.031, 0.042) | 0.6160 | 1.6341 | 3.9854 | 5.4142 |
| (0.429, −0.25, 0) | 1.1147 | 2.0038 | 5.2727 | 6.8068 |
| (0.5, 0.438, 0.083) | 1.4573 | 2.0032 | 5.4278 | 6.1198 |
| (0.036, 0.031, 0) | 0.6074 | 1.5985 | 3.9877 | 5.4589 |
| (0.018, 0, 0.042) | 0.6157 | 1.6335 | 3.9882 | 5.4322 |
| (0.464, −0.438, −0.083) | 1.3592 | 2.0024 | 5.3933 | 6.1737 |
| (0.018, −0.062, −0.042) | 0.6123 | 1.5764 | 3.9906 | 5.4253 |
| (0.393, −0.25, 0) | 0.8816 | 1.9997 | 5.1591 | 6.9092 |
| (0.429, −0.25, 0.083) | 1.1621 | 1.9996 | 5.2379 | 6.7981 |
| (0.018, −0.062, 0.042) | 0.6155 | 1.6056 | 3.9913 | 5.3886 |
| (0.036, −0.062, −0.042) | 0.6053 | 1.5914 | 3.9921 | 5.4465 |
| (0.018, −0.094, 0) | 0.6118 | 1.5262 | 3.9933 | 5.3823 |
| (0.054, 0, −0.042) | 0.5959 | 1.6276 | 3.9933 | 5.5020 |
| (0.429, −0.312, −0.083) | 1.0834 | 1.9971 | 5.2811 | 6.5856 |
| (0.036, 0.062, −0.042) | 0.6069 | 1.5551 | 3.9943 | 5.4252 |
| (0.054, −0.031, −0.042) | 0.5952 | 1.6308 | 3.9945 | 5.5000 |
| (0, 0.094, 0) | 0.6138 | 1.5024 | 3.9955 | 5.3802 |
| (0.393, −0.312, 0) | 0.9191 | 1.9948 | 5.1633 | 6.6036 |
| (0.5, 0.438, −0.083) | 1.4768 | 1.9936 | 5.3977 | 6.1133 |
| (0.429, −0.312, 0.167) | 1.2240 | 1.9930 | 5.1646 | 6.5559 |
| (0.464, 0.5, 0) | 1.4297 | 1.9929 | 5.4137 | 6.0785 |
| (0, 0.094, −0.042) | 0.6160 | 1.5248 | 3.9986 | 5.3541 |
| (0.464, −0.312, 0.083) | 1.3680 | 1.9919 | 5.3120 | 6.4475 |
| (0, 0.062, 0.042) | 0.6148 | 1.5614 | 3.9999 | 5.4224 |
| (0.018, 0.031, 0.042) | 0.6146 | 1.6040 | 3.9999 | 5.4406 |
| (0.054, 0.031, −0.042) | 0.5959 | 1.5968 | 4.0008 | 5.4925 |
| (0.464, −0.312, −0.083) | 1.2836 | 1.9900 | 5.3971 | 6.4585 |
| (0.054, −0.031, 0) | 0.5964 | 1.6382 | 4.0017 | 5.4941 |
| (0.036, −0.094, 0) | 0.6053 | 1.5506 | 4.0018 | 5.4017 |
| (0.393, −0.25, 0.167) | 0.9659 | 1.9888 | 5.1289 | 6.8858 |
| (0.429, −0.375, 0.167) | 1.2717 | 1.9877 | 5.1688 | 6.3325 |
| (0.464, 0.5, 0.083) | 1.4509 | 1.9876 | 5.3800 | 6.0700 |
| (0.393, −0.312, 0.167) | 1.0132 | 1.9875 | 5.1114 | 6.5784 |
| (0.054, −0.062, −0.042) | 0.5942 | 1.6062 | 4.0043 | 5.4862 |
| (0.054, 0, 0) | 0.5966 | 1.6282 | 4.0051 | 5.5070 |
| (0.036, 0.062, 0) | 0.6062 | 1.5412 | 4.0059 | 5.4476 |
| (0.429, −0.375, −0.083) | 1.1305 | 1.9841 | 5.2980 | 6.3619 |
| (0.054, −0.062, 0) | 0.5957 | 1.6202 | 4.0069 | 5.4706 |
| (0.036, 0, −0.083) | 0.6081 | 1.6357 | 4.0070 | 5.4534 |
| (0.018, 0.094, 0) | 0.6112 | 1.4800 | 4.0085 | 5.3949 |
| (0.036, −0.031, 0.042) | 0.6095 | 1.6427 | 4.0086 | 5.4421 |
| (0.357, −0.25, 0.083) | 0.7082 | 1.9814 | 5.0751 | 6.8413 |
| (0.5, 0.375, 0) | 1.4613 | 1.9795 | 5.4434 | 6.1907 |
| (0.036, −0.062, 0.042) | 0.6092 | 1.6225 | 4.0118 | 5.4132 |
| (0.429, −0.25, −0.083) | 1.0511 | 1.9783 | 5.2923 | 6.7978 |
| (0.393, −0.188, 0.083) | 0.9100 | 1.9775 | 5.1832 | 7.2021 |
| (0.018, −0.094, −0.042) | 0.6102 | 1.5082 | 4.0141 | 5.4082 |
| (0.036, 0, 0.042) | 0.6093 | 1.6340 | 4.0141 | 5.4629 |
| (0.464, −0.438, 0.167) | 1.4411 | 1.9762 | 5.2737 | 6.1399 |
| (0.429, −0.438, 0.083) | 1.2927 | 1.9757 | 5.2720 | 6.1604 |
| (0.464, −0.375, 0.167) | 1.4137 | 1.9755 | 5.2469 | 6.2736 |
| (0.036, 0.094, −0.042) | 0.6054 | 1.4791 | 4.0159 | 5.3976 |
| (0.036, 0.062, −0.083) | 0.6085 | 1.5741 | 4.0164 | 5.4045 |
| (0.054, 0.062, −0.042) | 0.5951 | 1.5398 | 4.0165 | 5.4723 |
| (0.357, −0.25, 0.167) | 0.7423 | 1.9743 | 5.0856 | 6.8312 |
| (0.054, 0.031, 0) | 0.5961 | 1.5907 | 4.0172 | 5.5077 |
| (0.429, −0.438, 0) | 1.2450 | 1.9720 | 5.3204 | 6.1684 |
| (0.5, 0.375, 0.083) | 1.4384 | 1.9718 | 5.4631 | 6.1867 |
| (0.357, −0.188, 0.083) | 0.6812 | 1.9715 | 5.0937 | 7.2226 |
| (0.393, −0.188, 0) | 0.8603 | 1.9710 | 5.1802 | 7.2047 |
| (0.018, 0.062, 0.042) | 0.6129 | 1.5471 | 4.0200 | 5.4376 |
| (0.054, −0.094, 0) | 0.5945 | 1.5750 | 4.0208 | 5.4389 |
| (0, 0.062, −0.083) | 0.6199 | 1.6093 | 4.0224 | 5.3653 |
| (0.054, −0.094, −0.042) | 0.5927 | 1.5550 | 4.0226 | 5.4619 |
| (0, 0, 0.083) | 0.6189 | 1.6411 | 4.0232 | 5.4216 |
| (0.036, −0.094, 0.042) | 0.6082 | 1.5744 | 4.0237 | 5.3788 |
| (0.429, −0.25, 0.167) | 1.1861 | 1.9661 | 5.1978 | 6.7740 |
| (0, 0.125, 0) | 0.6115 | 1.4093 | 4.0249 | 5.3510 |
| (0.036, −0.125, 0) | 0.6037 | 1.4715 | 4.0264 | 5.3682 |
| (0.357, −0.188, 0.167) | 0.7087 | 1.9644 | 5.1166 | 7.2139 |
| (0.464, 0.5, −0.083) | 1.4015 | 1.9640 | 5.4288 | 6.0637 |
| (0.393, −0.375, 0.083) | 1.0347 | 1.9635 | 5.1696 | 6.3189 |
| (0.036, 0.031, 0.042) | 0.6083 | 1.5971 | 4.0281 | 5.4729 |
| (0.5, 0.5, 0.167) | 1.4614 | 1.9621 | 5.3838 | 6.0588 |
| (0.464, −0.375, −0.167) | 1.2743 | 1.9602 | 5.3879 | 6.2888 |
| (0.464, −0.25, 0) | 1.3100 | 1.9599 | 5.4046 | 6.5837 |
| (0.5, 0.438, 0.167) | 1.4383 | 1.9592 | 5.4171 | 6.0895 |
| (0.036, 0.094, 0) | 0.6042 | 1.4593 | 4.0318 | 5.4259 |
| (0.357, −0.25, 0) | 0.6500 | 1.9590 | 5.0513 | 6.8425 |
| (0.036, −0.062, −0.083) | 0.6048 | 1.5848 | 4.0322 | 5.4638 |
| (0.071, 0, −0.083) | 0.5803 | 1.6292 | 4.0331 | 5.5604 |
| (0.429, −0.188, 0) | 1.0967 | 1.9570 | 5.3139 | 6.9756 |
| (0.393, −0.188, 0.167) | 0.9340 | 1.9569 | 5.1739 | 7.1866 |
| (0.5, 0.375, −0.083) | 1.4741 | 1.9541 | 5.4093 | 6.1721 |
| (0.054, 0.062, 0) | 0.5949 | 1.5274 | 4.0374 | 5.4959 |
| (0.071, −0.062, 0) | 0.5802 | 1.6353 | 4.0386 | 5.5305 |
| (0.429, −0.188, 0.083) | 1.1409 | 1.9500 | 5.2898 | 6.9712 |
| (0.464, 0.5, 0.167) | 1.4612 | 1.9492 | 5.3367 | 6.0403 |
| (0.393, −0.375, 0) | 0.9736 | 1.9489 | 5.1988 | 6.3225 |
| (0.071, 0, 0) | 0.5812 | 1.6273 | 4.0421 | 5.5729 |
| (0.464, −0.438, −0.167) | 1.3240 | 1.9479 | 5.3935 | 6.1443 |
| (0.321, −0.188, 0.167) | 0.5438 | 1.9474 | 5.0667 | 7.0339 |
| (0.464, −0.312, 0.167) | 1.3848 | 1.9473 | 5.2611 | 6.4160 |
| (0.464, −0.25, −0.083) | 1.2590 | 1.9468 | 5.4381 | 6.5793 |
| (0.429, −0.438, 0.167) | 1.3245 | 1.9458 | 5.2153 | 6.1340 |
| (0.393, −0.375, 0.167) | 1.0755 | 1.9447 | 5.1290 | 6.2991 |
| (0.464, −0.312, −0.167) | 1.2328 | 1.9439 | 5.4079 | 6.4356 |
| (0.071, −0.062, −0.083) | 0.5780 | 1.6113 | 4.0476 | 5.5586 |
| (0.018, 0.094, 0.042) | 0.6105 | 1.4651 | 4.0480 | 5.4229 |
| (0.464, −0.25, 0.083) | 1.3454 | 1.9425 | 5.3585 | 6.5699 |
| (0.393, −0.25, 0.25) | 0.9691 | 1.9416 | 5.1039 | 6.8590 |
| (0.5, 0.438, −0.167) | 1.4746 | 1.9412 | 5.3650 | 6.0784 |
| (0.036, 0.062, 0.042) | 0.6066 | 1.5336 | 4.0503 | 5.4702 |
| (0.357, −0.312, 0.167) | 0.7928 | 1.9405 | 5.0804 | 6.4847 |
| (0.071, 0.062, −0.083) | 0.5803 | 1.5423 | 4.0517 | 5.5121 |
| (0.393, −0.312, 0.25) | 1.0226 | 1.9388 | 5.0784 | 6.5498 |
| (0.357, −0.25, 0.25) | 0.7504 | 1.9382 | 5.0808 | 6.8148 |
| (0.429, −0.188, −0.083) | 1.0341 | 1.9365 | 5.3249 | 6.9644 |
| (0, 0.125, −0.083) | 0.6178 | 1.4678 | 4.0552 | 5.2954 |
| (0.429, −0.312, 0.25) | 1.2275 | 1.9345 | 5.1240 | 6.5206 |
| (0.464, 0.438, 0) | 1.4571 | 1.9336 | 5.4767 | 6.0240 |
| (0.464, 0.438, 0.083) | 1.4683 | 1.9330 | 5.4567 | 6.0197 |
| (0.036, 0.125, −0.083) | 0.6058 | 1.4108 | 4.0582 | 5.3352 |
| (0, 0.062, 0.083) | 0.6149 | 1.5577 | 4.0583 | 5.4422 |
| (0.5, 0.375, 0.167) | 1.4105 | 1.9323 | 5.4635 | 6.1610 |
| (0.321, −0.25, 0.167) | 0.5707 | 1.9314 | 5.0469 | 6.6490 |
| (0.429, −0.375, 0.25) | 1.2797 | 1.9287 | 5.1226 | 6.2958 |
| (0.429, −0.25, −0.167) | 0.9852 | 1.9277 | 5.2914 | 6.7735 |
| (0.321, −0.188, 0.25) | 0.5573 | 1.9263 | 5.1009 | 7.0337 |
| (0.036, 0.125, 0) | 0.6015 | 1.3563 | 4.0648 | 5.3948 |
| (0.5, 0.312, 0) | 1.4486 | 1.9255 | 5.4894 | 6.2666 |
| (0.429, −0.375, −0.167) | 1.0763 | 1.9235 | 5.2979 | 6.3365 |
| (0.071, −0.125, 0) | 0.5778 | 1.5372 | 4.0687 | 5.4506 |

BoltzTraP2 returned 2.0349 eV for the valence band's top and 3.9560 eV for the conduction band's bottom. Their difference is a gap of 1.921 eV, against 1.898 eV in the run that relaxed the cell, which had rVV10 and other settings, and no spin–orbit coupling. A semilocal gap is too narrow, and a hybrid functional widens it by mixing in exact exchange. In separate runs in our DFT code, the dielectric-dependent hybrid of r²SCAN made this state's gap 2.059 eV wider than r²SCAN did, so for transport the two sides were moved that much further apart. That matters only for carriers that heat excites across it, and leaves the masses as they are.

A series can swing between its points, so 40 further k-points beside the edges were calculated and kept out of the fit:

| k | V1 calculated | V1 fitted | C1 calculated | C1 fitted |
| --- | --- | --- | --- | --- |
| (−0.005, −0.005, 0.005) | 1.6292 | 1.6292 | 3.9565 | 3.9565 |
| (−0.004, 0.014, −0.026) | 1.6309 | 1.6309 | 3.9636 | 3.9636 |
| (0.014, −0.035, −0.016) | 1.6152 | 1.6153 | 3.9645 | 3.9645 |
| (0.025, 0.028, −0.068) | 1.6221 | 1.6222 | 3.9902 | 3.9903 |
| (−0.005, 0.12, 0.005) | 1.4321 | 1.4322 | 4.0190 | 4.0190 |
| (−0.004, 0.139, −0.026) | 1.3852 | 1.3850 | 4.0339 | 4.0339 |
| (0.014, 0.09, −0.016) | 1.5038 | 1.5038 | 3.9955 | 3.9955 |
| (0.025, 0.153, −0.068) | 1.3146 | 1.3145 | 4.0713 | 4.0714 |
| (0.066, −0.005, 0.005) | 1.6328 | 1.6328 | 4.0333 | 4.0333 |
| (0.068, 0.014, −0.026) | 1.6116 | 1.6117 | 4.0216 | 4.0217 |
| (0.085, −0.035, −0.016) | 1.6463 | 1.6463 | 4.0556 | 4.0556 |
| (0.097, 0.028, −0.068) | 1.5868 | 1.5868 | 4.0801 | 4.0802 |
| (0.066, 0.12, 0.005) | 1.3402 | 1.3400 | 4.1290 | 4.1291 |
| (0.068, 0.139, −0.026) | 1.2816 | 1.2822 | 4.1240 | 4.1240 |
| (0.085, 0.09, −0.016) | 1.4338 | 1.4336 | 4.1218 | 4.1219 |
| (0.097, 0.153, −0.068) | 1.2304 | 1.2303 | 4.1870 | 4.1873 |
| (0.066, −0.13, 0.005) | 1.5178 | 1.5178 | 4.0666 | 4.0666 |
| (0.068, −0.111, −0.026) | 1.5469 | 1.5469 | 4.0469 | 4.0469 |
| (0.085, −0.16, −0.016) | 1.4598 | 1.4598 | 4.1173 | 4.1172 |
| (0.097, −0.097, −0.068) | 1.5944 | 1.5945 | 4.0914 | 4.0914 |
| (0.423, −0.38, 0.005) | 2.0093 | 2.0092 | 5.2612 | 5.2613 |
| (0.425, −0.361, −0.026) | 2.0118 | 2.0117 | 5.2668 | 5.2668 |
| (0.442, −0.41, −0.016) | 2.0142 | 2.0139 | 5.3248 | 5.3250 |
| (0.454, −0.347, −0.068) | 2.0144 | 2.0143 | 5.3516 | 5.3517 |
| (0.423, −0.38, 0.171) | 1.9794 | 1.9794 | 5.1607 | 5.1608 |
| (0.425, −0.361, 0.14) | 2.0038 | 2.0038 | 5.1746 | 5.1746 |
| (0.442, −0.41, 0.15) | 1.9890 | 1.9890 | 5.2215 | 5.2217 |
| (0.454, −0.347, 0.099) | 2.0158 | 2.0158 | 5.2615 | 5.2615 |
| (0.423, −0.255, 0.005) | 2.0094 | 2.0094 | 5.2520 | 5.2521 |
| (0.425, −0.236, −0.026) | 1.9920 | 1.9920 | 5.2740 | 5.2739 |
| (0.442, −0.285, −0.016) | 2.0127 | 2.0129 | 5.3093 | 5.3088 |
| (0.454, −0.222, −0.068) | 1.9441 | 1.9433 | 5.4117 | 5.4135 |
| (0.495, 0.37, 0.005) | 1.9627 | 1.9626 | 5.4630 | 5.4628 |
| (0.496, 0.389, −0.026) | 1.9763 | 1.9762 | 5.4382 | 5.4379 |
| (−0.486, 0.34, −0.016) | 1.9836 | 1.9836 | 5.4126 | 5.4130 |
| (−0.475, 0.403, −0.068) | 2.0205 | 2.0205 | 5.3399 | 5.3400 |
| (0.495, 0.495, 0.005) | 2.0266 | 2.0267 | 5.4156 | 5.4155 |
| (0.496, −0.486, −0.026) | 2.0264 | 2.0263 | 5.4151 | 5.4151 |
| (−0.486, 0.465, −0.016) | 2.0288 | 2.0289 | 5.4003 | 5.4005 |
| (−0.475, −0.472, −0.068) | 1.9896 | 1.9897 | 5.4185 | 5.4181 |

Over all the bands, weighted by how near each level is to its edge, the root mean square miss is 0.1 meV. The series overshoots the calculated edges by 3 meV at most.

#### Valleys and band edges

A valley is a minimum of a band's distance from the gap. Minima with a barrier of under 15 meV between them count as one valley, which is placed at a point of symmetry if it holds one, and its depth is that of its lowest point. These lie within 0.3 eV of their edge. Copies are those that symmetry makes, less any that are joined in that way, and more copies or bands hold more carriers at the same energy.

| Carriers | k | Depth (eV) | Copies | Bands |
| --- | --- | --- | --- | --- |
| holes | (0.5, 0.5, 0) | 0.000 | 1 | 1 |
| electrons | (0, 0, 0) | 0.000 | 1 | 1 |

The highest valence band is 1.53 eV wide among the calculated points, and the lowest conduction band 1.84 eV.

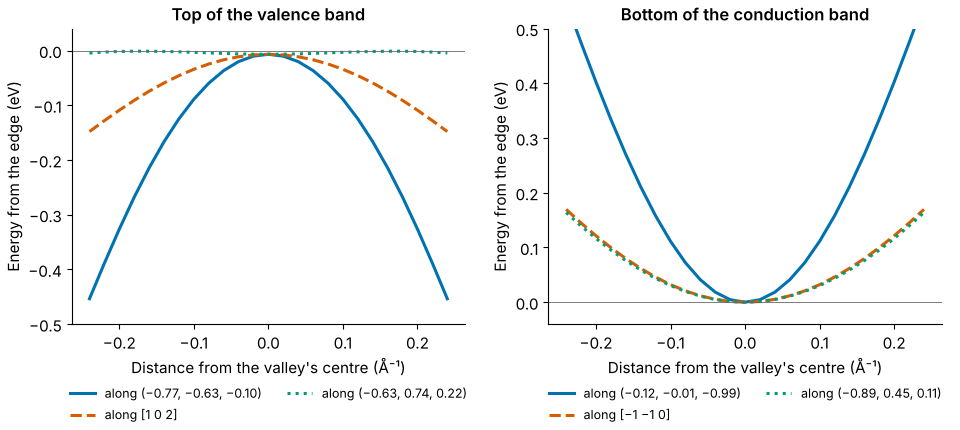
The interpolated bands of ordering S1 of LiAgH2O2 near each edge, in r²SCAN with spin–orbit coupling, along the three principal axes of that side's conductivity. Thick lines are the band at the edge, and thin ones any of the next three that come into view. The two panels have their own scales.

The band at the holes' edge, in eV from that edge, through k = (0.5, 0.5, 0):

| Distance (Å⁻¹) | Along (−0.77, −0.63, −0.10) | Along [1 0 2] | Along (−0.63, 0.74, 0.22) |
| --- | --- | --- | --- |
| −0.24 | −0.4537 | −0.1481 | −0.0046 |
| −0.22 | −0.3888 | −0.1282 | −0.0028 |
| −0.20 | −0.3265 | −0.1091 | −0.0017 |
| −0.18 | −0.2681 | −0.0911 | −0.0012 |
| −0.16 | −0.2146 | −0.0744 | −0.0013 |
| −0.14 | −0.1667 | −0.0593 | −0.0017 |
| −0.12 | −0.1248 | −0.0459 | −0.0024 |
| −0.10 | −0.0891 | −0.0343 | −0.0033 |
| −0.08 | −0.0597 | −0.0246 | −0.0043 |
| −0.06 | −0.0367 | −0.0169 | −0.0053 |
| −0.04 | −0.0202 | −0.0114 | −0.0061 |
| −0.02 | −0.0102 | −0.0080 | −0.0067 |
| 0.00 | −0.0069 | −0.0069 | −0.0069 |
| 0.02 | −0.0102 | −0.0080 | −0.0067 |
| 0.04 | −0.0202 | −0.0114 | −0.0061 |
| 0.06 | −0.0367 | −0.0169 | −0.0053 |
| 0.08 | −0.0597 | −0.0246 | −0.0043 |
| 0.10 | −0.0891 | −0.0343 | −0.0033 |
| 0.12 | −0.1248 | −0.0459 | −0.0024 |
| 0.14 | −0.1667 | −0.0593 | −0.0017 |
| 0.16 | −0.2146 | −0.0744 | −0.0013 |
| 0.18 | −0.2681 | −0.0911 | −0.0012 |
| 0.20 | −0.3265 | −0.1091 | −0.0017 |
| 0.22 | −0.3888 | −0.1282 | −0.0028 |
| 0.24 | −0.4537 | −0.1481 | −0.0046 |

Its rise is its mean move away from the gap at ±0.04 Å⁻¹, and a parabola has m/mₑ = 3.81 eV Å² × k² over that rise. These masses are the fitted series' at this one point, and the next section's average over all the warm carriers.

| Along | Rise (meV) | Mass (mₑ) |
| --- | --- | --- |
| (−0.77, −0.63, −0.10) | 13.30 | 0.46 |
| [1 0 2] | 4.50 | 1.4 |
| (−0.63, 0.74, 0.22) | −0.80 | bends towards the gap |

The band at the electrons' edge, in eV from that edge, through k = (0, 0, 0):

| Distance (Å⁻¹) | Along (−0.12, −0.01, −0.99) | Along [−1 −1 0] | Along (−0.89, 0.45, 0.11) |
| --- | --- | --- | --- |
| −0.24 | 0.5483 | 0.1697 | 0.1639 |
| −0.22 | 0.4743 | 0.1448 | 0.1394 |
| −0.20 | 0.4026 | 0.1215 | 0.1165 |
| −0.18 | 0.3343 | 0.0998 | 0.0954 |
| −0.16 | 0.2701 | 0.0798 | 0.0761 |
| −0.14 | 0.2111 | 0.0618 | 0.0588 |
| −0.12 | 0.1579 | 0.0459 | 0.0435 |
| −0.10 | 0.1114 | 0.0321 | 0.0304 |
| −0.08 | 0.0722 | 0.0207 | 0.0196 |
| −0.06 | 0.0411 | 0.0118 | 0.0111 |
| −0.04 | 0.0184 | 0.0053 | 0.0049 |
| −0.02 | 0.0046 | 0.0013 | 0.0012 |
| 0.00 | 0.0000 | 0.0000 | 0.0000 |
| 0.02 | 0.0046 | 0.0013 | 0.0012 |
| 0.04 | 0.0184 | 0.0053 | 0.0049 |
| 0.06 | 0.0411 | 0.0118 | 0.0111 |
| 0.08 | 0.0722 | 0.0207 | 0.0196 |
| 0.10 | 0.1114 | 0.0321 | 0.0304 |
| 0.12 | 0.1579 | 0.0459 | 0.0435 |
| 0.14 | 0.2111 | 0.0618 | 0.0588 |
| 0.16 | 0.2701 | 0.0798 | 0.0761 |
| 0.18 | 0.3343 | 0.0998 | 0.0954 |
| 0.20 | 0.4026 | 0.1215 | 0.1165 |
| 0.22 | 0.4743 | 0.1448 | 0.1394 |
| 0.24 | 0.5483 | 0.1697 | 0.1639 |

Its rises and masses are found in the same way.

| Along | Rise (meV) | Mass (mₑ) |
| --- | --- | --- |
| (−0.12, −0.01, −0.99) | 18.40 | 0.33 |
| [−1 −1 0] | 5.30 | 1.2 |
| (−0.89, 0.45, 0.11) | 4.90 | 1.2 |

#### Effective masses

The mass that counts for conduction averages over every valley and band that the carriers occupy. With one time τ between collisions, σ = ne²τ/m, so the calculated σ/τ and n give the tensor 1/m without any knowledge of τ.

For holes at 300 K, BoltzTraP2 returned these densities and conductivities, with σ/τ in 10¹⁶ S/(m s):

| Fermi level into the band (eV) | Holes per cm³ | xx | xy | xz | yy | yz | zz |
| --- | --- | --- | --- | --- | --- | --- | --- |
| −0.230 | 1.31×10¹⁶ | 0.0398 | 0.0279 | 0.0056 | 0.0290 | −0.0009 | 0.0245 |
| −0.210 | 2.84×10¹⁶ | 0.0863 | 0.0605 | 0.0122 | 0.0629 | −0.0019 | 0.0532 |
| −0.190 | 6.15×10¹⁶ | 0.1871 | 0.1311 | 0.0264 | 0.1365 | −0.0041 | 0.1152 |
| −0.170 | 1.33×10¹⁷ | 0.4056 | 0.2841 | 0.0572 | 0.2959 | −0.0088 | 0.2498 |
| −0.150 | 2.89×10¹⁷ | 0.8787 | 0.6154 | 0.1240 | 0.6411 | −0.0191 | 0.5411 |
| −0.130 | 6.25×10¹⁷ | 1.9019 | 1.3321 | 0.2683 | 1.3879 | −0.0413 | 1.1712 |
| −0.110 | 1.35×10¹⁸ | 4.1099 | 2.8787 | 0.5799 | 2.9997 | −0.0893 | 2.5310 |
| −0.090 | 2.91×10¹⁸ | 8.8493 | 6.1986 | 1.2489 | 6.4616 | −0.1925 | 5.4504 |
| −0.070 | 6.22×10¹⁸ | 18.9107 | 13.2472 | 2.6701 | 13.8205 | −0.4126 | 11.6503 |
| −0.050 | 1.31×10¹⁹ | 39.7925 | 27.8798 | 5.6240 | 29.1350 | −0.8732 | 24.5283 |
| −0.030 | 2.69×10¹⁹ | 81.2807 | 56.9659 | 11.5104 | 59.7317 | −1.8049 | 50.1561 |
| −0.010 | 5.26×10¹⁹ | 157.7000 | 110.5880 | 22.4148 | 116.7030 | −3.5822 | 97.5052 |
| +0.010 | 9.60×10¹⁹ | 283.6880 | 199.1220 | 40.5714 | 212.4680 | −6.7041 | 175.9600 |

Between those rows, the 1.0×10¹⁷ holes per cm³ of a net doping of 10¹⁷ have this σ/τ, in the same unit:

```
    0.3045     0.2133     0.0430
    0.2133     0.2221    -0.0066
    0.0430    -0.0066     0.1875
```

Dividing by ne²/mₑ = 0.2818, also in that unit, gives 1/m in 1/mₑ:

```
    1.081     0.757     0.152
    0.757     0.788    -0.023
    0.152    -0.023     0.665
```

Its principal masses are 0.58 along (0.77, 0.63, 0.10), 1.5 along [1 0 2] and 7.2 along (−0.63, 0.74, 0.22). The conductivity mass of grains side by side is their harmonic mean, 1.18 mₑ. The Fermi level lies 0.177 eV from the edge, inside the gap, where one parabolic band of free electrons would hold 2.62×10¹⁶ per cm³. The density-of-states mass is therefore (1.00×10¹⁷/2.62×10¹⁶)^(2/3) = 2.44 mₑ.

With four different tenths of the k-points left out of the fit, though never the two at the edges, the conductivity mass is 1.185, 1.185, 1.184 and 1.185. Its largest change, 0.0016 mₑ, is taken as the error from the sampling.

For electrons at 300 K, BoltzTraP2 returned these densities and conductivities, with σ/τ in 10¹⁶ S/(m s):

| Fermi level into the band (eV) | Electrons per cm³ | xx | xy | xz | yy | yz | zz |
| --- | --- | --- | --- | --- | --- | --- | --- |
| −0.190 | 1.16×10¹⁶ | 0.0262 | 0.0006 | 0.0086 | 0.0259 | 0.0007 | 0.0939 |
| −0.170 | 2.50×10¹⁶ | 0.0568 | 0.0013 | 0.0186 | 0.0562 | 0.0015 | 0.2035 |
| −0.150 | 5.43×10¹⁶ | 0.1230 | 0.0029 | 0.0403 | 0.1218 | 0.0032 | 0.4409 |
| −0.130 | 1.17×10¹⁷ | 0.2664 | 0.0063 | 0.0872 | 0.2638 | 0.0069 | 0.9545 |
| −0.110 | 2.54×10¹⁷ | 0.5759 | 0.0136 | 0.1885 | 0.5702 | 0.0150 | 2.0636 |
| −0.090 | 5.47×10¹⁷ | 1.2411 | 0.0293 | 0.4063 | 1.2288 | 0.0322 | 4.4475 |
| −0.070 | 1.17×10¹⁸ | 2.6572 | 0.0628 | 0.8700 | 2.6309 | 0.0689 | 9.5232 |
| −0.050 | 2.48×10¹⁸ | 5.6131 | 0.1323 | 1.8380 | 5.5571 | 0.1451 | 20.1225 |
| −0.030 | 5.11×10¹⁸ | 11.5540 | 0.2713 | 3.7847 | 11.4370 | 0.2969 | 41.4416 |
| −0.010 | 1.01×10¹⁹ | 22.7330 | 0.5300 | 7.4516 | 22.4959 | 0.5777 | 81.6174 |
| +0.010 | 1.86×10¹⁹ | 41.8211 | 0.9627 | 13.7256 | 41.3639 | 1.0418 | 150.3960 |
| +0.030 | 3.18×10¹⁹ | 70.8493 | 1.5999 | 23.2971 | 70.0244 | 1.7097 | 255.4210 |
| +0.050 | 5.00×10¹⁹ | 110.3820 | 2.4295 | 36.3856 | 109.0000 | 2.5468 | 399.2840 |
| +0.070 | 7.32×10¹⁹ | 159.7300 | 3.4074 | 52.8003 | 157.5680 | 3.4825 | 580.1710 |

Between those rows, the 1.0×10¹⁷ electrons per cm³ of a net doping of 10¹⁷ have this σ/τ, in the same unit:

```
    0.2268     0.0054     0.0742
    0.0054     0.2246     0.0059
    0.0742     0.0059     0.8127
```

Dividing by ne²/mₑ = 0.2818, also in that unit, gives 1/m in 1/mₑ:

```
    0.805     0.019     0.263
    0.019     0.797     0.021
    0.263     0.021     2.884
```

Its principal masses are 0.34 along (0.12, 0.01, 0.99), 1.2 along [1 1 0] and 1.3 along (0.89, −0.45, −0.11). The conductivity mass of grains side by side is their harmonic mean, 0.669 mₑ. The Fermi level lies 0.134 eV from the edge, inside the gap, where one parabolic band of free electrons would hold 1.40×10¹⁷ per cm³. The density-of-states mass is therefore (1.00×10¹⁷/1.40×10¹⁷)^(2/3) = 0.801 mₑ.

With four different tenths of the k-points left out of the fit, though never the two at the edges, the conductivity mass is 0.6688, 0.6688, 0.6687 and 0.6686. Its largest change, 1.6×10⁻⁴ mₑ, is taken as the error from the sampling. BoltzTraP2's four fits and sums, for both carriers, took 123 s on 4 CPUs (AMD EPYC).

Hotter carriers reach further from the edge, where a band is no longer a parabola and other valleys begin:

| Carriers | T (K) | Lightest | Middle | Heaviest | Conductivity mass | Density-of-states mass |
| --- | --- | --- | --- | --- | --- | --- |
| holes | 300 | 0.583 | 1.47 | 7.24 | 1.18 | 2.44 |
| holes | 600 | 0.662 | 1.68 | 5.74 | 1.32 | 2.43 |
| holes | 900 | 0.748 | 2.00 | 4.79 | 1.47 | 2.53 |
| electrons | 300 | 0.343 | 1.24 | 1.31 | 0.669 | 0.801 |
| electrons | 600 | 0.357 | 1.33 | 1.39 | 0.702 | 0.824 |
| electrons | 900 | 0.373 | 1.41 | 1.47 | 0.738 | 0.848 |

A semilocal gap is too narrow, and that can make light carriers too light. As a check, the levels 0.04 Å⁻¹ to either side of each edge were calculated in r²SCAN and in the hybrid HSE06, both without spin–orbit coupling, though on different meshes, of 8×5×4 and 6×4×3. Bands that meet at an edge are averaged. Between the two edges' k-points the gap is 1.94 eV in r²SCAN and 2.92 eV in HSE06. The two functionals together took 2115 s on 60 CPUs (Intel Xeon).

VASP printed this for the hybrid's density:

```
       N       E                     dE             d eps       ncg     rms          rms(c)
DAV:   1    -0.624416990198E+02   -0.62442E+02   -0.13804E+00  5310   0.133E+01    0.140E+00
DAV:   2    -0.624557348910E+02   -0.14036E-01   -0.90618E-02  5950   0.312E+00    0.119E+00
DAV:   3    -0.624365951026E+02    0.19140E-01   -0.20857E-02  5730   0.162E+00    0.799E-01
DAV:   4    -0.624310733567E+02    0.55217E-02   -0.92941E-03  6190   0.722E-01    0.562E-01
DAV:   5    -0.624290303515E+02    0.20430E-02   -0.21979E-03  6080   0.257E-01    0.416E-01
DAV:   6    -0.624279144286E+02    0.11159E-02   -0.66136E-04  6030   0.245E-01    0.307E-01
DAV:   7    -0.624273169660E+02    0.59746E-03   -0.28829E-04  5700   0.212E-01    0.226E-01
DAV:   8    -0.624270110905E+02    0.30588E-03   -0.14047E-04  4930   0.156E-01    0.168E-01
DAV:   9    -0.624268535583E+02    0.15753E-03   -0.53557E-05  3710   0.106E-01    0.125E-01
DAV:  10    -0.624267718210E+02    0.81737E-04   -0.50233E-05  3700   0.758E-02    0.938E-02
DAV:  11    -0.624267307601E+02    0.41061E-04   -0.29695E-05  3450   0.545E-02    0.713E-02
DAV:  12    -0.624267094094E+02    0.21351E-04   -0.14517E-05  3080   0.459E-02    0.538E-02
DAV:  13    -0.624266986256E+02    0.10784E-04   -0.12562E-05  3100   0.373E-02    0.408E-02
DAV:  14    -0.624266933158E+02    0.53098E-05   -0.78775E-06  3030   0.317E-02    0.312E-02
DAV:  15    -0.624266907016E+02    0.26142E-05   -0.52701E-06  3010   0.276E-02    0.237E-02
DAV:  16    -0.624266894833E+02    0.12183E-05   -0.34990E-06  2930   0.212E-02
   1 F= -.62426689E+02 E0= -.62426689E+02  d E =-.206760E-31
```

The levels in eV are:

| Carriers | Functional | At the edge | +axis 1 | +axis 2 | +axis 3 | −axis 1 | −axis 2 | −axis 3 |
| --- | --- | --- | --- | --- | --- | --- | --- | --- |
| holes | r²SCAN | 2.01660 | 2.00330 | 2.01220 | 2.01740 | 2.00330 | 2.01220 | 2.01740 |
| holes | HSE06 | 1.36560 | 1.35130 | 1.36070 | 1.36640 | 1.35130 | 1.36070 | 1.36640 |
| electrons | r²SCAN | 3.95280 | 3.97120 | 3.95800 | 3.95770 | 3.97120 | 3.95800 | 3.95770 |
| electrons | HSE06 | 4.28730 | 4.30580 | 4.29250 | 4.29220 | 4.30580 | 4.29250 | 4.29220 |

A rise is the mean of the two sides' distances from the edge, and a mass is 3.81 eV Å² × (0.04 Å⁻¹)² over it.

| Carriers | Along | Rise in r²SCAN (meV) | Rise in HSE06 (meV) | Mass in r²SCAN | Mass in HSE06 |
| --- | --- | --- | --- | --- | --- |
| holes | (−0.77, −0.63, −0.10) | 13.30 | 14.30 | 0.46 | 0.43 |
| holes | [1 0 2] | 4.40 | 4.90 | 1.4 | 1.2 |
| holes | (−0.63, 0.74, 0.22) | −0.80 | −0.80 | flat | flat |
| electrons | (−0.12, −0.01, −0.99) | 18.40 | 18.50 | 0.33 | 0.33 |
| electrons | [−1 −1 0] | 5.20 | 5.20 | 1.2 | 1.2 |
| electrons | (−0.89, 0.45, 0.11) | 4.90 | 4.90 | 1.2 | 1.2 |

At the edges HSE06 makes the holes 0.92 times as heavy and the electrons 1.00 times as heavy as r²SCAN does. The mobilities rest on r²SCAN's masses, and where polar phonons rule they go about as the mass to the power −3/2.

#### The undoped crystal

A band holds carriers as N = 2(m kT/2πħ²)^(3/2) levels at its edge would, with m the density-of-states mass above. Heat then excites nᵢ = √(N_c N_v) exp(−E_g/2kT) of each kind. The gap is 1.921 + 2.059 = 3.980 eV, with the correction from the dielectric-dependent hybrid of r²SCAN, and is kept at its value for atoms at rest. Hybrids differ in how much exact exchange they mix in, and so in the gap. In the check of the masses above, HSE06 widens it by 2.922 − 1.936 = 0.986 eV. That would multiply nᵢ at 300 K by exp((2.059 − 0.986) eV/2kT), which is about 1.0×10⁹, and shows how uncertain nᵢ is.

| T (K) | N_c (per cm³) | N_v (per cm³) | E_g/2kT | nᵢ (per cm³) | Fermi level above the valence top (eV) |
| --- | --- | --- | --- | --- | --- |
| 300 | 1.80×10¹⁹ | 9.56×10¹⁹ | 76.98 | 1.54×10⁻¹⁴ | 2.012 |
| 600 | 5.31×10¹⁹ | 2.69×10²⁰ | 38.49 | 2300 | 2.032 |
| 900 | 1.02×10²⁰ | 5.26×10²⁰ | 25.66 | 1.66×10⁹ | 2.054 |

#### The Hall effect

With one kind of carrier alone, a Hall measurement gives n/r in place of the carriers' density n. With one time between collisions, the factor r is 1 for a single parabolic band, and departs from it where bands are warped or where light and heavy carriers conduct together. The sums were taken on a mesh of 165×99×75. For each carrier, S is the sum of v²(−∂f/∂E) along an axis, in 1/mₑ, and A is that of the slopes times the band's curvature in the plane of two axes, in 1/mₑ². For a field along axis 3, r₃ = A₁₂/(S₁S₂), and likewise for the others. None is given where the carriers would have to move along an axis with a mass over 3, since they would hop. A time that changes with energy would raise r. The fit and these sums took 14 s on 16 CPUs (Intel Xeon).

For holes, axes 1, 2 and 3 lie along (−0.77, −0.63, −0.10), [1 0 2] and (−0.63, 0.74, 0.22).

| T (K) | Per cm³ | S₁ | S₂ | S₃ | A₂₃ | A₁₃ | A₁₂ | r₃ |
| --- | --- | --- | --- | --- | --- | --- | --- | --- |
| 300 | 10¹⁷ | 1.716 | 0.6808 | 0.1382 | 0.08471 | 0.1556 | 1.176 | 1.01 |
| 300 | 10¹⁹ | 1.712 | 0.6794 | 0.1387 | 0.08470 | 0.1546 | 1.171 | 1.01 |
| 300 | 10²⁰ | 1.673 | 0.6666 | 0.1431 | 0.08469 | 0.1456 | 1.123 | 1.01 |
| 600 | 10¹⁷ | 1.507 | 0.5925 | 0.1802 | 0.08173 | 0.09328 | 0.9119 | 1.02 |
| 600 | 10¹⁹ | 1.505 | 0.5913 | 0.1808 | 0.08169 | 0.09246 | 0.9084 | 1.02 |
| 600 | 10²⁰ | 1.480 | 0.5809 | 0.1858 | 0.08132 | 0.08508 | 0.8776 | 1.02 |
| 900 | 10¹⁷ | 1.319 | 0.4921 | 0.2364 | 0.07329 | 0.02731 | 0.6767 | 1.05 |
| 900 | 10¹⁹ | 1.317 | 0.4912 | 0.2369 | 0.07323 | 0.02670 | 0.6744 | 1.05 |
| 900 | 10²⁰ | 1.301 | 0.4830 | 0.2414 | 0.07263 | 0.02123 | 0.6543 | 1.05 |

For electrons, axes 1, 2 and 3 lie along (0.12, 0.01, 0.99), [1 1 0] and (0.89, −0.45, −0.11).

| T (K) | Per cm³ | S₁ | S₂ | S₃ | A₂₃ | A₁₃ | A₁₂ | r₁ | r₂ | r₃ |
| --- | --- | --- | --- | --- | --- | --- | --- | --- | --- | --- |
| 300 | 10¹⁷ | 2.918 | 0.8053 | 0.7641 | 0.6162 | 2.231 | 2.351 | 1.00 | 1.00 | 1.00 |
| 300 | 10¹⁹ | 2.907 | 0.8002 | 0.7600 | 0.6090 | 2.211 | 2.328 | 1.00 | 1.00 | 1.00 |
| 300 | 10²⁰ | 2.822 | 0.7607 | 0.7267 | 0.5537 | 2.053 | 2.148 | 1.00 | 1.00 | 1.00 |
| 600 | 10¹⁷ | 2.802 | 0.7542 | 0.7205 | 0.5465 | 2.026 | 2.121 | 1.01 | 1.00 | 1.00 |
| 600 | 10¹⁹ | 2.794 | 0.7510 | 0.7178 | 0.5422 | 2.013 | 2.106 | 1.01 | 1.00 | 1.00 |
| 600 | 10²⁰ | 2.732 | 0.7244 | 0.6947 | 0.5062 | 1.905 | 1.986 | 1.01 | 1.00 | 1.00 |
| 900 | 10¹⁷ | 2.679 | 0.7070 | 0.6785 | 0.4857 | 1.834 | 1.911 | 1.01 | 1.01 | 1.01 |
| 900 | 10¹⁹ | 2.673 | 0.7047 | 0.6765 | 0.4827 | 1.825 | 1.901 | 1.01 | 1.01 | 1.01 |
| 900 | 10²⁰ | 2.622 | 0.6849 | 0.6589 | 0.4571 | 1.745 | 1.813 | 1.01 | 1.01 | 1.01 |

### The polymorph's means

Each ordering counts by the share that it stands for at 300 K, among those that have the value.

| Ordering | Share | Holes' mass | Electrons' mass |
| --- | --- | --- | --- |
| F1-4 | 0.543 | 1.22 | 0.689 |
| F1-81 | 0.457 | 1.49 | 0.692 |
| S1 | 0.000 | 1.18 | 0.669 |
| Mean | 1.000 | 1.34 | 0.691 |

#### Limits

A mass's error bar is its largest change when a tenth of the k-points is left out of the fit. That covers the sampling alone, and not the functional or the model. Along (0.61, 0.76, −0.21) the holes' mass is over 3, so their motion that way would be by hopping, and band transport's values along it aren't to be believed. Spin–orbit coupling is left out of F1-4 and F1-81, though heavy elements make up much of a band edge in the run that relaxed the cell, so that side's mass is uncertain. No Boltzmann mobility of F1-4 is given. It would need the static permittivity and the elastic constants of this cell from DFT. Whether the crystal can be doped is a question for its defects.

## Thermoelectric transport

The bands are VASP's, in r²SCAN, with a Hubbard U where the polymorph has one.

### Thermoelectric transport in LiAgH2O2 (S1)

The values are means over the orderings F1-4 (54%), F1-81 (46%) and S1 (0%), by the shares that they stand for at 300 K. Each is treated as a perfect crystal, so the scattering by disorder among them is left out. The bands, and any rates of scattering, are those of the calculation of the carriers.

### Ordering F1-4

#### From the bands alone

The Seebeck coefficient S is the mean entropy that a carrier takes with it, over its charge. It depends on how the time between collisions changes with energy, and not on its size, so with few carriers, all of one kind, the bands nearly settle it. Rigid bands are filled to each doping. Two simple models show how much it hangs on the scattering: one time for all carriers, and a rate in proportion to the density of states, as sound waves give. σ/τ is the conductivity for each second of that one time. A mean S is tr(σS)/tr σ, in which each direction counts by its conductivity, so off-diagonal terms can put it outside the three entries shown. The second model's rate can turn the sign of S, which is that model's doing and no prediction. Where heat excites about as many carriers as the doping gives, electrons and holes cancel in S, which then hangs on the gap and on the ratio of their times.

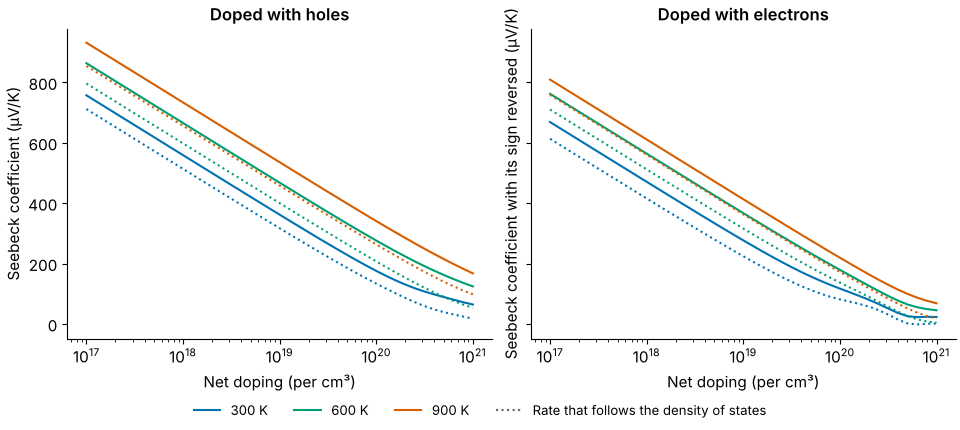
The Seebeck coefficient of ordering F1-4 of LiAgH2O2 (S1) from its bands alone, for grains side by side. Solid lines give every carrier the same time between collisions, and dotted ones a rate of scattering in proportion to the density of states.

With holes, BoltzTraP2's sums give the following, with S in μV/K:

| T (K) | Net doping per cm³ | Fermi level into the band (eV) | S xx | S yy | S zz | Mean S | Mean S in the second model | σ/τ (S/(m s)) |
| --- | --- | --- | --- | --- | --- | --- | --- | --- |
| 300 | 10¹⁷ | −0.168 | +753 | +790 | +732 | +757 | +712 | 2.31×10¹⁵ |
| 300 | 3×10¹⁷ | −0.139 | +659 | +696 | +637 | +663 | +617 | 6.93×10¹⁵ |
| 300 | 10¹⁸ | −0.108 | +555 | +593 | +534 | +559 | +513 | 2.31×10¹⁶ |
| 300 | 3×10¹⁸ | −0.080 | +461 | +498 | +439 | +465 | +419 | 6.92×10¹⁶ |
| 300 | 10¹⁹ | −0.047 | +358 | +395 | +337 | +362 | +317 | 2.30×10¹⁷ |
| 300 | 3×10¹⁹ | −0.016 | +265 | +303 | +246 | +270 | +226 | 6.80×10¹⁷ |
| 300 | 10²⁰ | +0.025 | +167 | +208 | +160 | +176 | +133 | 2.18×10¹⁸ |
| 300 | 3×10²⁰ | +0.080 | +94 | +140 | +126 | +109 | +62 | 6.06×10¹⁸ |
| 300 | 10²¹ | +0.177 | +47 | +116 | +51 | +64 | +17 | 1.85×10¹⁹ |
| 600 | 10¹⁷ | −0.392 | +841 | +942 | +852 | +864 | +796 | 2.01×10¹⁵ |
| 600 | 3×10¹⁷ | −0.335 | +747 | +849 | +757 | +769 | +702 | 6.04×10¹⁵ |
| 600 | 10¹⁸ | −0.273 | +643 | +746 | +654 | +666 | +598 | 2.01×10¹⁶ |
| 600 | 3×10¹⁸ | −0.216 | +549 | +651 | +559 | +571 | +504 | 6.04×10¹⁶ |
| 600 | 10¹⁹ | −0.153 | +445 | +548 | +456 | +468 | +400 | 2.01×10¹⁷ |
| 600 | 3×10¹⁹ | −0.094 | +352 | +455 | +364 | +375 | +307 | 5.99×10¹⁷ |
| 600 | 10²⁰ | −0.026 | +252 | +357 | +267 | +276 | +207 | 1.97×10¹⁸ |
| 600 | 3×10²⁰ | +0.047 | +169 | +278 | +186 | +195 | +123 | 5.68×10¹⁸ |
| 600 | 10²¹ | +0.154 | +99 | +205 | +96 | +124 | +53 | 1.73×10¹⁹ |
| 900 | 10¹⁷ | −0.643 | +907 | +1027 | +905 | +931 | +854 | 1.79×10¹⁵ |
| 900 | 3×10¹⁷ | −0.558 | +813 | +933 | +810 | +837 | +760 | 5.38×10¹⁵ |
| 900 | 10¹⁸ | −0.465 | +710 | +830 | +706 | +734 | +656 | 1.79×10¹⁶ |
| 900 | 3×10¹⁸ | −0.380 | +615 | +735 | +612 | +639 | +562 | 5.38×10¹⁶ |
| 900 | 10¹⁹ | −0.286 | +512 | +632 | +508 | +536 | +458 | 1.79×10¹⁷ |
| 900 | 3×10¹⁹ | −0.199 | +418 | +537 | +414 | +442 | +364 | 5.36×10¹⁷ |
| 900 | 10²⁰ | −0.102 | +317 | +435 | +312 | +341 | +263 | 1.77×10¹⁸ |
| 900 | 3×10²⁰ | −0.006 | +230 | +344 | +222 | +253 | +176 | 5.18×10¹⁸ |
| 900 | 10²¹ | +0.120 | +147 | +246 | +125 | +167 | +98 | 1.61×10¹⁹ |

With four different tenths of the k-points left out of the fit, the mean S at 300 K and 10¹⁹ holes per cm³ is +361.7, +362.2, +362.0 and +362.3.

With electrons, BoltzTraP2's sums give the following, with S in μV/K:

| T (K) | Net doping per cm³ | Fermi level into the band (eV) | S xx | S yy | S zz | Mean S | Mean S in the second model | σ/τ (S/(m s)) |
| --- | --- | --- | --- | --- | --- | --- | --- | --- |
| 300 | 10¹⁷ | −0.136 | −667 | −666 | −670 | −669 | −613 | 4.09×10¹⁵ |
| 300 | 3×10¹⁷ | −0.108 | −572 | −571 | −575 | −574 | −519 | 1.23×10¹⁶ |
| 300 | 10¹⁸ | −0.076 | −469 | −468 | −472 | −471 | −416 | 4.09×10¹⁶ |
| 300 | 3×10¹⁸ | −0.047 | −375 | −374 | −378 | −377 | −323 | 1.22×10¹⁷ |
| 300 | 10¹⁹ | −0.013 | −274 | −273 | −278 | −277 | −224 | 4.06×10¹⁷ |
| 300 | 3×10¹⁹ | +0.025 | −188 | −186 | −194 | −192 | −143 | 1.20×10¹⁸ |
| 300 | 10²⁰ | +0.084 | −109 | −108 | −121 | −117 | −81 | 3.93×10¹⁸ |
| 300 | 3×10²⁰ | +0.179 | −58 | −57 | −54 | −54 | −34 | 1.22×10¹⁹ |
| 300 | 10²¹ | +0.374 | −27 | −21 | −21 | −23 | −1 | 2.58×10¹⁹ |
| 600 | 10¹⁷ | −0.329 | −761 | −758 | −764 | −762 | −710 | 3.93×10¹⁵ |
| 600 | 3×10¹⁷ | −0.272 | −666 | −664 | −669 | −668 | −616 | 1.18×10¹⁶ |
| 600 | 10¹⁸ | −0.209 | −562 | −560 | −566 | −564 | −512 | 3.93×10¹⁶ |
| 600 | 3×10¹⁸ | −0.152 | −468 | −466 | −471 | −470 | −418 | 1.18×10¹⁷ |
| 600 | 10¹⁹ | −0.088 | −366 | −363 | −369 | −367 | −316 | 3.92×10¹⁷ |
| 600 | 3×10¹⁹ | −0.025 | −274 | −272 | −277 | −275 | −226 | 1.17×10¹⁸ |
| 600 | 10²⁰ | +0.057 | −180 | −178 | −179 | −179 | −137 | 3.86×10¹⁸ |
| 600 | 3×10²⁰ | +0.166 | −108 | −103 | −92 | −96 | −61 | 1.09×10¹⁹ |
| 600 | 10²¹ | +0.364 | −56 | −38 | −43 | −45 | −4 | 2.54×10¹⁹ |
| 900 | 10¹⁷ | −0.544 | −816 | −809 | −808 | −809 | −759 | 3.66×10¹⁵ |
| 900 | 3×10¹⁷ | −0.458 | −721 | −714 | −713 | −715 | −664 | 1.10×10¹⁶ |
| 900 | 10¹⁸ | −0.365 | −618 | −611 | −610 | −611 | −561 | 3.66×10¹⁶ |
| 900 | 3×10¹⁸ | −0.279 | −523 | −516 | −515 | −516 | −466 | 1.10×10¹⁷ |
| 900 | 10¹⁹ | −0.184 | −420 | −413 | −412 | −413 | −363 | 3.65×10¹⁷ |
| 900 | 3×10¹⁹ | −0.095 | −327 | −320 | −318 | −320 | −270 | 1.09×10¹⁸ |
| 900 | 10²⁰ | +0.014 | −229 | −220 | −217 | −219 | −172 | 3.55×10¹⁸ |
| 900 | 3×10²⁰ | +0.141 | −148 | −136 | −129 | −133 | −88 | 9.90×10¹⁸ |
| 900 | 10²¹ | +0.348 | −82 | −55 | −67 | −68 | −18 | 2.47×10¹⁹ |

With four different tenths of the k-points left out of the fit, the mean S at 300 K and 10¹⁹ electrons per cm³ is −280.8, −278.3, −284.9 and −278.9.

### Ordering F1-81

#### From the bands alone

The Seebeck coefficient S is the mean entropy that a carrier takes with it, over its charge. It depends on how the time between collisions changes with energy, and not on its size, so with few carriers, all of one kind, the bands nearly settle it. Rigid bands are filled to each doping. Two simple models show how much it hangs on the scattering: one time for all carriers, and a rate in proportion to the density of states, as sound waves give. σ/τ is the conductivity for each second of that one time. A mean S is tr(σS)/tr σ, in which each direction counts by its conductivity, so off-diagonal terms can put it outside the three entries shown. The second model's rate can turn the sign of S, which is that model's doing and no prediction. Where heat excites about as many carriers as the doping gives, electrons and holes cancel in S, which then hangs on the gap and on the ratio of their times.

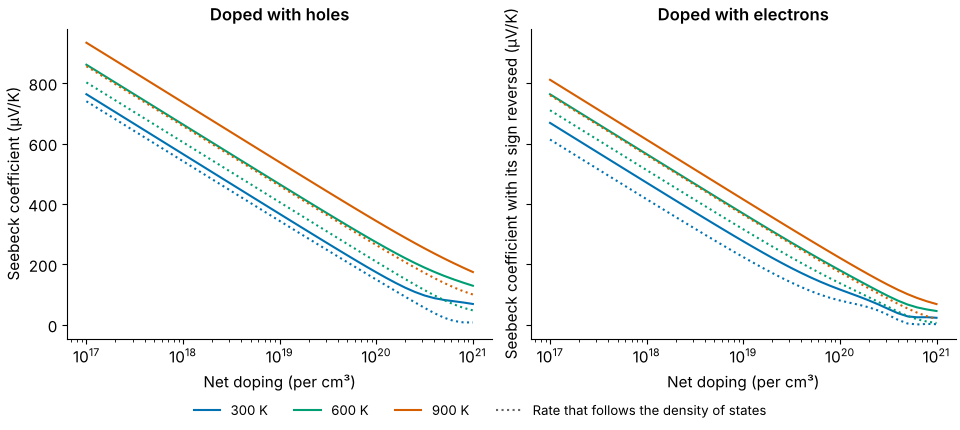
The Seebeck coefficient of ordering F1-81 of LiAgH2O2 (S1) from its bands alone, for grains side by side. Solid lines give every carrier the same time between collisions, and dotted ones a rate of scattering in proportion to the density of states.

With holes, BoltzTraP2's sums give the following, with S in μV/K:

| T (K) | Net doping per cm³ | Fermi level into the band (eV) | S xx | S yy | S zz | Mean S | Mean S in the second model | σ/τ (S/(m s)) |
| --- | --- | --- | --- | --- | --- | --- | --- | --- |
| 300 | 10¹⁷ | −0.174 | +763 | +780 | +748 | +763 | +740 | 1.89×10¹⁵ |
| 300 | 3×10¹⁷ | −0.146 | +669 | +686 | +654 | +669 | +645 | 5.67×10¹⁵ |
| 300 | 10¹⁸ | −0.114 | +565 | +582 | +550 | +565 | +542 | 1.89×10¹⁶ |
| 300 | 3×10¹⁸ | −0.086 | +470 | +488 | +456 | +470 | +447 | 5.66×10¹⁶ |
| 300 | 10¹⁹ | −0.054 | +367 | +385 | +354 | +367 | +344 | 1.88×10¹⁷ |
| 300 | 3×10¹⁹ | −0.023 | +273 | +291 | +265 | +273 | +250 | 5.60×10¹⁷ |
| 300 | 10²⁰ | +0.018 | +172 | +193 | +184 | +174 | +150 | 1.81×10¹⁸ |
| 300 | 3×10²⁰ | +0.075 | +94 | +122 | +167 | +99 | +60 | 5.05×10¹⁸ |
| 300 | 10²¹ | +0.174 | +59 | +103 | +69 | +69 | +8 | 1.48×10¹⁹ |
| 600 | 10¹⁷ | −0.397 | +847 | +922 | +895 | +861 | +802 | 1.66×10¹⁵ |
| 600 | 3×10¹⁷ | −0.341 | +753 | +828 | +800 | +767 | +708 | 4.98×10¹⁵ |
| 600 | 10¹⁸ | −0.278 | +649 | +725 | +697 | +663 | +604 | 1.66×10¹⁶ |
| 600 | 3×10¹⁸ | −0.221 | +555 | +631 | +602 | +569 | +509 | 4.98×10¹⁶ |
| 600 | 10¹⁹ | −0.158 | +451 | +528 | +499 | +465 | +406 | 1.66×10¹⁷ |
| 600 | 3×10¹⁹ | −0.100 | +358 | +435 | +406 | +372 | +311 | 4.95×10¹⁷ |
| 600 | 10²⁰ | −0.031 | +258 | +338 | +309 | +273 | +209 | 1.62×10¹⁸ |
| 600 | 3×10²⁰ | +0.043 | +174 | +262 | +223 | +193 | +119 | 4.67×10¹⁸ |
| 600 | 10²¹ | +0.149 | +106 | +201 | +115 | +129 | +48 | 1.41×10¹⁹ |
| 900 | 10¹⁷ | −0.649 | +909 | +1021 | +936 | +934 | +856 | 1.49×10¹⁵ |
| 900 | 3×10¹⁷ | −0.564 | +815 | +927 | +842 | +840 | +762 | 4.46×10¹⁵ |
| 900 | 10¹⁸ | −0.470 | +712 | +824 | +738 | +736 | +658 | 1.49×10¹⁶ |
| 900 | 3×10¹⁸ | −0.385 | +617 | +729 | +644 | +642 | +563 | 4.46×10¹⁶ |
| 900 | 10¹⁹ | −0.291 | +514 | +626 | +540 | +538 | +460 | 1.49×10¹⁷ |
| 900 | 3×10¹⁹ | −0.205 | +420 | +532 | +446 | +444 | +366 | 4.45×10¹⁷ |
| 900 | 10²⁰ | −0.107 | +319 | +431 | +343 | +343 | +264 | 1.47×10¹⁸ |
| 900 | 3×10²⁰ | −0.011 | +231 | +342 | +249 | +257 | +176 | 4.29×10¹⁸ |
| 900 | 10²¹ | +0.115 | +147 | +250 | +143 | +175 | +100 | 1.34×10¹⁹ |

With four different tenths of the k-points left out of the fit, the mean S at 300 K and 10¹⁹ holes per cm³ is +367.0, +367.0, +367.0 and +367.2.

With electrons, BoltzTraP2's sums give the following, with S in μV/K:

| T (K) | Net doping per cm³ | Fermi level into the band (eV) | S xx | S yy | S zz | Mean S | Mean S in the second model | σ/τ (S/(m s)) |
| --- | --- | --- | --- | --- | --- | --- | --- | --- |
| 300 | 10¹⁷ | −0.136 | −667 | −666 | −669 | −668 | −613 | 4.07×10¹⁵ |
| 300 | 3×10¹⁷ | −0.108 | −572 | −571 | −575 | −574 | −519 | 1.22×10¹⁶ |
| 300 | 10¹⁸ | −0.076 | −469 | −468 | −471 | −470 | −416 | 4.07×10¹⁶ |
| 300 | 3×10¹⁸ | −0.047 | −375 | −374 | −378 | −377 | −323 | 1.22×10¹⁷ |
| 300 | 10¹⁹ | −0.013 | −274 | −273 | −278 | −276 | −224 | 4.04×10¹⁷ |
| 300 | 3×10¹⁹ | +0.025 | −187 | −186 | −194 | −191 | −143 | 1.20×10¹⁸ |
| 300 | 10²⁰ | +0.084 | −108 | −107 | −121 | −117 | −80 | 3.90×10¹⁸ |
| 300 | 3×10²⁰ | +0.179 | −58 | −57 | −55 | −56 | −36 | 1.21×10¹⁹ |
| 300 | 10²¹ | +0.375 | −28 | −21 | −22 | −23 | −2 | 2.71×10¹⁹ |
| 600 | 10¹⁷ | −0.329 | −760 | −758 | −765 | −763 | −710 | 3.92×10¹⁵ |
| 600 | 3×10¹⁷ | −0.272 | −666 | −664 | −671 | −669 | −616 | 1.18×10¹⁶ |
| 600 | 10¹⁸ | −0.209 | −562 | −560 | −567 | −565 | −512 | 3.92×10¹⁶ |
| 600 | 3×10¹⁸ | −0.152 | −468 | −466 | −473 | −471 | −418 | 1.17×10¹⁷ |
| 600 | 10¹⁹ | −0.088 | −365 | −363 | −370 | −368 | −316 | 3.91×10¹⁷ |
| 600 | 3×10¹⁹ | −0.025 | −274 | −271 | −278 | −276 | −227 | 1.17×10¹⁸ |
| 600 | 10²⁰ | +0.057 | −180 | −178 | −181 | −180 | −138 | 3.85×10¹⁸ |
| 600 | 3×10²⁰ | +0.166 | −108 | −103 | −96 | −99 | −63 | 1.10×10¹⁹ |
| 600 | 10²¹ | +0.365 | −56 | −38 | −44 | −46 | −6 | 2.66×10¹⁹ |
| 900 | 10¹⁷ | −0.544 | −816 | −809 | −811 | −811 | −760 | 3.68×10¹⁵ |
| 900 | 3×10¹⁷ | −0.458 | −722 | −714 | −716 | −716 | −665 | 1.10×10¹⁶ |
| 900 | 10¹⁸ | −0.365 | −618 | −610 | −612 | −613 | −561 | 3.68×10¹⁶ |
| 900 | 3×10¹⁸ | −0.279 | −523 | −516 | −518 | −518 | −467 | 1.10×10¹⁷ |
| 900 | 10¹⁹ | −0.184 | −420 | −413 | −414 | −415 | −364 | 3.67×10¹⁷ |
| 900 | 3×10¹⁹ | −0.094 | −327 | −319 | −321 | −321 | −271 | 1.09×10¹⁸ |
| 900 | 10²⁰ | +0.015 | −229 | −220 | −220 | −221 | −174 | 3.58×10¹⁸ |
| 900 | 3×10²⁰ | +0.141 | −149 | −136 | −132 | −136 | −90 | 1.01×10¹⁹ |
| 900 | 10²¹ | +0.349 | −82 | −54 | −68 | −69 | −19 | 2.56×10¹⁹ |

With four different tenths of the k-points left out of the fit, the mean S at 300 K and 10¹⁹ electrons per cm³ is −276.5, −281.7, −280.0 and −280.9.

### Ordering S1

#### From the bands alone

The Seebeck coefficient S is the mean entropy that a carrier takes with it, over its charge. It depends on how the time between collisions changes with energy, and not on its size, so with few carriers, all of one kind, the bands nearly settle it. Rigid bands are filled to each doping. Two simple models show how much it hangs on the scattering: one time for all carriers, and a rate in proportion to the density of states, as sound waves give. σ/τ is the conductivity for each second of that one time. A mean S is tr(σS)/tr σ, in which each direction counts by its conductivity, so off-diagonal terms can put it outside the three entries shown. The second model's rate can turn the sign of S, which is that model's doing and no prediction. Where heat excites about as many carriers as the doping gives, electrons and holes cancel in S, which then hangs on the gap and on the ratio of their times.

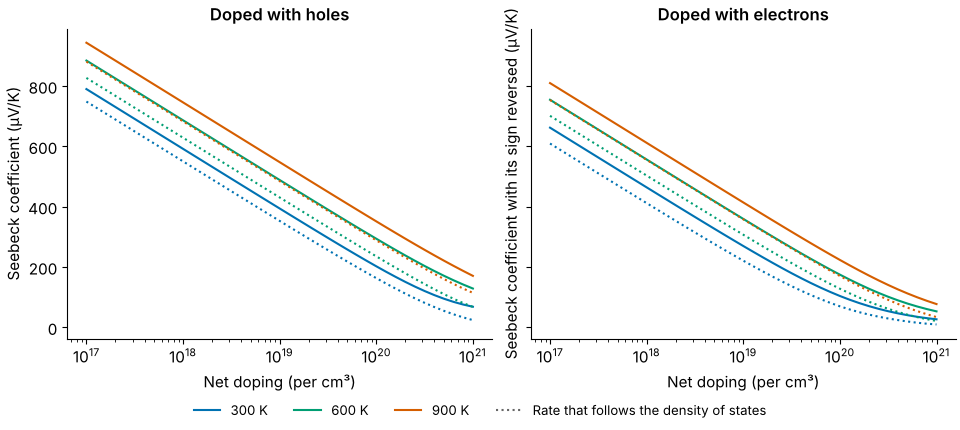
The Seebeck coefficient of ordering S1 of LiAgH2O2 from its bands alone, for grains side by side. Solid lines give every carrier the same time between collisions, and dotted ones a rate of scattering in proportion to the density of states.

With holes, BoltzTraP2's sums give the following, with S in μV/K:

| T (K) | Net doping per cm³ | Fermi level into the band (eV) | S xx | S yy | S zz | Mean S | Mean S in the second model | σ/τ (S/(m s)) |
| --- | --- | --- | --- | --- | --- | --- | --- | --- |
| 300 | 10¹⁷ | −0.177 | +783 | +824 | +787 | +790 | +749 | 2.38×10¹⁵ |
| 300 | 3×10¹⁷ | −0.149 | +689 | +730 | +693 | +696 | +654 | 7.14×10¹⁵ |
| 300 | 10¹⁸ | −0.118 | +585 | +626 | +589 | +592 | +551 | 2.38×10¹⁶ |
| 300 | 3×10¹⁸ | −0.089 | +490 | +532 | +494 | +498 | +456 | 7.14×10¹⁶ |
| 300 | 10¹⁹ | −0.057 | +387 | +429 | +391 | +394 | +353 | 2.38×10¹⁷ |
| 300 | 3×10¹⁹ | −0.027 | +294 | +336 | +298 | +301 | +261 | 7.10×10¹⁷ |
| 300 | 10²⁰ | +0.012 | +195 | +239 | +199 | +203 | +163 | 2.33×10¹⁸ |
| 300 | 3×10²⁰ | +0.060 | +115 | +163 | +118 | +124 | +85 | 6.72×10¹⁸ |
| 300 | 10²¹ | +0.149 | +57 | +118 | +54 | +69 | +24 | 2.01×10¹⁹ |
| 600 | 10¹⁷ | −0.408 | +871 | +963 | +866 | +885 | +827 | 2.14×10¹⁵ |
| 600 | 3×10¹⁷ | −0.351 | +776 | +870 | +772 | +790 | +733 | 6.42×10¹⁵ |
| 600 | 10¹⁸ | −0.289 | +673 | +766 | +668 | +687 | +629 | 2.14×10¹⁶ |
| 600 | 3×10¹⁸ | −0.232 | +578 | +672 | +573 | +592 | +535 | 6.42×10¹⁶ |
| 600 | 10¹⁹ | −0.169 | +475 | +569 | +470 | +489 | +431 | 2.14×10¹⁷ |
| 600 | 3×10¹⁹ | −0.111 | +381 | +475 | +376 | +395 | +337 | 6.40×10¹⁷ |
| 600 | 10²⁰ | −0.044 | +280 | +374 | +274 | +294 | +236 | 2.11×10¹⁸ |
| 600 | 3×10²⁰ | +0.025 | +193 | +287 | +184 | +208 | +148 | 6.16×10¹⁸ |
| 600 | 10²¹ | +0.126 | +114 | +203 | +96 | +129 | +68 | 1.89×10¹⁹ |
| 900 | 10¹⁷ | −0.665 | +931 | +1029 | +909 | +944 | +881 | 1.92×10¹⁵ |
| 900 | 3×10¹⁷ | −0.579 | +837 | +935 | +815 | +850 | +787 | 5.77×10¹⁵ |
| 900 | 10¹⁸ | −0.486 | +734 | +832 | +711 | +746 | +683 | 1.92×10¹⁶ |
| 900 | 3×10¹⁸ | −0.401 | +639 | +737 | +616 | +652 | +589 | 5.77×10¹⁶ |
| 900 | 10¹⁹ | −0.307 | +536 | +633 | +513 | +548 | +485 | 1.92×10¹⁷ |
| 900 | 3×10¹⁹ | −0.221 | +441 | +539 | +418 | +454 | +391 | 5.75×10¹⁷ |
| 900 | 10²⁰ | −0.124 | +339 | +436 | +315 | +352 | +289 | 1.90×10¹⁸ |
| 900 | 3×10²⁰ | −0.030 | +249 | +343 | +223 | +261 | +199 | 5.59×10¹⁸ |
| 900 | 10²¹ | +0.093 | +161 | +242 | +125 | +171 | +115 | 1.75×10¹⁹ |

With four different tenths of the k-points left out of the fit, the mean S at 300 K and 10¹⁹ holes per cm³ is +394.6, +394.6, +394.7 and +394.6.

With electrons, BoltzTraP2's sums give the following, with S in μV/K:

| T (K) | Net doping per cm³ | Fermi level into the band (eV) | S xx | S yy | S zz | Mean S | Mean S in the second model | σ/τ (S/(m s)) |
| --- | --- | --- | --- | --- | --- | --- | --- | --- |
| 300 | 10¹⁷ | −0.134 | −661 | −661 | −663 | −662 | −610 | 4.21×10¹⁵ |
| 300 | 3×10¹⁷ | −0.106 | −567 | −566 | −569 | −568 | −515 | 1.26×10¹⁶ |
| 300 | 10¹⁸ | −0.074 | −463 | −463 | −465 | −464 | −412 | 4.21×10¹⁶ |
| 300 | 3×10¹⁸ | −0.045 | −370 | −369 | −371 | −371 | −319 | 1.26×10¹⁷ |
| 300 | 10¹⁹ | −0.010 | −269 | −268 | −271 | −270 | −221 | 4.20×10¹⁷ |
| 300 | 3×10¹⁹ | +0.028 | −183 | −182 | −185 | −184 | −140 | 1.25×10¹⁸ |
| 300 | 10²⁰ | +0.089 | −103 | −103 | −105 | −104 | −70 | 4.05×10¹⁸ |
| 300 | 3×10²⁰ | +0.189 | −54 | −54 | −56 | −55 | −31 | 1.14×10¹⁹ |
| 300 | 10²¹ | +0.392 | −26 | −27 | −27 | −27 | −10 | 3.27×10¹⁹ |
| 600 | 10¹⁷ | −0.324 | −753 | −752 | −756 | −755 | −702 | 4.02×10¹⁵ |
| 600 | 3×10¹⁷ | −0.267 | −658 | −658 | −662 | −660 | −607 | 1.20×10¹⁶ |
| 600 | 10¹⁸ | −0.205 | −555 | −554 | −558 | −557 | −504 | 4.02×10¹⁶ |
| 600 | 3×10¹⁸ | −0.148 | −460 | −460 | −464 | −462 | −409 | 1.20×10¹⁷ |
| 600 | 10¹⁹ | −0.083 | −358 | −357 | −361 | −360 | −307 | 4.00×10¹⁷ |
| 600 | 3×10¹⁹ | −0.020 | −266 | −266 | −270 | −268 | −218 | 1.19×10¹⁸ |
| 600 | 10²⁰ | +0.064 | −173 | −173 | −176 | −175 | −128 | 3.90×10¹⁸ |
| 600 | 3×10²⁰ | +0.176 | −102 | −102 | −106 | −105 | −64 | 1.11×10¹⁹ |
| 600 | 10²¹ | +0.384 | −51 | −54 | −53 | −53 | −21 | 3.22×10¹⁹ |
| 900 | 10¹⁷ | −0.537 | −808 | −808 | −812 | −810 | −754 | 3.82×10¹⁵ |
| 900 | 3×10¹⁷ | −0.452 | −713 | −713 | −717 | −716 | −659 | 1.15×10¹⁶ |
| 900 | 10¹⁸ | −0.358 | −609 | −609 | −613 | −612 | −556 | 3.82×10¹⁶ |
| 900 | 3×10¹⁸ | −0.273 | −515 | −515 | −519 | −518 | −461 | 1.14×10¹⁷ |
| 900 | 10¹⁹ | −0.178 | −412 | −412 | −416 | −414 | −359 | 3.81×10¹⁷ |
| 900 | 3×10¹⁹ | −0.087 | −319 | −319 | −323 | −322 | −266 | 1.14×10¹⁸ |
| 900 | 10²⁰ | +0.023 | −221 | −221 | −225 | −224 | −171 | 3.73×10¹⁸ |
| 900 | 3×10²⁰ | +0.152 | −142 | −142 | −145 | −144 | −95 | 1.07×10¹⁹ |
| 900 | 10²¹ | +0.370 | −77 | −78 | −78 | −77 | −34 | 3.13×10¹⁹ |

With four different tenths of the k-points left out of the fit, the mean S at 300 K and 10¹⁹ electrons per cm³ is −270.0, −270.0, −270.0 and −270.0.

#### Limits

The error bar on a Seebeck coefficient from the bands alone is its largest change when a tenth of the k-points is left out of the fit. That covers the sampling alone, and not the functional or the model. At the edges HSE06 makes the holes 0.92 times as heavy and the electrons 1.00 times as heavy as r²SCAN does. The mobilities rest on r²SCAN's masses, and where polar phonons rule they go about as the mass to the power −3/2. Along (0.61, 0.76, −0.21) the holes' mass is over 3, so their motion that way would be by hopping, and band transport's values along it aren't to be believed. Spin–orbit coupling is left out of F1-4 and F1-81, though heavy elements make up much of a band edge in the run that relaxed the cell, so that side's mass is uncertain. No power factor of F1-4 is given. It would need the static permittivity and the elastic constants of this cell from DFT. The bands are taken as rigid, and as they are at 0 K. Whether the crystal can be doped so far, or survives these temperatures, isn't decided here.
